# Simulated properties of TbPrHf2F14, polymorph F1 (part 2 of 3)

The nominal charges in TbPrHf2F14 are Tb +3, Pr +3, Hf +4 and F -1. A structure search gave the polymorphs and their orderings their names. “The learned potential” is the interatomic potential of that search. PET-MAD and PET-OMat are open learned potentials, and are named wherever they're used. Our DFT code, like VASP, is a plane-wave DFT code. These logs supplement a report on the compound, whose other calculations supply the inputs that aren't derived here.

F1-2, one ordering of polymorph F1, as relaxed in r²SCAN+rVV10 with no U, in fractional coordinates:
P-1; a 5.627, b 9.097, c 11.330, α 73.0, β 89.9, γ 89.9
Tb 2i 0.260 0.079 0.234
Pr 2i 0.242 0.580 0.735
Hf 2i 0.254 0.736 0.041
Hf 2i 0.243 0.221 0.546
F 2i 0.955 0.128 0.087
F 2i 0.593 0.187 0.268
F 2i 0.736 0.418 0.053
F 2i 0.942 0.311 0.461
F 2i 0.892 0.699 0.770
F 2i 0.445 0.366 0.420
F 2i 0.446 0.174 0.047
F 2i 0.219 0.379 0.636
F 2i 0.031 0.362 0.864
F 2i 0.554 0.409 0.826
F 2i 0.729 0.111 0.864
F 2i 0.758 0.922 0.558
F 2i 0.956 0.925 0.324
F 2i 0.473 0.873 0.354
Tb has 8 F at 2.19–2.36 Å; Pr has 8 F at 2.31–2.43 Å; Hf has 6 F at 1.99–2.01 Å.
By those neighbours, no two Tb share an anion; no two Pr share an anion; no two Hf share an anion. All the bonds between cations and anions together form a three-dimensional network.

F1-1, one ordering of polymorph F1, as relaxed in r²SCAN+rVV10 with no U, in fractional coordinates:
P21; a 9.096, b 5.617, c 11.347, α 90.0, β 107.0, γ 90.0
Tb 2a 0.331 0.036 0.516
Pr 2a 0.173 0.518 0.985
Hf 2a 0.023 0.535 0.300
Hf 2a 0.482 0.024 0.214
F 2a 0.624 0.230 0.339
F 2a 0.549 0.864 0.517
F 2a 0.330 0.018 0.310
F 2a 0.428 0.220 0.700
F 2a 0.066 0.161 0.021
F 2a 0.365 0.498 0.881
F 2a 0.170 0.538 0.199
F 2a 0.392 0.312 0.117
F 2a 0.128 0.256 0.399
F 2a 0.338 0.833 0.080
F 2a 0.169 0.738 0.427
F 2a 0.066 0.333 0.788
F 2a 0.884 0.329 0.172
F 2a 0.865 0.550 0.390
Tb has 8 F at 2.20–2.33 Å; Pr has 8 F at 2.30–2.44 Å; Hf has 6 F at 1.99–2.01 Å.
By those neighbours, the Tb polyhedra share corners with one another and form chains; the Pr polyhedra share corners with one another and form chains; no two Hf share an anion. All the bonds between cations and anions together form a three-dimensional network.

A calculation below may use another cell or other axes, or relax the structure again.

## Optical properties of TbPrHf2F14 in polymorph F1

Values are weighted means over 2 orderings of this polymorph, ordering F1-2 (P-1) (68%) and ordering F1-1 (P21) (26%), which together stand for 95% of its weight at 300 K. Each one's share includes the orderings that it stands for, which have no DFT of their own.

### Ordering F1-2 (P-1)

#### Set-up

The cell has 36 atoms, and these vectors in Å, which fix the axes x, y and z and all fractional coordinates: a₁ = (5.6274, 0.0005, 0.0007); a₂ = (0.0136, 9.0970, 0.0003); a₃ = (0.0190, 3.3108, 10.8353). The 4f electrons of Pr and Tb are kept in the core, so their levels, moments and transitions are left out. The ground state is that of r²SCAN+rVV10 in VASP, at 600 eV on a 3×2×2 mesh, with 284 valence electrons.

```
       N       E                     dE             d eps       ncg     rms          rms(c)
DAV:   1    -0.543061881801E+03   -0.54306E+03   -0.12146E+01  3664   0.143E+01    0.861E+01
DAV:   2    -0.542664895546E+03    0.39699E+00   -0.17379E+00  4160   0.753E+00    0.529E+01
DAV:   3    -0.542666210683E+03   -0.13151E-02   -0.40619E-01  4352   0.274E+00    0.350E+00
DAV:   4    -0.542650293795E+03    0.15917E-01   -0.11043E-01  4240   0.195E+00    0.249E+00
DAV:   5    -0.542649661517E+03    0.63228E-03   -0.10361E-02  4376   0.568E-01    0.190E+00
DAV:   6    -0.542649582183E+03    0.79334E-04   -0.81798E-04  4312   0.179E-01    0.129E-01
DAV:   7    -0.542649566932E+03    0.15251E-04   -0.63793E-05  3312   0.604E-02    0.755E-02
DAV:   8    -0.542649566338E+03    0.59396E-06   -0.16926E-05  2360   0.259E-02
   1 F= -.54264957E+03 E0= -.54264957E+03  d E =-.129426E-40
```

Its density was then held while many empty bands were found on other meshes. ε₂ is the sum of the squared dipoles of all the vertical transitions at each energy, integrated by tetrahedra, and ε₁ follows from it by the Kramers–Kronig relation. This treats electrons and holes as independent, so it has no excitons, no local fields and no transitions that need a phonon. These are the optical run's main settings.

```
ENCUT = 600
NBANDS = 306
ISMEAR = -5
SIGMA = 0.03
METAGGA = R2SCAN
LUSE_VDW = True
BPARAM = 11.95
CPARAM = 0.0093
ICHARG = 11
LOPTICS = True
OMEGAMAX = 120
NEDOS = 12001
CSHIFT = 1e-06
```

#### Convergence

On the 3×2×2 mesh VASP's real part begins with the static tensor:

```
  frequency dependent      REAL DIELECTRIC FUNCTION (independent particle, no local field effects) density-density
     E(ev)        X           Y           Z          XY          YZ          ZX
    0.000000    2.178147    2.209875    2.188584    0.000062    0.008103    0.001133
```

On the 4×3×3 mesh VASP's real part begins with the static tensor:

```
  frequency dependent      REAL DIELECTRIC FUNCTION (independent particle, no local field effects) density-density
     E(ev)        X           Y           Z          XY          YZ          ZX
    0.000000    2.184021    2.215015    2.193231    0.000600    0.008120    0.000753
```

| Mesh | Distinct points | Bands | Complete to (eV) | Least direct gap (eV) | ε₁(0) along x | Along y | Along z | Mean |
| --- | --- | --- | --- | --- | --- | --- | --- | --- |
| 3×2×2 | 8 | 312 | 28.91 | 7.877 | 2.178 | 2.210 | 2.189 | 2.192 |
| 4×3×3 | 19 | 320 | 29.7 | 7.881 | 2.184 | 2.215 | 2.193 | 2.197 |

A run is complete up to its top band's lowest level, measured from the valence top. VASP rounds the number of bands up to suit its processors, so two meshes can have unlike numbers. The finer mesh is the one used from here on. As a check, the static limit was also summed directly from the dipoles at the mesh's points, as ε = 1 + (8π e²/V) Σ w r²/ΔE, where r² is the squared dipole as a mean over x, y and z, with e² = 14.400 eV Å, V = 554.68 Å³ and w each point's weight with its spins. That gives 2.196, against 2.197 from VASP. Up to 26 eV, where both runs are complete, this sum is 2.048 on the coarser mesh and 2.048 on the finer. The table shows how this sum and the oscillator strengths build up with the transitions' energy.

| Up to (eV) | ε₁(0) so far | Electrons' worth of strength |
| --- | --- | --- |
| 8 | 1.000 | 0.00 |
| 9 | 1.067 | 2.06 |
| 10 | 1.260 | 8.95 |
| 11 | 1.356 | 13.22 |
| 12 | 1.496 | 20.69 |
| 13 | 1.614 | 28.11 |
| 14 | 1.689 | 33.57 |
| 15 | 1.748 | 38.50 |
| 16 | 1.791 | 42.61 |
| 18 | 1.838 | 48.13 |
| 20 | 1.886 | 55.02 |
| 22 | 1.934 | 63.54 |
| 24 | 1.992 | 76.11 |
| 26 | 2.048 | 89.91 |
| 28 | 2.085 | 100.67 |
| 30 | 2.126 | 114.55 |
| all | 2.196 | 152.45 |

A complete set of bands would give about the cell's 284 electrons, so 132 are missing, all in transitions above 29.7 eV. One electron's strength at the energy ΔE adds (4π e² ħ²/mV)/ΔE² = 2.49 eV²/ΔE² to the static permittivity. So the permittivity here is too low, by at most 132 × 2.49/29.7² = 0.37, and by less as far as those transitions lie higher.

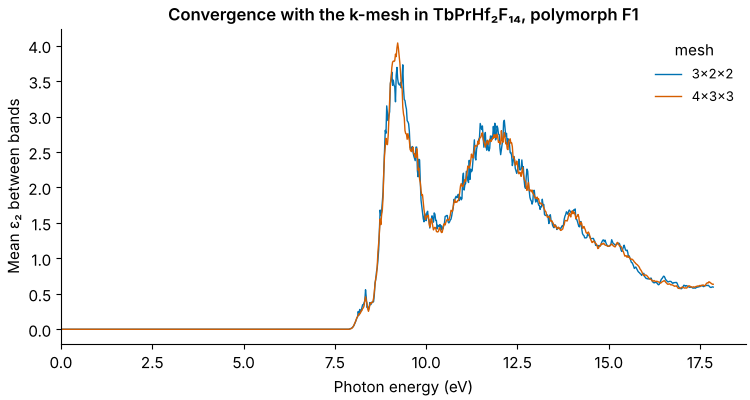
Ordering F1-2 (P-1). The mean ε₂ of transitions between bands on each k-mesh, as calculated, with no shift and no further smoothing.

#### The gap

The band edges were sought on the finer mesh and in a further run at the held density, at Γ and at the band edges' own points. These are VASP's levels in eV round the gap, where the edges and the least direct gap lie.

```
 k-point     2 :       0.0000    0.0000    0.0000
  band No.  band energies     occupation
    141      -2.1160      2.00000
    142      -2.1000      2.00000
    143       5.7986      0.00000
    144       5.8779      0.00000
 k-point     3 :       0.0000    0.0000    0.5000
  band No.  band energies     occupation
    141      -2.1171      2.00000
    142      -2.1085      2.00000
    143       5.7685      0.00000
    144       5.7982      0.00000
```

So r²SCAN+rVV10 has the valence top at Γ and the conduction bottom at (0, 0, 0.5), and its gap is 5.7685 − (-2.1000) = 7.869 eV. The least direct gap is 7.877 eV, at (0, 0, 0.5).

A semilocal functional tends to make gaps too narrow, so the levels were calculated again in the hybrid HSE06. A gap needs fewer k-points than a spectrum does. It was run at 500 eV on a 3×2×2 mesh, with the band edges' own points added at no weight where the mesh lacks them. r²SCAN was run first with the same settings and no rVV10, to give the starting orbitals and a gap to compare with.

```
 k-point     1 :       0.0000    0.0000    0.0000
  band No.  band energies     occupation
    141      -2.1053      2.00000
    142      -2.0894      2.00000
    143       5.8291      0.00000
    144       5.8952      0.00000
 k-point     5 :       0.0000    0.0000    0.5000
  band No.  band energies     occupation
    141      -2.1067      2.00000
    142      -2.0982      2.00000
    143       5.7894      0.00000
    144       5.8146      0.00000
```

Its gap is 5.7894 − (-2.0894) = 7.879 eV, and its least direct gap among these few points 7.888 eV. The hybrid then took these settings and cycles.

```
ENCUT = 500
NBANDS = 172
GGA = PE
LHFCALC = True
HFSCREEN = 0.20787
PRECFOCK = Fast
```

```
       N       E                     dE             d eps       ncg     rms          rms(c)
DAV:   1    -0.317312675356E+03   -0.31731E+03   -0.69429E+00  3160   0.103E+01    0.188E+02
DAV:   2    -0.317376832191E+03   -0.64157E-01   -0.46118E-01  4136   0.260E+00    0.188E+02
DAV:   3    -0.317361597991E+03    0.15234E-01   -0.30806E-02  4160   0.640E-01    0.152E+02
DAV:   4    -0.317354218002E+03    0.73800E-02   -0.86319E-03  3080   0.342E-01    0.118E+02
DAV:   5    -0.317351446695E+03    0.27713E-02   -0.47576E-03  2860   0.247E-01    0.913E+01
DAV:   6    -0.317350502944E+03    0.94375E-03   -0.23457E-03  2580   0.197E-01    0.700E+01
DAV:   7    -0.317350217773E+03    0.28517E-03   -0.12281E-03  2000   0.159E-01    0.543E+01
DAV:   8    -0.317350185388E+03    0.32385E-04   -0.88877E-04  1880   0.146E-01    0.418E+01
DAV:   9    -0.317350227244E+03   -0.41856E-04   -0.57005E-04  1744   0.137E-01    0.319E+01
DAV:  10    -0.317350290090E+03   -0.62846E-04   -0.43071E-04  1672   0.110E-01    0.246E+01
DAV:  11    -0.317350345967E+03   -0.55877E-04   -0.28129E-04  1588   0.103E-01    0.189E+01
DAV:  12    -0.317350390507E+03   -0.44540E-04   -0.20955E-04  1552   0.782E-02    0.147E+01
DAV:  13    -0.317350424131E+03   -0.33625E-04   -0.13950E-04  1516   0.731E-02    0.114E+01
DAV:  14    -0.317350447960E+03   -0.23828E-04   -0.99079E-05  1472   0.532E-02    0.890E+00
DAV:  15    -0.317350465549E+03   -0.17590E-04   -0.66002E-05  1472   0.485E-02    0.696E+00
DAV:  16    -0.317350477003E+03   -0.11454E-04   -0.45734E-05  1460   0.357E-02
   1 F= -.31735048E+03 E0= -.31735048E+03  d E =-.139154E-63
```

These are its levels at every point that was run.

```
 k-point     1 :       0.0000    0.0000    0.0000
  band No.  band energies     occupation
    141      -3.1894      2.00000
    142      -3.1720      2.00000
    143       6.2241      0.00000
    144       6.3278      0.00000
 k-point     2 :       0.3333    0.0000    0.0000
  band No.  band energies     occupation
    141      -3.2708      2.00000
    142      -3.2533      2.00000
    143       6.3204      0.00000
    144       6.3742      0.00000
 k-point     3 :       0.0000    0.5000    0.0000
  band No.  band energies     occupation
    141      -3.1835      2.00000
    142      -3.1813      2.00000
    143       6.2493      0.00000
    144       6.3332      0.00000
 k-point     4 :       0.3333    0.5000    0.0000
  band No.  band energies     occupation
    141      -3.2702      2.00000
    142      -3.2535      2.00000
    143       6.3671      0.00000
    144       6.4083      0.00000
 k-point     5 :       0.0000    0.0000    0.5000
  band No.  band energies     occupation
    141      -3.1898      2.00000
    142      -3.1815      2.00000
    143       6.1962      0.00000
    144       6.2537      0.00000
 k-point     6 :       0.3333    0.0000    0.5000
  band No.  band energies     occupation
    141      -3.2669      2.00000
    142      -3.2509      2.00000
    143       6.3801      0.00000
    144       6.4098      0.00000
 k-point     7 :       0.0000    0.5000    0.5000
  band No.  band energies     occupation
    141      -3.2001      2.00000
    142      -3.1752      2.00000
    143       6.2214      0.00000
    144       6.2609      0.00000
 k-point     8 :       0.3333    0.5000    0.5000
  band No.  band energies     occupation
    141      -3.2611      2.00000
    142      -3.2527      2.00000
    143       6.3339      0.00000
    144       6.3402      0.00000
```

The valence top lies at Γ and the conduction bottom at (0, 0, 0.5), so the gap is 6.1962 − (-3.1720) = 9.368 eV. Among these points the least direct gap is 9.378 eV, at (0, 0, 0.5). At the same settings the hybrid thus changes the gap by +1.489 eV. Those settings, with no rVV10, a lower cutoff and fewer points, take the gap from r²SCAN+rVV10's 7.869 to 7.879 eV, which no error bar here covers. Against the gap of the spectrum's own bands, HSE06's lies 9.3682 − 7.8685 = 1.4997 eV higher. Moving all their empty levels up by that puts their least direct gap at 7.877 + 1.500 = 9.38 eV.

For an error bar both were run again on a 2×1×1 mesh. First r²SCAN, then HSE06:

```
 k-point     1 :       0.0000    0.0000    0.0000
  band No.  band energies     occupation
    141      -2.1039      2.00000
    142      -2.0880      2.00000
    143       5.8292      0.00000
    144       5.8953      0.00000
 k-point     3 :       0.0000    0.0000    0.5000
  band No.  band energies     occupation
    141      -2.1053      2.00000
    142      -2.0968      2.00000
    143       5.7895      0.00000
    144       5.8147      0.00000
```

```
 k-point     1 :       0.0000    0.0000    0.0000
  band No.  band energies     occupation
    141      -3.1907      2.00000
    142      -3.1734      2.00000
    143       6.2264      0.00000
    144       6.3295      0.00000
 k-point     3 :       0.0000    0.0000    0.5000
  band No.  band energies     occupation
    141      -3.1967      2.00000
    142      -3.1885      2.00000
    143       6.1977      0.00000
    144       6.2550      0.00000
```

Here the gaps are 5.7895 − (-2.0880) = 7.878 eV and 6.1977 − (-3.1734) = 9.371 eV, so the hybrid's change is +1.494 eV. HSE06's gaps on the two meshes differ by |9.3682 − 9.3711| = 0.0029 eV.

Heavy atoms' orbitals make up part of the band edges, so r²SCAN was also run with spinors and spin–orbit coupling, self-consistently on a 2×2×1 mesh with the band edges' own points added. These are the edges without the coupling, and then with it, where each level holds one electron.

```
 k-point     1 :       0.0000    0.0000    0.0000
  band No.  band energies     occupation
    141      -2.1053      2.00000
    142      -2.0894      2.00000
    143       5.8290      0.00000
    144       5.8952      0.00000
 k-point     5 :       0.0000    0.0000    0.5000
  band No.  band energies     occupation
    141      -2.1067      2.00000
    142      -2.0983      2.00000
    143       5.7893      0.00000
    144       5.8146      0.00000
```

```
 k-point     1 :       0.0000    0.0000    0.0000
  band No.  band energies     occupation
    281      -2.1043      1.00000
    282      -2.1043      1.00000
    283      -2.0880      1.00000
    284      -2.0880      1.00000
    285       5.7265      0.00000
    286       5.7265      0.00000
    287       5.7792      0.00000
    288       5.7792      0.00000
 k-point     5 :       0.0000    0.0000    0.5000
  band No.  band energies     occupation
    281      -2.1057      1.00000
    282      -2.1057      1.00000
    283      -2.0971      1.00000
    284      -2.0971      1.00000
    285       5.6965      0.00000
    286       5.6965      0.00000
    287       5.7120      0.00000
    288       5.7120      0.00000
```

The gap goes from 5.7893 − (-2.0894) = 7.879 eV to 5.6965 − (-2.0880) = 7.785 eV, a change of -0.094 eV. Added to HSE06's gap, that gives 9.27 eV. The spectrum below leaves the coupling out.

#### Which transitions are allowed

A transition's oscillator strength along an axis is f = ΔE |r|² / (ħ²/2m), with r the dipole between its two states, read from VASP's file WAVEDER. It is added up over degenerate levels, for one spin. ħ²/2m is 3.810 eV Å². Here and below, physical constants are CODATA's. V1 is the highest filled band and C1 the lowest empty one. Here a transition counts as allowed if f reaches 0.05 along some axis, as forbidden if it stays under 0.001, and as weak in between. These are the lowest at the points of the further run, among those from at most the 11 highest filled bands to at most the 7 lowest empty ones, with r²SCAN+rVV10's own energies.

At (0, -0.333, 0.333):

| ΔE (eV) | From | To | r² along x, y, z (Å²) | f along x | f along y | f along z | Kind |
| --- | --- | --- | --- | --- | --- | --- | --- |
| 7.881 | V1 (F p 99%) | C1 (Hf d 69% and Pr d 14%) | 0.0003, 0.0001, 0.0001 | 0.0006 | 0.0003 | 0.0003 | forbidden |
| 7.896 | V2 (F p 99%) | C1 (Hf d 69% and Pr d 14%) | 0.0002, 0.0005, 0.0001 | 0.0005 | 0.0010 | 0.0002 | weak |
| 7.954 | V1 (F p 99%) | C2 (Hf d 72% and Pr d 12%) | 0.0011, 0.0002, 0.0020 | 0.0022 | 0.0004 | 0.0042 | weak |
| 7.966 | V3 (F p 99%) | C1 (Hf d 69% and Pr d 14%) | 0.0000, 0.0004, 0.0006 | 0.0000 | 0.0009 | 0.0012 | weak |
| 7.969 | V2 (F p 99%) | C2 (Hf d 72% and Pr d 12%) | 0.0010, 0.0002, 0.0006 | 0.0021 | 0.0003 | 0.0013 | weak |
| 7.971 | V1 (F p 99%) | C3 (Hf d 73%) | 0.0012, 0.0000, 0.0000 | 0.0026 | 0.0000 | 0.0000 | weak |
| 7.986 | V2 (F p 99%) | C3 (Hf d 73%) | 0.0007, 0.0001, 0.0025 | 0.0015 | 0.0002 | 0.0053 | weak |
| 8.017 | V4 (F p 99%) | C1 (Hf d 69% and Pr d 14%) | 0.0026, 0.0000, 0.0003 | 0.0055 | 0.0001 | 0.0006 | weak |
| 8.038 | V3 (F p 99%) | C2 (Hf d 72% and Pr d 12%) | 0.0002, 0.0002, 0.0002 | 0.0004 | 0.0005 | 0.0003 | forbidden |
| 8.055 | V3 (F p 99%) | C3 (Hf d 73%) | 0.0003, 0.0000, 0.0013 | 0.0006 | 0.0000 | 0.0028 | weak |
| 8.062 | V1 (F p 99%) | C4 (Hf d 77% and F p 12%) | 0.0000, 0.0001, 0.0022 | 0.0000 | 0.0001 | 0.0046 | weak |
| 8.069 | V5 (F p 98%) | C1 (Hf d 69% and Pr d 14%) | 0.0000, 0.0000, 0.0001 | 0.0000 | 0.0001 | 0.0003 | forbidden |

At Γ:

| ΔE (eV) | From | To | r² along x, y, z (Å²) | f along x | f along y | f along z | Kind |
| --- | --- | --- | --- | --- | --- | --- | --- |
| 7.899 | V1 (F p 99%) | C1 (Hf d 64% and Pr d 20%) | 0.0000, 0.0006, 0.0002 | 0.0000 | 0.0012 | 0.0003 | weak |
| 7.915 | V2 (F p 99%) | C1 (Hf d 64% and Pr d 20%) | 0.0000, 0.0000, 0.0000 | 0.0000 | 0.0000 | 0.0000 | forbidden |
| 7.978 | V1 (F p 99%) | C2 (Hf d 72% and Pr d 11%) | 0.0000, 0.0000, 0.0000 | 0.0000 | 0.0000 | 0.0000 | forbidden |
| 7.988 | V3 (F p 99%) | C1 (Hf d 64% and Pr d 20%) | 0.0038, 0.0010, 0.0104 | 0.0080 | 0.0022 | 0.0217 | weak |
| 7.994 | V2 (F p 99%) | C2 (Hf d 72% and Pr d 11%) | 0.0002, 0.0001, 0.0006 | 0.0003 | 0.0001 | 0.0014 | weak |
| 8.001 | V1 (F p 99%) | C3 (Hf d 74%, F p 11% and Tb d 11%) | 0.0000, 0.0005, 0.0028 | 0.0001 | 0.0011 | 0.0060 | weak |
| 8.017 | V2 (F p 99%) | C3 (Hf d 74%, F p 11% and Tb d 11%) | 0.0000, 0.0000, 0.0000 | 0.0000 | 0.0000 | 0.0000 | forbidden |
| 8.017 | V4 (F p 99%) | C1 (Hf d 64% and Pr d 20%) | 0.0000, 0.0000, 0.0000 | 0.0000 | 0.0000 | 0.0000 | forbidden |
| 8.040 | V1 (F p 99%) | C4 (Hf d 77% and F p 11%) | 0.0000, 0.0000, 0.0000 | 0.0000 | 0.0000 | 0.0000 | forbidden |
| 8.056 | V2 (F p 99%) | C4 (Hf d 77% and F p 11%) | 0.0001, 0.0000, 0.0000 | 0.0003 | 0.0001 | 0.0000 | forbidden |
| 8.067 | V3 (F p 99%) | C2 (Hf d 72% and Pr d 11%) | 0.0000, 0.0000, 0.0000 | 0.0000 | 0.0000 | 0.0000 | forbidden |
| 8.079 | V5 (F p 98%) | C1 (Hf d 64% and Pr d 20%) | 0.0000, 0.0000, 0.0000 | 0.0000 | 0.0000 | 0.0000 | forbidden |

At (0, 0, 0.5):

| ΔE (eV) | From | To | r² along x, y, z (Å²) | f along x | f along y | f along z | Kind |
| --- | --- | --- | --- | --- | --- | --- | --- |
| 7.877 | V1 (F p 99%) | C1 (Hf d 68% and Pr d 17%) | 0.0006, 0.0013, 0.0009 | 0.0012 | 0.0028 | 0.0018 | weak |
| 7.886 | V2 (F p 99%) | C1 (Hf d 68% and Pr d 17%) | 0.0000, 0.0000, 0.0000 | 0.0000 | 0.0000 | 0.0000 | forbidden |
| 7.907 | V1 (F p 99%) | C2 (Hf d 74%) | 0.0000, 0.0000, 0.0000 | 0.0000 | 0.0000 | 0.0000 | forbidden |
| 7.915 | V2 (F p 99%) | C2 (Hf d 74%) | 0.0003, 0.0001, 0.0001 | 0.0006 | 0.0002 | 0.0003 | forbidden |
| 7.974 | V3 (F p 99%) | C1 (Hf d 68% and Pr d 17%) | 0.0010, 0.0000, 0.0014 | 0.0020 | 0.0000 | 0.0030 | weak |
| 8.004 | V3 (F p 99%) | C2 (Hf d 74%) | 0.0000, 0.0000, 0.0000 | 0.0000 | 0.0000 | 0.0000 | forbidden |
| 8.006 | V4 (F p 99%) | C1 (Hf d 68% and Pr d 17%) | 0.0000, 0.0000, 0.0000 | 0.0000 | 0.0000 | 0.0000 | forbidden |
| 8.029 | V1 (F p 99%) | C3 (Hf d 73% and Pr d 12%) | 0.0000, 0.0000, 0.0000 | 0.0000 | 0.0000 | 0.0000 | forbidden |
| 8.033 | V1 (F p 99%) | C4 (Hf d 77% and F p 11%) | 0.0006, 0.0001, 0.0028 | 0.0013 | 0.0002 | 0.0059 | weak |
| 8.035 | V4 (F p 99%) | C2 (Hf d 74%) | 0.0006, 0.0003, 0.0002 | 0.0012 | 0.0007 | 0.0004 | weak |
| 8.038 | V2 (F p 99%) | C3 (Hf d 73% and Pr d 12%) | 0.0020, 0.0004, 0.0023 | 0.0042 | 0.0008 | 0.0048 | weak |
| 8.041 | V2 (F p 99%) | C4 (Hf d 77% and F p 11%) | 0.0000, 0.0000, 0.0000 | 0.0000 | 0.0000 | 0.0000 | forbidden |

The lowest transition, at (0, 0, 0.5), goes from F p 99% to Hf d 68% and Pr d 17%. It is weak, with f = 0.003 along y. None of the transitions listed is allowed.

#### The spectrum

These are rows of VASP's imaginary part, every 0.1 eV and then every 0.5, on the 4×3×3 mesh, from just under the gap, before any shift.

```
  frequency dependent IMAGINARY DIELECTRIC FUNCTION (independent particle, no local field effects) density-density
     E(ev)      X         Y         Z        XY        YZ        ZX
    7.600000    0.000000    0.000000    0.000000    0.000000    0.000000    0.000000
    7.700000    0.000000    0.000000    0.000000    0.000000    0.000000    0.000000
    7.800000    0.000000    0.000000    0.000000    0.000000    0.000000    0.000000
    7.900000    0.002554    0.002592    0.002031    0.001259   -0.000234    0.000119
    8.000000    0.032478    0.016764    0.061184    0.006675    0.001344   -0.022059
    8.100000    0.115890    0.061818    0.290688   -0.003945    0.056753   -0.036424
    8.200000    0.189679    0.117017    0.377016   -0.026290    0.111235    0.028093
    8.300000    0.249224    0.229952    0.501191   -0.031061    0.222754   -0.005361
    8.400000    0.194527    0.348009    0.420120   -0.067622    0.174403   -0.005578
    8.500000    0.253324    0.467842    0.360122   -0.004393    0.003173   -0.002942
    8.600000    0.419625    0.867028    0.568187    0.014594   -0.064629   -0.012151
    8.700000    0.938226    1.691573    0.927399   -0.026437   -0.147730    0.015788
    8.800000    1.770720    2.101140    1.128077    0.039442   -0.017136    0.005314
    8.900000    2.944033    3.223995    2.026625   -0.096321    0.185998    0.182109
    9.000000    2.884018    3.785773    3.012282    0.146006    0.479975    0.008500
    9.100000    3.403109    4.265577    3.635227    0.057539    0.455673    0.115733
    9.200000    3.625645    4.143166    4.098643    0.109680    0.495157    0.026930
    9.300000    3.328067    3.900145    3.596284   -0.137813   -0.030620   -0.163077
    9.400000    3.202566    2.698047    3.148930    0.061373   -0.263690    0.002957
    9.500000    2.467462    2.751399    3.078803    0.032375   -0.306734    0.010154
    9.600000    2.394585    2.174154    2.892662    0.035625   -0.401262    0.168666
    9.700000    2.476644    2.093111    2.752545   -0.039604   -0.230548    0.123077
    9.800000    2.373342    2.186407    2.396446    0.014762   -0.102837    0.057901
    9.900000    2.283859    1.528125    1.946377    0.013457    0.182246   -0.053389
   10.000000    1.868915    1.410206    1.462728   -0.033468   -0.098015   -0.163385
   10.100000    1.636334    1.330202    1.328429    0.000382   -0.172874   -0.057283
   10.200000    1.471037    1.482648    1.213068    0.034535   -0.143075   -0.030243
   10.300000    1.487471    1.348198    1.283020   -0.027665   -0.030180   -0.051842
   10.400000    1.529246    1.447702    1.168702   -0.037864   -0.102691   -0.018664
   10.500000    1.732125    1.565631    1.175147   -0.042412   -0.123866    0.077890
   10.600000    1.839962    1.573594    1.262533    0.016973   -0.066959    0.018885
   10.700000    1.926197    1.741080    1.355523   -0.061720    0.083330   -0.032569
   10.800000    1.843204    1.974039    1.533480   -0.023725    0.131314   -0.052119
   10.900000    1.885633    1.999401    1.665443   -0.139429    0.173180   -0.108663
   11.000000    1.958163    2.297964    1.796260   -0.079770    0.161166   -0.092394
   11.100000    2.158207    2.420944    1.852718   -0.000939    0.189328    0.014457
   11.200000    2.291864    2.573648    2.035218   -0.085290    0.138234   -0.105525
   11.300000    2.442155    2.947326    2.026420   -0.204066    0.154821   -0.049970
   11.400000    2.738702    2.909031    2.108136   -0.268526    0.205997    0.022629
   11.500000    2.835639    3.121120    2.261025    0.041627    0.172224   -0.117117
   11.600000    2.727242    2.687519    2.440122    0.043725    0.194453   -0.103724
   11.700000    2.593092    2.655552    2.579130    0.165029    0.067005   -0.071408
   11.800000    2.678039    2.732725    2.542260    0.146768    0.029546   -0.014530
   11.900000    2.569863    2.933990    2.785530    0.195656    0.126435    0.046806
   12.000000    2.699187    2.400680    2.849393    0.221002    0.179336    0.163251
   12.100000    2.484007    2.454054    2.947890    0.153834    0.095905    0.164644
   12.200000    2.449246    2.568577    3.001229    0.137373    0.129960    0.191918
   12.300000    2.548495    2.362966    3.150457   -0.033884    0.079964    0.182264
   12.400000    2.070046    2.220128    2.979040   -0.113831   -0.000606    0.173506
   12.500000    2.053526    2.243197    2.709567   -0.126560    0.022748   -0.038645
   12.600000    1.801973    2.143299    2.537157   -0.183189    0.059361   -0.014484
   12.700000    1.772086    1.960283    2.537813   -0.187162   -0.048553   -0.064572
   12.800000    2.002269    1.896902    2.406750   -0.086224    0.026828   -0.052327
   12.900000    1.876526    1.825105    2.259321   -0.091376   -0.116333    0.029571
   13.000000    1.726586    1.755023    2.053033   -0.045115   -0.064261    0.044844
   13.100000    1.634608    1.805953    1.886304    0.024065   -0.089904    0.045696
   13.200000    1.629603    1.709355    1.879561   -0.036494   -0.109173   -0.001412
   13.300000    1.498725    1.623508    1.681775   -0.091266   -0.032137   -0.054172
   13.400000    1.490542    1.486872    1.601149    0.049376   -0.050448   -0.094632
   13.500000    1.475405    1.408109    1.480997    0.004051   -0.095258   -0.015204
   13.600000    1.415664    1.395502    1.427513   -0.020815   -0.104452   -0.024340
   13.700000    1.375443    1.386384    1.428741    0.041589   -0.044062    0.007048
   13.800000    1.409445    1.600187    1.612247    0.035170   -0.034233   -0.011343
   13.900000    1.431370    1.602270    1.764582    0.015019    0.028663   -0.034550
   14.000000    1.445757    1.628197    1.959733    0.010527    0.046924    0.038152
   14.100000    1.435806    1.641372    1.599828   -0.038052   -0.058554   -0.009258
   14.200000    1.434697    1.590840    1.447113    0.011357   -0.085750   -0.010707
   14.300000    1.420189    1.509001    1.363128    0.024890   -0.098864    0.007998
   14.400000    1.342062    1.421397    1.304229   -0.006615   -0.022879    0.038216
   14.500000    1.351501    1.342231    1.124426    0.071663   -0.015965    0.002242
   14.600000    1.279819    1.345965    1.105861    0.003542   -0.100865   -0.027900
   14.700000    1.187591    1.184273    1.025534    0.014831   -0.113693    0.011270
   14.800000    1.187898    1.267276    1.168706    0.027478   -0.110683    0.032812
   14.900000    1.236540    1.203017    1.128610    0.008789   -0.027443   -0.013308
   15.000000    1.213305    1.168127    1.114521    0.033535   -0.067299    0.003751
   15.100000    1.230445    1.163972    1.174274    0.011782   -0.017026   -0.005321
   15.200000    1.211300    1.245595    1.123289    0.012753   -0.007352    0.013298
   15.300000    1.173966    1.218094    1.104427    0.013559    0.042933   -0.025776
   15.400000    1.121606    1.110104    1.060042    0.006824    0.003676    0.017868
   15.500000    1.056772    1.032831    0.954228   -0.004160   -0.037011    0.006717
   15.600000    1.023828    1.050402    0.886337   -0.039230    0.000496    0.000688
   15.700000    0.990188    1.008962    0.841330    0.006066    0.020094    0.011369
   15.800000    0.996206    0.902591    0.795602   -0.005538    0.002242   -0.003964
   15.900000    0.874541    0.856936    0.716932    0.016176   -0.052134   -0.014887
   16.000000    0.808190    0.781126    0.711080    0.009781   -0.047565   -0.014307
   16.100000    0.748100    0.689150    0.724398    0.013355   -0.036702   -0.015039
   16.200000    0.683101    0.627173    0.730193    0.011503   -0.016032    0.002604
   16.300000    0.671149    0.619386    0.738809   -0.014951   -0.031971   -0.002957
   16.400000    0.670422    0.634809    0.661152   -0.008130   -0.034690    0.002714
   16.500000    0.706461    0.654153    0.687114   -0.002477   -0.034211   -0.013941
   16.600000    0.640890    0.644185    0.635155   -0.001048   -0.031833   -0.017823
   16.700000    0.619549    0.632650    0.623653    0.002090   -0.030495   -0.017507
   16.800000    0.584475    0.608383    0.622236    0.021993   -0.008907   -0.004404
   16.900000    0.551859    0.557599    0.622889    0.016724   -0.022465   -0.004091
   17.000000    0.589775    0.570345    0.615378    0.012715   -0.046412   -0.003521
   17.100000    0.580248    0.593165    0.577469   -0.006367   -0.017018   -0.020478
   17.200000    0.619981    0.601396    0.626422   -0.013407   -0.015563   -0.012063
   17.300000    0.591984    0.564563    0.621044    0.002228   -0.003831   -0.004322
   17.400000    0.595810    0.578341    0.639071   -0.002480   -0.009440   -0.008429
   17.500000    0.641151    0.577311    0.646231   -0.001003    0.003779   -0.011518
   17.600000    0.641248    0.584948    0.649410   -0.008671   -0.003547   -0.009075
   17.700000    0.674179    0.617283    0.670099    0.002358    0.016999   -0.012225
   17.800000    0.660637    0.600903    0.685176    0.013197    0.028919    0.009681
   18.000000    0.581230    0.602247    0.648482   -0.004046    0.014110    0.005025
   18.500000    0.699418    0.699854    0.688400    0.014111    0.016549   -0.001410
   19.000000    0.716600    0.635498    0.654165   -0.006931    0.024073    0.007744
   19.500000    0.779973    0.719353    0.741893   -0.014472    0.002435    0.015061
   20.000000    0.820204    0.771115    0.839022   -0.008035    0.021039   -0.007408
   20.500000    0.825890    0.830700    0.856213   -0.000167    0.011472    0.015153
   21.000000    0.782472    0.767550    0.824883    0.020695    0.004753   -0.003076
   21.500000    0.721752    0.707003    0.729440   -0.006271    0.015473   -0.003066
   22.000000    1.251942    0.991643    0.878565    0.150397    0.085578    0.161290
   22.500000    0.789679    0.688609    0.713369    0.018072   -0.027679    0.010403
   23.000000    0.793868    0.875515    0.710448   -0.056112   -0.071347   -0.005281
   23.500000    0.775813    0.870164    0.952226   -0.025271   -0.020011   -0.063713
```

Every transition under 30 eV was moved up by the 1.500 eV that brings the gap to HSE06's, with its dipole kept, and ε₁ was found again. That takes the mean static permittivity from 2.20 to 2.08, with principal values from 2.07 to 2.10.

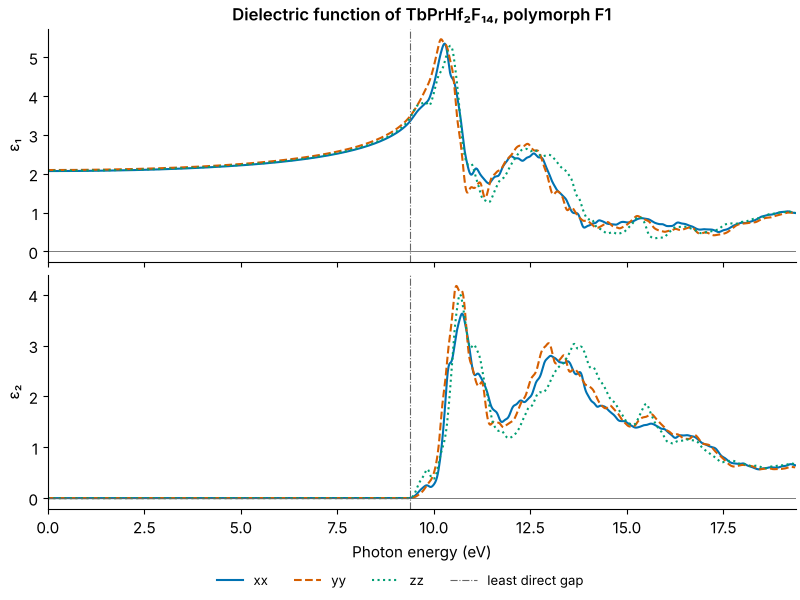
Ordering F1-2 (P-1). The real (top) and imaginary (bottom) diagonal parts of the dielectric tensor from independent transitions in r²SCAN+rVV10, moved up by 1.50 eV to HSE06's gap, smoothed by 0.05 eV.

The table gives the tensor that results, in the axes above, each value as a mean over 0.02 eV. The complex index is n + ik = √ε, the absorption coefficient is α = 4πk/λ, and the reflectance face on is |(√ε − 1)/(√ε + 1)|². In the table n, k and α are those of the mean of the tensor's diagonal, and R is the mean over its three principal polarisations.

| Energy (eV) | ε₁ xx | ε₁ yy | ε₁ zz | ε₁ xy | ε₁ xz | ε₁ yz | ε₂ xx | ε₂ yy | ε₂ zz | ε₂ xy | ε₂ xz | ε₂ yz | n | k | α (1/µm) | R (%) |
| --- | --- | --- | --- | --- | --- | --- | --- | --- | --- | --- | --- | --- | --- | --- | --- | --- |
| 0.0 | 2.07 | 2.10 | 2.08 | 0.00 | 0.00 | 0.01 | 0.00 | 0.00 | 0.00 | 0.00 | 0.00 | 0.00 | 1.443 | 0.000 | 0.00 | 3.3 |
| 0.5 | 2.07 | 2.10 | 2.08 | 0.00 | 0.00 | 0.01 | 0.00 | 0.00 | 0.00 | 0.00 | 0.00 | 0.00 | 1.443 | 0.000 | 0.00 | 3.3 |
| 1.0 | 2.08 | 2.10 | 2.08 | 0.00 | 0.00 | 0.01 | 0.00 | 0.00 | 0.00 | 0.00 | 0.00 | 0.00 | 1.445 | 0.000 | 0.00 | 3.3 |
| 1.5 | 2.08 | 2.11 | 2.09 | 0.00 | 0.00 | 0.01 | 0.00 | 0.00 | 0.00 | 0.00 | 0.00 | 0.00 | 1.447 | 0.000 | 0.00 | 3.3 |
| 2.0 | 2.09 | 2.12 | 2.10 | 0.00 | 0.00 | 0.01 | 0.00 | 0.00 | 0.00 | 0.00 | 0.00 | 0.00 | 1.450 | 0.000 | 0.00 | 3.4 |
| 2.5 | 2.10 | 2.13 | 2.11 | 0.00 | 0.00 | 0.01 | 0.00 | 0.00 | 0.00 | 0.00 | 0.00 | 0.00 | 1.454 | 0.000 | 0.00 | 3.4 |
| 3.0 | 2.12 | 2.15 | 2.13 | 0.00 | 0.00 | 0.01 | 0.00 | 0.00 | 0.00 | 0.00 | 0.00 | 0.00 | 1.459 | 0.000 | 0.00 | 3.5 |
| 3.5 | 2.14 | 2.17 | 2.14 | 0.00 | 0.00 | 0.01 | 0.00 | 0.00 | 0.00 | 0.00 | 0.00 | 0.00 | 1.466 | 0.000 | 0.00 | 3.6 |
| 4.0 | 2.16 | 2.19 | 2.17 | 0.00 | 0.00 | 0.01 | 0.00 | 0.00 | 0.00 | 0.00 | 0.00 | 0.00 | 1.474 | 0.000 | 0.00 | 3.7 |
| 4.5 | 2.19 | 2.22 | 2.19 | 0.00 | 0.00 | 0.01 | 0.00 | 0.00 | 0.00 | 0.00 | 0.00 | 0.00 | 1.483 | 0.000 | 0.00 | 3.8 |
| 5.0 | 2.22 | 2.25 | 2.23 | 0.00 | 0.00 | 0.01 | 0.00 | 0.00 | 0.00 | 0.00 | 0.00 | 0.00 | 1.494 | 0.000 | 0.00 | 3.9 |
| 5.5 | 2.26 | 2.29 | 2.27 | 0.00 | 0.00 | 0.01 | 0.00 | 0.00 | 0.00 | 0.00 | 0.00 | 0.00 | 1.507 | 0.000 | 0.00 | 4.1 |
| 6.0 | 2.30 | 2.34 | 2.31 | 0.00 | 0.00 | 0.01 | 0.00 | 0.00 | 0.00 | 0.00 | 0.00 | 0.00 | 1.523 | 0.000 | 0.00 | 4.3 |
| 6.5 | 2.36 | 2.40 | 2.37 | 0.00 | 0.00 | 0.01 | 0.00 | 0.00 | 0.00 | 0.00 | 0.00 | 0.00 | 1.542 | 0.000 | 0.00 | 4.5 |
| 7.0 | 2.43 | 2.48 | 2.44 | 0.00 | 0.00 | 0.01 | 0.00 | 0.00 | 0.00 | 0.00 | 0.00 | 0.00 | 1.565 | 0.000 | 0.00 | 4.9 |
| 7.5 | 2.52 | 2.57 | 2.53 | 0.00 | 0.00 | 0.02 | 0.00 | 0.00 | 0.00 | 0.00 | 0.00 | 0.00 | 1.594 | 0.000 | 0.00 | 5.2 |
| 8.0 | 2.63 | 2.70 | 2.65 | 0.00 | 0.00 | 0.02 | 0.00 | 0.00 | 0.00 | 0.00 | 0.00 | 0.00 | 1.631 | 0.000 | 0.00 | 5.8 |
| 8.4 | 2.76 | 2.83 | 2.78 | 0.00 | 0.00 | 0.02 | 0.00 | 0.00 | 0.00 | 0.00 | 0.00 | 0.00 | 1.669 | 0.000 | 0.00 | 6.3 |
| 8.5 | 2.79 | 2.87 | 2.81 | 0.00 | 0.00 | 0.02 | 0.00 | 0.00 | 0.00 | 0.00 | 0.00 | 0.00 | 1.681 | 0.000 | 0.00 | 6.4 |
| 8.6 | 2.83 | 2.91 | 2.85 | 0.00 | 0.00 | 0.03 | 0.00 | 0.00 | 0.00 | 0.00 | 0.00 | 0.00 | 1.693 | 0.000 | 0.00 | 6.6 |
| 8.7 | 2.88 | 2.96 | 2.90 | 0.00 | 0.00 | 0.03 | 0.00 | 0.00 | 0.00 | 0.00 | 0.00 | 0.00 | 1.706 | 0.000 | 0.00 | 6.8 |
| 8.8 | 2.92 | 3.01 | 2.95 | 0.00 | 0.00 | 0.03 | 0.00 | 0.00 | 0.00 | 0.00 | 0.00 | 0.00 | 1.721 | 0.000 | 0.00 | 7.0 |
| 8.9 | 2.97 | 3.07 | 3.00 | 0.00 | 0.00 | 0.03 | 0.00 | 0.00 | 0.00 | 0.00 | 0.00 | 0.00 | 1.736 | 0.000 | 0.00 | 7.2 |
| 9.0 | 3.03 | 3.13 | 3.07 | 0.00 | 0.00 | 0.04 | 0.00 | 0.00 | 0.00 | 0.00 | 0.00 | 0.00 | 1.754 | 0.000 | 0.00 | 7.5 |
| 9.1 | 3.10 | 3.20 | 3.14 | 0.00 | 0.00 | 0.04 | 0.00 | 0.00 | 0.00 | 0.00 | 0.00 | 0.00 | 1.774 | 0.000 | 0.00 | 7.8 |
| 9.2 | 3.17 | 3.29 | 3.22 | 0.00 | 0.00 | 0.05 | 0.00 | 0.00 | 0.00 | 0.00 | 0.00 | 0.00 | 1.796 | 0.000 | 0.00 | 8.1 |
| 9.3 | 3.26 | 3.38 | 3.32 | 0.00 | 0.00 | 0.05 | 0.00 | 0.00 | 0.00 | 0.00 | 0.00 | 0.00 | 1.822 | 0.000 | 0.00 | 8.5 |
| 9.4 | 3.37 | 3.50 | 3.46 | 0.00 | 0.00 | 0.07 | 0.00 | 0.00 | 0.00 | 0.00 | 0.00 | 0.00 | 1.855 | 0.001 | 0.06 | 9.0 |
| 9.5 | 3.52 | 3.64 | 3.67 | -0.01 | -0.02 | 0.09 | 0.03 | 0.02 | 0.06 | 0.01 | -0.02 | 0.00 | 1.900 | 0.010 | 0.93 | 9.6 |
| 9.6 | 3.65 | 3.82 | 3.79 | -0.02 | 0.03 | 0.13 | 0.12 | 0.06 | 0.29 | 0.00 | -0.04 | 0.06 | 1.938 | 0.041 | 3.97 | 10.2 |
| 9.7 | 3.74 | 3.99 | 3.83 | -0.01 | 0.03 | 0.13 | 0.19 | 0.12 | 0.38 | -0.03 | 0.02 | 0.12 | 1.964 | 0.058 | 5.73 | 10.6 |
| 9.8 | 3.83 | 4.22 | 3.94 | 0.00 | 0.02 | 0.13 | 0.26 | 0.23 | 0.50 | -0.03 | -0.01 | 0.22 | 2.001 | 0.083 | 8.21 | 11.2 |
| 9.9 | 3.93 | 4.40 | 3.63 | -0.01 | 0.00 | -0.19 | 0.17 | 0.32 | 0.38 | -0.05 | 0.02 | 0.14 | 1.998 | 0.073 | 7.28 | 11.1 |
| 10.0 | 4.28 | 4.75 | 4.01 | 0.04 | -0.05 | -0.13 | 0.26 | 0.47 | 0.37 | -0.01 | 0.00 | 0.01 | 2.087 | 0.088 | 8.91 | 12.4 |
| 10.1 | 4.75 | 5.19 | 4.55 | 0.02 | 0.03 | -0.10 | 0.43 | 0.87 | 0.60 | 0.01 | -0.01 | -0.08 | 2.203 | 0.144 | 14.73 | 14.3 |
| 10.2 | 5.16 | 5.63 | 4.66 | 0.03 | 0.04 | 0.10 | 0.97 | 1.73 | 0.96 | -0.03 | 0.03 | -0.17 | 2.286 | 0.266 | 27.55 | 15.9 |
| 10.3 | 5.45 | 5.37 | 4.90 | -0.04 | -0.02 | 0.27 | 1.79 | 2.14 | 1.13 | 0.02 | 0.00 | -0.02 | 2.318 | 0.364 | 37.95 | 16.8 |
| 10.4 | 4.50 | 4.90 | 5.27 | 0.19 | 0.02 | 0.33 | 2.92 | 3.20 | 1.96 | -0.08 | 0.18 | 0.17 | 2.288 | 0.588 | 61.98 | 18.1 |
| 10.5 | 4.56 | 4.78 | 5.20 | 0.17 | 0.07 | 0.16 | 2.88 | 3.81 | 3.02 | 0.14 | 0.01 | 0.46 | 2.311 | 0.701 | 74.61 | 19.3 |
| 10.6 | 4.03 | 3.30 | 4.34 | 0.06 | -0.15 | -0.12 | 3.42 | 4.27 | 3.65 | 0.06 | 0.10 | 0.46 | 2.158 | 0.876 | 94.11 | 19.8 |
| 10.7 | 3.55 | 2.99 | 3.10 | -0.03 | 0.03 | -0.44 | 3.64 | 4.17 | 4.10 | 0.13 | 0.03 | 0.48 | 2.040 | 0.973 | 105.53 | 20.1 |
| 10.8 | 2.46 | 1.71 | 2.39 | 0.08 | -0.21 | -0.69 | 3.36 | 3.86 | 3.59 | -0.12 | -0.16 | -0.08 | 1.788 | 1.007 | 110.27 | 19.0 |
| 10.9 | 2.02 | 1.52 | 2.19 | -0.05 | 0.09 | -0.32 | 3.18 | 2.68 | 3.09 | 0.04 | -0.02 | -0.27 | 1.652 | 0.903 | 99.80 | 15.9 |
| 11.0 | 1.91 | 1.69 | 2.41 | -0.02 | 0.11 | -0.12 | 2.49 | 2.71 | 3.08 | 0.04 | 0.02 | -0.31 | 1.645 | 0.838 | 93.44 | 14.5 |
| 11.1 | 2.29 | 1.69 | 1.86 | -0.11 | 0.04 | -0.02 | 2.42 | 2.20 | 2.90 | 0.03 | 0.18 | -0.38 | 1.600 | 0.783 | 88.10 | 13.2 |
| 11.2 | 1.98 | 1.91 | 1.48 | 0.01 | -0.23 | 0.21 | 2.41 | 2.10 | 2.76 | -0.05 | 0.11 | -0.21 | 1.550 | 0.782 | 88.74 | 13.1 |
| 11.3 | 1.93 | 1.21 | 1.37 | 0.00 | -0.06 | 0.15 | 2.31 | 2.14 | 2.36 | 0.03 | 0.03 | -0.09 | 1.453 | 0.781 | 89.43 | 12.5 |
| 11.4 | 1.79 | 1.53 | 1.25 | -0.10 | -0.12 | 0.05 | 2.20 | 1.52 | 1.96 | 0.01 | -0.04 | 0.17 | 1.406 | 0.674 | 77.83 | 10.0 |
| 11.5 | 1.88 | 2.03 | 1.37 | 0.08 | -0.03 | -0.15 | 1.81 | 1.43 | 1.51 | -0.05 | -0.14 | -0.11 | 1.436 | 0.551 | 64.24 | 8.1 |
| 11.6 | 1.98 | 2.03 | 1.61 | -0.02 | 0.06 | 0.03 | 1.64 | 1.35 | 1.34 | 0.00 | -0.06 | -0.17 | 1.456 | 0.495 | 58.25 | 7.2 |
| 11.7 | 1.91 | 2.10 | 1.86 | -0.03 | 0.02 | 0.06 | 1.48 | 1.49 | 1.23 | 0.05 | -0.03 | -0.15 | 1.477 | 0.474 | 56.27 | 7.1 |
| 11.8 | 2.23 | 2.23 | 1.85 | -0.11 | 0.01 | 0.08 | 1.49 | 1.34 | 1.29 | -0.02 | -0.05 | -0.03 | 1.519 | 0.452 | 54.05 | 7.3 |
| 11.9 | 2.31 | 2.33 | 2.00 | -0.04 | 0.01 | 0.13 | 1.53 | 1.45 | 1.17 | -0.04 | -0.02 | -0.10 | 1.553 | 0.446 | 53.82 | 7.5 |
| 12.0 | 2.47 | 2.45 | 2.22 | -0.02 | -0.03 | 0.16 | 1.74 | 1.56 | 1.18 | -0.04 | 0.08 | -0.13 | 1.611 | 0.463 | 56.26 | 8.4 |
| 12.1 | 2.34 | 2.64 | 2.38 | -0.02 | -0.09 | 0.26 | 1.83 | 1.56 | 1.25 | 0.02 | 0.02 | -0.06 | 1.636 | 0.473 | 58.00 | 8.8 |
| 12.2 | 2.40 | 2.70 | 2.50 | -0.03 | -0.09 | 0.25 | 1.92 | 1.75 | 1.35 | -0.06 | -0.04 | 0.08 | 1.668 | 0.502 | 62.01 | 9.5 |
| 12.3 | 2.26 | 2.66 | 2.63 | -0.10 | 0.01 | 0.19 | 1.86 | 1.96 | 1.55 | -0.03 | -0.05 | 0.13 | 1.675 | 0.534 | 66.56 | 10.0 |
| 12.4 | 2.45 | 2.78 | 2.71 | -0.07 | -0.07 | 0.17 | 1.88 | 2.00 | 1.67 | -0.14 | -0.11 | 0.17 | 1.714 | 0.540 | 67.82 | 10.4 |
| 12.5 | 2.42 | 2.72 | 2.53 | 0.12 | 0.01 | 0.08 | 1.95 | 2.30 | 1.78 | -0.07 | -0.09 | 0.17 | 1.705 | 0.590 | 74.70 | 11.0 |
| 12.6 | 2.61 | 2.57 | 2.66 | 0.00 | 0.10 | 0.04 | 2.16 | 2.42 | 1.87 | -0.01 | 0.02 | 0.19 | 1.732 | 0.620 | 79.24 | 11.8 |
| 12.7 | 2.41 | 2.66 | 2.54 | -0.11 | -0.02 | 0.00 | 2.30 | 2.59 | 2.04 | -0.07 | -0.10 | 0.12 | 1.728 | 0.668 | 86.04 | 12.4 |
| 12.8 | 2.49 | 2.41 | 2.41 | 0.01 | 0.07 | 0.08 | 2.46 | 2.96 | 2.04 | -0.21 | -0.06 | 0.15 | 1.721 | 0.722 | 93.73 | 13.1 |
| 12.9 | 2.17 | 2.12 | 2.47 | 0.29 | 0.05 | -0.05 | 2.76 | 2.93 | 2.11 | -0.26 | 0.02 | 0.20 | 1.688 | 0.770 | 100.66 | 13.8 |
| 13.0 | 2.00 | 1.70 | 2.52 | 0.25 | -0.01 | -0.08 | 2.81 | 3.08 | 2.25 | 0.03 | -0.11 | 0.18 | 1.657 | 0.819 | 107.86 | 14.5 |
| 13.1 | 1.75 | 1.36 | 2.39 | 0.22 | 0.06 | -0.07 | 2.73 | 2.67 | 2.43 | 0.04 | -0.09 | 0.19 | 1.585 | 0.824 | 109.35 | 14.2 |
| 13.2 | 1.54 | 1.59 | 2.25 | 0.15 | 0.10 | -0.11 | 2.62 | 2.65 | 2.55 | 0.17 | -0.07 | 0.08 | 1.575 | 0.828 | 110.74 | 14.1 |
| 13.3 | 1.51 | 1.48 | 2.17 | 0.13 | 0.11 | -0.18 | 2.71 | 2.74 | 2.58 | 0.14 | -0.03 | 0.03 | 1.565 | 0.854 | 115.18 | 14.6 |
| 13.4 | 1.40 | 1.13 | 2.12 | 0.01 | 0.26 | 0.02 | 2.58 | 2.91 | 2.73 | 0.20 | 0.03 | 0.11 | 1.532 | 0.894 | 121.41 | 15.3 |
| 13.5 | 1.16 | 1.11 | 1.94 | -0.11 | 0.19 | -0.05 | 2.71 | 2.39 | 2.85 | 0.23 | 0.17 | 0.18 | 1.483 | 0.893 | 122.23 | 15.0 |
| 13.6 | 0.97 | 1.15 | 1.82 | -0.14 | 0.07 | -0.14 | 2.48 | 2.47 | 2.96 | 0.15 | 0.18 | 0.10 | 1.459 | 0.904 | 124.56 | 15.1 |
| 13.7 | 0.99 | 0.94 | 1.34 | -0.25 | 0.09 | -0.04 | 2.42 | 2.53 | 2.94 | 0.13 | 0.18 | 0.15 | 1.403 | 0.937 | 130.16 | 15.7 |
| 13.8 | 0.82 | 0.84 | 1.28 | -0.29 | -0.01 | -0.24 | 2.55 | 2.36 | 3.15 | -0.03 | 0.18 | 0.08 | 1.385 | 0.970 | 135.61 | 16.6 |
| 13.9 | 0.57 | 0.74 | 1.03 | -0.15 | -0.19 | -0.12 | 2.09 | 2.22 | 2.98 | -0.12 | 0.17 | 0.00 | 1.291 | 0.941 | 132.54 | 15.9 |
| 14.0 | 0.64 | 0.74 | 0.73 | -0.06 | -0.16 | -0.13 | 2.03 | 2.24 | 2.68 | -0.12 | -0.03 | 0.02 | 1.251 | 0.927 | 131.50 | 15.6 |
| 14.1 | 0.74 | 0.69 | 0.90 | -0.08 | -0.03 | -0.14 | 1.80 | 2.13 | 2.53 | -0.18 | -0.02 | 0.06 | 1.240 | 0.870 | 124.32 | 14.1 |
| 14.2 | 0.68 | 0.60 | 0.67 | 0.06 | -0.08 | -0.14 | 1.78 | 1.98 | 2.54 | -0.19 | -0.06 | -0.05 | 1.193 | 0.880 | 126.63 | 14.5 |
| 14.3 | 0.79 | 0.62 | 0.58 | 0.07 | 0.03 | -0.08 | 1.96 | 1.88 | 2.36 | -0.08 | -0.05 | 0.02 | 1.191 | 0.868 | 125.83 | 14.2 |
| 14.4 | 0.78 | 0.69 | 0.52 | 0.12 | 0.01 | -0.17 | 1.85 | 1.81 | 2.23 | -0.08 | 0.03 | -0.11 | 1.169 | 0.840 | 122.53 | 13.6 |
| 14.5 | 0.70 | 0.81 | 0.45 | 0.03 | -0.05 | -0.11 | 1.73 | 1.76 | 2.06 | -0.05 | 0.05 | -0.06 | 1.143 | 0.808 | 118.72 | 12.9 |
| 14.6 | 0.68 | 0.64 | 0.49 | 0.01 | -0.09 | -0.11 | 1.64 | 1.81 | 1.90 | 0.03 | 0.04 | -0.09 | 1.116 | 0.800 | 118.37 | 12.8 |
| 14.7 | 0.66 | 0.63 | 0.47 | 0.01 | -0.04 | -0.04 | 1.63 | 1.71 | 1.89 | -0.04 | 0.00 | -0.12 | 1.102 | 0.791 | 117.84 | 12.6 |
| 14.8 | 0.73 | 0.56 | 0.45 | 0.09 | -0.05 | 0.00 | 1.50 | 1.63 | 1.69 | -0.09 | -0.05 | -0.03 | 1.068 | 0.751 | 112.67 | 11.8 |
| 14.9 | 0.76 | 0.63 | 0.45 | 0.07 | -0.02 | -0.06 | 1.50 | 1.50 | 1.61 | 0.05 | -0.10 | -0.05 | 1.065 | 0.721 | 108.85 | 11.0 |
| 15.0 | 0.74 | 0.67 | 0.56 | 0.04 | 0.03 | -0.08 | 1.48 | 1.41 | 1.48 | 0.01 | -0.01 | -0.10 | 1.062 | 0.686 | 104.33 | 10.1 |
| 15.1 | 0.77 | 0.80 | 0.67 | 0.04 | 0.03 | 0.01 | 1.42 | 1.40 | 1.43 | -0.02 | -0.03 | -0.10 | 1.084 | 0.654 | 100.06 | 9.1 |
| 15.2 | 0.79 | 0.89 | 0.78 | 0.05 | 0.01 | 0.03 | 1.38 | 1.39 | 1.43 | 0.04 | 0.01 | -0.04 | 1.105 | 0.632 | 97.43 | 8.5 |
| 15.3 | 0.85 | 0.91 | 0.93 | 0.03 | -0.02 | 0.02 | 1.40 | 1.58 | 1.61 | 0.03 | -0.01 | -0.03 | 1.155 | 0.662 | 102.67 | 9.1 |
| 15.4 | 0.89 | 0.87 | 0.87 | 0.01 | 0.05 | -0.02 | 1.43 | 1.61 | 1.77 | 0.02 | -0.04 | 0.03 | 1.163 | 0.689 | 107.61 | 9.7 |
| 15.5 | 0.82 | 0.81 | 0.64 | -0.01 | 0.03 | -0.05 | 1.44 | 1.62 | 1.95 | 0.01 | 0.04 | 0.05 | 1.138 | 0.734 | 115.25 | 10.9 |
| 15.6 | 0.80 | 0.76 | 0.38 | -0.04 | -0.03 | -0.09 | 1.44 | 1.64 | 1.60 | -0.04 | -0.01 | -0.06 | 1.081 | 0.722 | 114.15 | 11.1 |
| 15.7 | 0.75 | 0.56 | 0.29 | 0.06 | -0.01 | -0.05 | 1.44 | 1.60 | 1.45 | 0.01 | -0.01 | -0.08 | 1.029 | 0.726 | 115.54 | 11.6 |
| 15.8 | 0.75 | 0.56 | 0.37 | 0.01 | 0.03 | 0.04 | 1.41 | 1.51 | 1.36 | 0.02 | 0.01 | -0.09 | 1.023 | 0.698 | 111.76 | 10.8 |
| 15.9 | 0.71 | 0.54 | 0.36 | 0.06 | -0.01 | -0.01 | 1.34 | 1.42 | 1.30 | 0.00 | 0.04 | -0.02 | 0.999 | 0.678 | 109.24 | 10.5 |
| 16.0 | 0.66 | 0.47 | 0.36 | 0.01 | -0.05 | -0.04 | 1.36 | 1.34 | 1.12 | 0.07 | 0.00 | -0.01 | 0.965 | 0.660 | 107.00 | 10.3 |
| 16.1 | 0.66 | 0.52 | 0.51 | -0.02 | 0.00 | -0.07 | 1.28 | 1.34 | 1.10 | 0.00 | -0.03 | -0.10 | 0.981 | 0.632 | 103.05 | 9.3 |
| 16.2 | 0.63 | 0.58 | 0.57 | 0.01 | 0.01 | 0.01 | 1.19 | 1.19 | 1.03 | 0.01 | 0.01 | -0.12 | 0.968 | 0.588 | 96.50 | 8.2 |
| 16.3 | 0.77 | 0.58 | 0.62 | 0.01 | -0.01 | 0.06 | 1.19 | 1.27 | 1.16 | 0.03 | 0.03 | -0.11 | 1.009 | 0.599 | 99.00 | 8.2 |
| 16.4 | 0.71 | 0.54 | 0.64 | 0.01 | -0.02 | 0.04 | 1.23 | 1.20 | 1.13 | 0.01 | -0.01 | -0.03 | 0.993 | 0.597 | 99.28 | 8.3 |
| 16.5 | 0.72 | 0.59 | 0.64 | -0.01 | 0.00 | 0.04 | 1.22 | 1.17 | 1.12 | 0.03 | 0.01 | -0.07 | 0.998 | 0.588 | 98.25 | 8.0 |
| 16.6 | 0.66 | 0.59 | 0.61 | 0.02 | -0.03 | 0.06 | 1.23 | 1.16 | 1.18 | 0.01 | 0.00 | -0.01 | 0.991 | 0.601 | 101.17 | 8.4 |
| 16.7 | 0.67 | 0.67 | 0.59 | 0.02 | -0.04 | 0.05 | 1.21 | 1.25 | 1.12 | 0.02 | 0.01 | -0.01 | 1.000 | 0.598 | 101.21 | 8.2 |
| 16.8 | 0.59 | 0.51 | 0.53 | -0.03 | -0.01 | 0.03 | 1.18 | 1.22 | 1.11 | 0.01 | -0.03 | 0.04 | 0.957 | 0.611 | 104.10 | 9.0 |
| 16.9 | 0.56 | 0.44 | 0.45 | -0.02 | 0.02 | -0.01 | 1.12 | 1.11 | 1.05 | 0.01 | 0.01 | 0.00 | 0.917 | 0.597 | 102.19 | 9.0 |
| 17.0 | 0.59 | 0.51 | 0.49 | -0.05 | -0.01 | 0.03 | 1.06 | 1.03 | 0.95 | 0.00 | 0.01 | -0.04 | 0.914 | 0.555 | 95.69 | 8.0 |
| 17.1 | 0.57 | 0.49 | 0.50 | 0.02 | -0.02 | 0.03 | 1.02 | 1.05 | 0.89 | -0.04 | 0.00 | 0.00 | 0.904 | 0.545 | 94.52 | 7.8 |
| 17.2 | 0.56 | 0.42 | 0.52 | -0.01 | 0.00 | -0.01 | 0.99 | 1.01 | 0.84 | 0.01 | 0.01 | 0.02 | 0.887 | 0.535 | 93.21 | 7.8 |
| 17.3 | 0.53 | 0.42 | 0.55 | 0.01 | -0.02 | -0.04 | 1.00 | 0.90 | 0.80 | 0.00 | 0.00 | 0.00 | 0.873 | 0.514 | 90.11 | 7.5 |
| 17.4 | 0.49 | 0.44 | 0.57 | 0.01 | -0.01 | -0.03 | 0.87 | 0.86 | 0.72 | 0.02 | -0.01 | -0.05 | 0.853 | 0.478 | 84.34 | 6.8 |
| 17.5 | 0.56 | 0.46 | 0.69 | 0.00 | 0.00 | 0.00 | 0.81 | 0.78 | 0.71 | 0.01 | -0.01 | -0.05 | 0.874 | 0.439 | 77.80 | 5.7 |
| 17.6 | 0.56 | 0.49 | 0.71 | -0.01 | 0.01 | 0.02 | 0.75 | 0.69 | 0.72 | 0.01 | -0.02 | -0.04 | 0.871 | 0.413 | 73.72 | 5.2 |
| 17.7 | 0.63 | 0.56 | 0.72 | -0.01 | 0.00 | 0.02 | 0.68 | 0.63 | 0.73 | 0.01 | 0.00 | -0.02 | 0.887 | 0.383 | 68.75 | 4.4 |
| 17.8 | 0.68 | 0.66 | 0.71 | -0.02 | 0.00 | -0.01 | 0.67 | 0.62 | 0.74 | -0.02 | 0.00 | -0.03 | 0.908 | 0.372 | 67.19 | 3.9 |
| 17.9 | 0.71 | 0.70 | 0.74 | 0.01 | 0.00 | 0.01 | 0.67 | 0.64 | 0.66 | -0.01 | 0.00 | -0.03 | 0.918 | 0.358 | 64.91 | 3.5 |
| 18.0 | 0.76 | 0.72 | 0.77 | 0.00 | -0.02 | 0.01 | 0.70 | 0.65 | 0.69 | 0.00 | -0.01 | -0.04 | 0.938 | 0.363 | 66.22 | 3.5 |
| 18.1 | 0.73 | 0.72 | 0.78 | 0.01 | 0.00 | 0.02 | 0.64 | 0.64 | 0.64 | 0.00 | -0.02 | -0.03 | 0.928 | 0.345 | 63.33 | 3.3 |
| 18.2 | 0.77 | 0.75 | 0.81 | 0.01 | 0.01 | 0.03 | 0.62 | 0.63 | 0.62 | 0.00 | -0.02 | -0.03 | 0.940 | 0.333 | 61.40 | 3.0 |
| 18.3 | 0.80 | 0.74 | 0.86 | 0.00 | 0.00 | 0.02 | 0.58 | 0.61 | 0.62 | 0.02 | 0.00 | -0.01 | 0.949 | 0.319 | 59.18 | 2.7 |
| 18.4 | 0.85 | 0.78 | 0.84 | 0.00 | 0.00 | 0.01 | 0.55 | 0.56 | 0.62 | 0.02 | 0.00 | -0.02 | 0.955 | 0.302 | 56.36 | 2.4 |
| 18.5 | 0.91 | 0.84 | 0.88 | -0.02 | 0.00 | 0.02 | 0.59 | 0.57 | 0.62 | 0.01 | 0.00 | -0.05 | 0.983 | 0.301 | 56.46 | 2.3 |
| 18.6 | 0.93 | 0.86 | 0.92 | -0.01 | 0.00 | 0.05 | 0.58 | 0.59 | 0.58 | -0.01 | -0.02 | -0.02 | 0.995 | 0.294 | 55.37 | 2.1 |
| 18.7 | 0.95 | 0.86 | 0.97 | -0.01 | 0.02 | 0.05 | 0.62 | 0.60 | 0.62 | -0.01 | -0.01 | -0.02 | 1.009 | 0.304 | 57.61 | 2.3 |
| 18.8 | 0.96 | 0.90 | 0.97 | 0.00 | 0.01 | 0.03 | 0.59 | 0.57 | 0.62 | 0.00 | 0.00 | 0.00 | 1.015 | 0.292 | 55.70 | 2.1 |
| 18.9 | 0.98 | 0.93 | 1.01 | 0.00 | 0.00 | 0.04 | 0.60 | 0.58 | 0.64 | 0.00 | -0.01 | -0.01 | 1.030 | 0.294 | 56.25 | 2.1 |
| 19.0 | 1.02 | 0.96 | 0.99 | 0.00 | 0.01 | 0.05 | 0.64 | 0.57 | 0.64 | 0.00 | -0.01 | 0.00 | 1.037 | 0.298 | 57.44 | 2.1 |
| 19.1 | 1.01 | 0.98 | 1.01 | 0.01 | 0.01 | 0.05 | 0.64 | 0.58 | 0.65 | -0.01 | -0.01 | 0.00 | 1.044 | 0.298 | 57.71 | 2.1 |
| 19.2 | 1.04 | 1.00 | 1.02 | 0.00 | 0.02 | 0.07 | 0.67 | 0.62 | 0.67 | 0.00 | -0.01 | 0.01 | 1.058 | 0.309 | 60.19 | 2.3 |
| 19.3 | 0.99 | 0.99 | 1.00 | 0.00 | 0.02 | 0.03 | 0.66 | 0.60 | 0.69 | 0.01 | 0.01 | 0.03 | 1.045 | 0.311 | 60.81 | 2.3 |
| 19.5 | 1.05 | 1.05 | 1.06 | 0.01 | 0.01 | 0.03 | 0.58 | 0.60 | 0.65 | 0.00 | 0.01 | 0.01 | 1.065 | 0.287 | 56.67 | 2.0 |
| 20.0 | 1.13 | 1.07 | 1.02 | 0.02 | 0.00 | 0.00 | 0.70 | 0.70 | 0.69 | 0.01 | 0.00 | 0.01 | 1.084 | 0.323 | 65.40 | 2.5 |
| 20.5 | 1.15 | 1.14 | 1.14 | -0.01 | 0.00 | -0.02 | 0.72 | 0.64 | 0.66 | -0.01 | 0.01 | 0.02 | 1.110 | 0.302 | 62.65 | 2.3 |
| 21.0 | 1.17 | 1.09 | 1.17 | 0.00 | 0.00 | 0.01 | 0.78 | 0.72 | 0.74 | -0.01 | 0.02 | 0.00 | 1.121 | 0.333 | 70.94 | 2.7 |
| 21.5 | 1.14 | 1.11 | 1.14 | -0.01 | 0.02 | 0.01 | 0.82 | 0.76 | 0.84 | -0.01 | -0.01 | 0.02 | 1.122 | 0.359 | 78.13 | 3.1 |
| 22.0 | 1.13 | 1.11 | 1.11 | 0.02 | 0.03 | -0.02 | 0.82 | 0.82 | 0.85 | 0.00 | 0.01 | 0.01 | 1.119 | 0.371 | 82.80 | 3.3 |
| 22.5 | 1.16 | 1.07 | 1.05 | 0.01 | 0.03 | 0.01 | 0.78 | 0.77 | 0.83 | 0.02 | 0.00 | 0.00 | 1.105 | 0.358 | 81.68 | 3.1 |
| 23.0 | 1.18 | 1.13 | 1.05 | 0.01 | 0.02 | 0.00 | 0.72 | 0.71 | 0.73 | -0.01 | 0.00 | 0.02 | 1.107 | 0.325 | 75.84 | 2.6 |
| 23.5 | 1.70 | 1.22 | 1.19 | 0.33 | 0.09 | 0.05 | 1.24 | 1.00 | 0.88 | 0.14 | 0.16 | 0.08 | 1.243 | 0.418 | 99.63 | 4.7 |
| 24.0 | 1.48 | 1.30 | 1.18 | 0.05 | 0.11 | -0.04 | 0.79 | 0.69 | 0.71 | 0.02 | 0.01 | -0.03 | 1.190 | 0.307 | 74.72 | 2.7 |
| 24.5 | 0.26 | 0.88 | 1.21 | -0.41 | -0.21 | -0.04 | 0.80 | 0.88 | 0.71 | -0.06 | 0.00 | -0.07 | 0.973 | 0.408 | 101.32 | 7.8 |
| 25.0 | 0.80 | 1.22 | 1.54 | -0.25 | -0.25 | 0.06 | 0.78 | 0.88 | 0.96 | -0.02 | -0.06 | -0.03 | 1.154 | 0.379 | 96.04 | 4.3 |

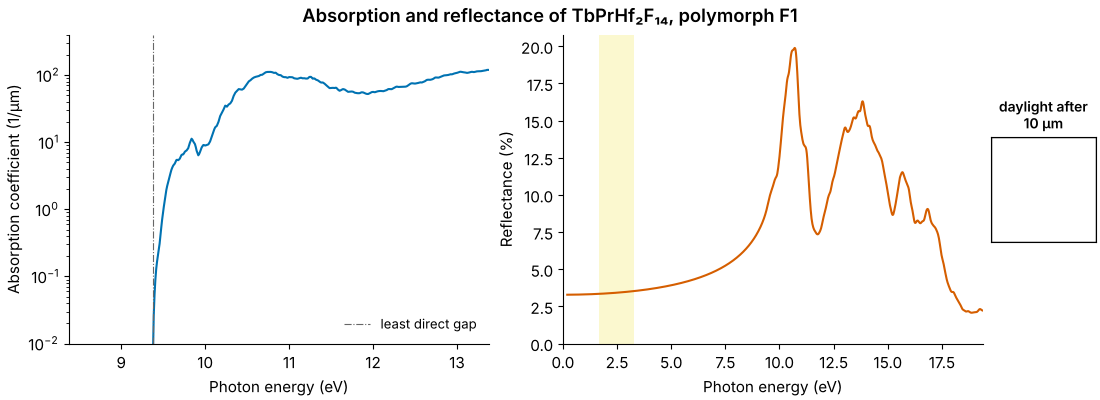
Ordering F1-2 (P-1). The absorption coefficient of the mean permittivity (left), and the reflectance face on as a mean over polarisations, smoothed by 0.05 eV (middle), moved up by 1.50 eV to HSE06's gap. Yellow marks the visible range. The square is the colour of daylight after 10 µm of the crystal, with no loss to reflection.

Daylight that has passed 10 µm of the crystal has the CIELAB coordinates L* 100, a* 0, b* 0, which is colourless. With no shift it has L* 100, a* 0, b* 0, which is colourless. Daylight and the eye are the CIE's standards, D65 and the observer of 1931.

These are the most prominent peaks of the mean ε₂ between bands below 19 eV, after smoothing by 0.1 eV. The shares are those of the transitions within 0.25 eV of each, by the shells on which they start and end.

| Energy (eV) | ε₂ | Largest shares |
| --- | --- | --- |
| 10.68 | 3.73 | F p → Hf d 69% and F p → F p 12% |
| 13.40 | 2.69 | F p → Tb d 31%, F p → Pr d 29% and F p → F p 10% |

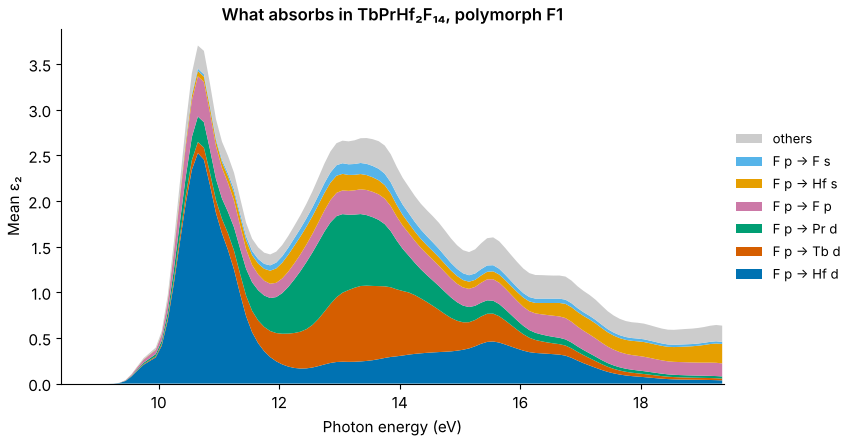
Ordering F1-2 (P-1). The mean ε₂, moved up by 1.50 eV to HSE06's gap, smoothed by 0.1 eV and split by the shells on which its transitions start and end. The shares are those at the coarser mesh's points, by the states' weights in the atoms' spheres.

#### Energy loss and films

A fast electron loses energy in proportion to −Im(1/ε), which peaks at a plasmon, where ε₁ passes through zero. A peak at which ε₁ stays far from zero comes from transitions between bands, and the main plasmon can lie above the range shown. Local fields, which are left out, move such peaks, and transitions above 30 eV count here only by their static part.

A free-standing film of thickness d passes the share |(1 − r²) e^(iδ) / (1 − r² e^(2iδ))|² of the light, with r = (√ε − 1)/(√ε + 1) and δ = 2π √ε d/λ. The table gives it in %, for the mean permittivity.

| Wavelength (nm) | 50 nm | 200 nm | 1000 nm |
| --- | --- | --- | --- |
| 193 | 93.5 | 94.2 | 99.4 |
| 248 | 86.7 | 86.5 | 99.6 |
| 355 | 87.5 | 89.2 | 92.6 |
| 405 | 89.0 | 87.3 | 94.6 |
| 486 | 91.2 | 95.3 | 100.0 |
| 589 | 93.4 | 100.0 | 99.2 |
| 656 | 94.4 | 98.2 | 88.1 |
| 1064 | 97.6 | 87.8 | 92.1 |
| 1550 | 98.8 | 89.3 | 97.6 |
| 2500 | 99.5 | 94.2 | 97.0 |

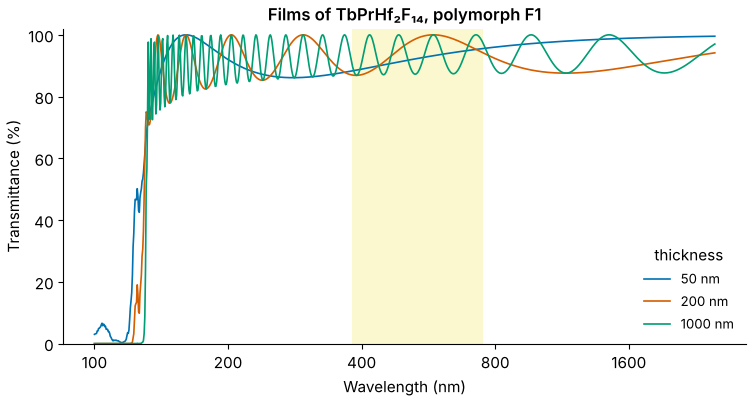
Ordering F1-2 (P-1). The transmittance of free-standing films of fine grains, with their interference fringes, moved up by 1.50 eV to HSE06's gap. Yellow marks the visible range.

#### Refractive index

Under the gap the principal indices are the roots of the tensor's eigenvalues, and the birefringence is the greatest less the least. The lattice's part, which lowers the index in the infrared, is left out.

| Wavelength (nm) | Least | Middle | Greatest | Mean | Birefringence |
| --- | --- | --- | --- | --- | --- |
| 193 | 1.533 | 1.535 | 1.548 | 1.539 | 0.015 |
| 248 | 1.489 | 1.491 | 1.502 | 1.494 | 0.013 |
| 355 | 1.461 | 1.463 | 1.472 | 1.466 | 0.011 |
| 405 | 1.456 | 1.458 | 1.467 | 1.460 | 0.011 |
| 486 | 1.450 | 1.453 | 1.461 | 1.455 | 0.011 |
| 589 | 1.447 | 1.449 | 1.457 | 1.451 | 0.010 |
| 656 | 1.445 | 1.447 | 1.455 | 1.449 | 0.010 |
| 1064 | 1.441 | 1.443 | 1.451 | 1.445 | 0.010 |
| 1550 | 1.440 | 1.442 | 1.450 | 1.444 | 0.010 |
| 2500 | 1.439 | 1.441 | 1.449 | 1.443 | 0.010 |
| 5000 | 1.439 | 1.441 | 1.449 | 1.443 | 0.010 |

The Abbe number is (n₅₈₉ − 1)/(n₄₈₆ − n₆₅₆) = 0.4508/0.00542 = 83. Infrared phonons and excitons, which are missing, would both lower it.

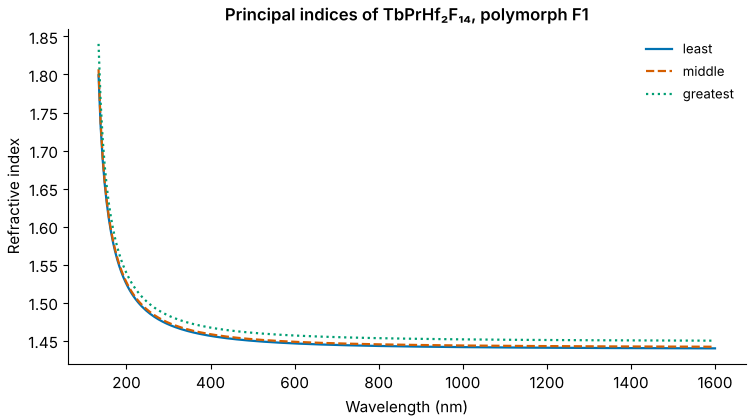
Ordering F1-2 (P-1). The three principal refractive indices where the crystal doesn't absorb by direct transitions, moved up by 1.50 eV to HSE06's gap. The lattice's part is left out.

Up to 7.03 eV the mean permittivity fits Sellmeier's form n² = 1.3606 + 0.7215 λ²/(λ² − 0.01057), with λ in µm, and misses by 1.9e-04 as a root mean square. From it come the group index, n − λ dn/dλ, and the dispersion of the group velocity, λ³/(2πc²) d²n/dλ². The lattice's part, which turns the dispersion negative in the infrared, is left out.

| Wavelength (nm) | Index | Group index | Dispersion (fs²/mm) |
| --- | --- | --- | --- |
| 193 | 1.539 | 1.798 | 392 |
| 248 | 1.494 | 1.615 | 199 |
| 355 | 1.466 | 1.515 | 103 |
| 405 | 1.460 | 1.496 | 85 |
| 486 | 1.455 | 1.479 | 66 |
| 589 | 1.451 | 1.467 | 52 |
| 656 | 1.449 | 1.462 | 46 |
| 1064 | 1.445 | 1.450 | 27 |
| 1550 | 1.444 | 1.446 | 18 |
| 2500 | 1.443 | 1.444 | 11 |

#### Excitons

The gap is indirect, so this is the exciton between the two band edges, and not the one that light makes directly. The band structure's run gave the edges' curvatures along x, y and z, as inverse masses in units of the free electron's: 0.304, 0.010, 0.052 for holes and 0.430, -0.010, 0.283 for electrons. Their means are 0.122 and 0.234, so the reduced mass is μ = 1/(0.122 + 0.234) = 2.806. With the electronic permittivity ε = 2.08, the hydrogen model binds an exciton by 13.606 eV × μ/ε² = 8810 meV, at a radius of 0.529 Å × ε/μ = 0.4 Å. That radius is under 8 Å, the least at which the model is trusted here, so the number only says that the exciton is tightly bound.

#### Error bars

Each value was found again from the coarser mesh's spectrum, and with the gap raised by its own error bar. Its error bar is the root of the sum of the two changes' squares. That covers the sampling of the Brillouin zone alone. The last column has each value with r²SCAN+rVV10's own gap, and so shows how much it hangs on the functional. Neither covers excitons, local fields or the lattice's motion.

|  | Finer mesh | Coarser mesh | Gap raised by its error bar | ± | With no shift |
| --- | --- | --- | --- | --- | --- |
| Mean electronic permittivity after the shift | 2.082 | 2.083 | 2.082 | 0.001 | 2.197 |
| Least principal permittivity | 2.070 | 2.070 | 2.070 | 0.000 | 2.184 |
| Greatest principal permittivity | 2.099 | 2.101 | 2.099 | 0.002 | 2.218 |
| Mean index at 589 nm | 1.4508 | 1.4511 | 1.4508 | 0.0003 | 1.4937 |
| Birefringence at 589 nm without local fields | 0.0104 | 0.0110 | 0.0104 | 0.0006 | 0.0119 |
| Abbe number | 83.1 | 83.0 | 83.2 | 0.1 | 62.7 |
| Energy at which absorption first reaches 1 per µm (eV) | 9.503 | 9.504 | 9.506 | 0.003 | 8.012 |
| Absorption 0.5 eV above the least direct gap (1/µm) | 9.43 | 8.35 | 9.45 | 1.08 | 7.97 |
| Absorption 1 eV above the least direct gap (1/µm) | 57.86 | 61.68 | 57.87 | 3.82 | 49.33 |
| Reflectance at 589 nm (%) | 3.38 | 3.39 | 3.38 | 0.00 | 3.92 |

The error bar of HSE06's gaps is the 0.0029 eV between its two meshes, and covers the mesh alone.

### Ordering F1-1 (P21)

#### Set-up

The cell has 36 atoms, and these vectors in Å, which fix the axes x, y and z and all fractional coordinates: a₁ = (0.0000, -5.6166, 0.0000); a₂ = (-9.0960, 0.0000, -0.0003); a₃ = (3.3111, 0.0000, -10.8534). The 4f electrons of Pr and Tb are kept in the core, so their levels, moments and transitions are left out. The ground state is that of r²SCAN+rVV10 in VASP, at 600 eV on a 3×2×2 mesh, with 284 valence electrons.

```
       N       E                     dE             d eps       ncg     rms          rms(c)
DAV:   1    -0.543030511858E+03   -0.54303E+03   -0.12114E+01  3712   0.143E+01    0.865E+01
DAV:   2    -0.542639321732E+03    0.39119E+00   -0.17196E+00  4160   0.746E+00    0.529E+01
DAV:   3    -0.542640107031E+03   -0.78530E-03   -0.39867E-01  4320   0.270E+00    0.360E+00
DAV:   4    -0.542624889385E+03    0.15218E-01   -0.10539E-01  4272   0.190E+00    0.253E+00
DAV:   5    -0.542624187387E+03    0.70200E-03   -0.99776E-03  4352   0.569E-01    0.190E+00
DAV:   6    -0.542624119768E+03    0.67619E-04   -0.80638E-04  4400   0.174E-01    0.199E-01
DAV:   7    -0.542624096455E+03    0.23313E-04   -0.80660E-05  3784   0.644E-02    0.848E-02
DAV:   8    -0.542624094292E+03    0.21631E-05   -0.14969E-05  2456   0.254E-02
   1 F= -.54262409E+03 E0= -.54262409E+03  d E =-.115609E-51
```

Its density was then held while many empty bands were found on other meshes. ε₂ is the sum of the squared dipoles of all the vertical transitions at each energy, integrated by tetrahedra, and ε₁ follows from it by the Kramers–Kronig relation. This treats electrons and holes as independent, so it has no excitons, no local fields and no transitions that need a phonon. These are the optical run's main settings.

```
ENCUT = 600
NBANDS = 306
ISMEAR = -5
SIGMA = 0.03
METAGGA = R2SCAN
LUSE_VDW = True
BPARAM = 11.95
CPARAM = 0.0093
ICHARG = 11
LOPTICS = True
OMEGAMAX = 120
NEDOS = 12001
CSHIFT = 1e-06
```

#### Convergence

On the 4×3×2 mesh VASP's real part begins with the static tensor:

```
  frequency dependent      REAL DIELECTRIC FUNCTION (independent particle, no local field effects) density-density
     E(ev)        X           Y           Z          XY          YZ          ZX
    0.000000    2.208225    2.178030    2.188402    0.000000    0.000000   -0.007107
```

On the 5×4×3 mesh VASP's real part begins with the static tensor:

```
  frequency dependent      REAL DIELECTRIC FUNCTION (independent particle, no local field effects) density-density
     E(ev)        X           Y           Z          XY          YZ          ZX
    0.000000    2.221632    2.190636    2.201127    0.000000    0.000000   -0.007816
```

| Mesh | Distinct points | Bands | Complete to (eV) | Least direct gap (eV) | ε₁(0) along x | Along y | Along z | Mean |
| --- | --- | --- | --- | --- | --- | --- | --- | --- |
| 4×3×2 | 12 | 312 | 28.95 | 7.849 | 2.208 | 2.178 | 2.188 | 2.192 |
| 5×4×3 | 21 | 320 | 29.84 | 7.848 | 2.222 | 2.191 | 2.201 | 2.204 |

A run is complete up to its top band's lowest level, measured from the valence top. VASP rounds the number of bands up to suit its processors, so two meshes can have unlike numbers. The finer mesh is the one used from here on. As a check, the static limit was also summed directly from the dipoles at the mesh's points, as ε = 1 + (8π e²/V) Σ w r²/ΔE, where r² is the squared dipole as a mean over x, y and z, with e² = 14.400 eV Å, V = 554.49 Å³ and w each point's weight with its spins. That gives 2.197, against 2.204 from VASP. Up to 26 eV, where both runs are complete, this sum is 2.049 on the coarser mesh and 2.049 on the finer. The table shows how this sum and the oscillator strengths build up with the transitions' energy.

| Up to (eV) | ε₁(0) so far | Electrons' worth of strength |
| --- | --- | --- |
| 8 | 1.000 | 0.00 |
| 9 | 1.067 | 2.06 |
| 10 | 1.261 | 9.00 |
| 11 | 1.357 | 13.29 |
| 12 | 1.495 | 20.62 |
| 13 | 1.616 | 28.18 |
| 14 | 1.691 | 33.65 |
| 15 | 1.749 | 38.54 |
| 16 | 1.791 | 42.60 |
| 18 | 1.839 | 48.14 |
| 20 | 1.886 | 55.04 |
| 22 | 1.935 | 63.59 |
| 24 | 1.993 | 76.01 |
| 26 | 2.049 | 89.98 |
| 28 | 2.085 | 100.64 |
| 30 | 2.127 | 114.60 |
| all | 2.197 | 152.49 |

A complete set of bands would give about the cell's 284 electrons, so 132 are missing, all in transitions above 29.84 eV. One electron's strength at the energy ΔE adds (4π e² ħ²/mV)/ΔE² = 2.49 eV²/ΔE² to the static permittivity. So the permittivity here is too low, by at most 132 × 2.49/29.84² = 0.37, and by less as far as those transitions lie higher.

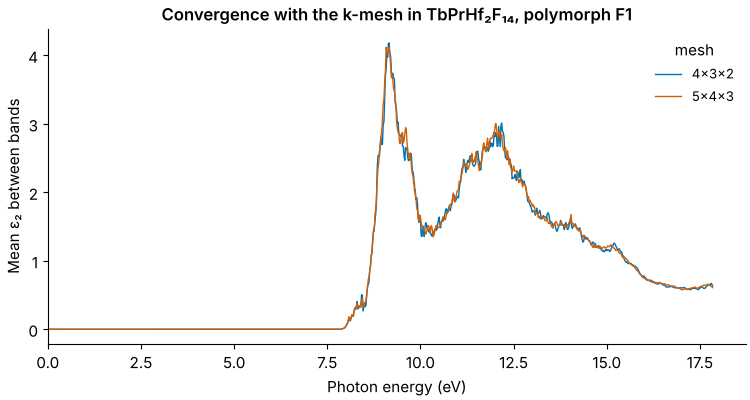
Ordering F1-1 (P21). The mean ε₂ of transitions between bands on each k-mesh, as calculated, with no shift and no further smoothing.

#### The gap

The band edges were sought on the finer mesh and in a further run at the held density, at Γ and at the band edges' own points. These are VASP's levels in eV round the gap, where the edges and the least direct gap lie.

```
 k-point     2 :       0.0000    0.0000    0.0000
  band No.  band energies     occupation
    141      -2.1416      2.00000
    142      -2.0714      2.00000
    143       5.8191      0.00000
    144       5.8410      0.00000
 k-point     1 :       0.0000    0.2500    0.3333
  band No.  band energies     occupation
    141      -2.1456      2.00000
    142      -2.0760      2.00000
    143       5.7716      0.00000
    144       5.8383      0.00000
```

So r²SCAN+rVV10 has the valence top at Γ and the conduction bottom at (0, 0.25, 0.333), and its gap is 5.7716 − (-2.0714) = 7.843 eV. The least direct gap is 7.848 eV, at (0, 0.25, 0.333).

A semilocal functional tends to make gaps too narrow, so the levels were calculated again in the hybrid HSE06. A gap needs fewer k-points than a spectrum does. It was run at 500 eV on a 3×2×2 mesh, with the band edges' own points added at no weight where the mesh lacks them. r²SCAN was run first with the same settings and no rVV10, to give the starting orbitals and a gap to compare with.

```
 k-point     1 :       0.0000    0.0000    0.0000
  band No.  band energies     occupation
    141      -2.1314      2.00000
    142      -2.0595      2.00000
    143       5.8491      0.00000
    144       5.8613      0.00000
 k-point     5 :       0.0000    0.0000    0.5000
  band No.  band energies     occupation
    141      -2.1345      2.00000
    142      -2.0654      2.00000
    143       5.7919      0.00000
    144       5.8206      0.00000
```

Its gap is 5.7919 − (-2.0595) = 7.851 eV, and its least direct gap among these few points 7.857 eV. The hybrid then took these settings and cycles.

```
ENCUT = 500
NBANDS = 172
GGA = PE
LHFCALC = True
HFSCREEN = 0.20787
PRECFOCK = Fast
```

```
       N       E                     dE             d eps       ncg     rms          rms(c)
DAV:   1    -0.317289595341E+03   -0.31729E+03   -0.69485E+00  3156   0.103E+01    0.188E+02
DAV:   2    -0.317353591999E+03   -0.63997E-01   -0.45884E-01  4132   0.261E+00    0.188E+02
DAV:   3    -0.317338478627E+03    0.15113E-01   -0.31572E-02  4296   0.656E-01    0.152E+02
DAV:   4    -0.317331279078E+03    0.71995E-02   -0.86691E-03  3096   0.340E-01    0.118E+02
DAV:   5    -0.317328587406E+03    0.26917E-02   -0.46897E-03  2880   0.244E-01    0.913E+01
DAV:   6    -0.317327667999E+03    0.91941E-03   -0.22987E-03  2580   0.189E-01    0.702E+01
DAV:   7    -0.317327374755E+03    0.29324E-03   -0.10648E-03  1904   0.155E-01    0.540E+01
DAV:   8    -0.317327326377E+03    0.48378E-04   -0.85005E-04  1872   0.138E-01    0.419E+01
DAV:   9    -0.317327352645E+03   -0.26268E-04   -0.51109E-04  1688   0.138E-01    0.320E+01
DAV:  10    -0.317327414148E+03   -0.61503E-04   -0.51058E-04  1748   0.103E-01    0.248E+01
DAV:  11    -0.317327462140E+03   -0.47993E-04   -0.24062E-04  1508   0.988E-02    0.190E+01
DAV:  12    -0.317327498982E+03   -0.36842E-04   -0.18398E-04  1504   0.708E-02    0.147E+01
DAV:  13    -0.317327527022E+03   -0.28040E-04   -0.11969E-04  1492   0.708E-02    0.114E+01
DAV:  14    -0.317327546817E+03   -0.19794E-04   -0.88827E-05  1488   0.484E-02    0.889E+00
DAV:  15    -0.317327561004E+03   -0.14187E-04   -0.57531E-05  1472   0.480E-02    0.691E+00
DAV:  16    -0.317327570502E+03   -0.94975E-05   -0.42093E-05  1488   0.331E-02
   1 F= -.31732757E+03 E0= -.31732757E+03  d E =-.414813E-63
```

These are its levels at every point that was run.

```
 k-point     1 :       0.0000    0.0000    0.0000
  band No.  band energies     occupation
    141      -3.2125      2.00000
    142      -3.1446      2.00000
    143       6.2618      0.00000
    144       6.2672      0.00000
 k-point     2 :       0.3333    0.0000    0.0000
  band No.  band energies     occupation
    141      -3.2553      2.00000
    142      -3.2252      2.00000
    143       6.3365      0.00000
    144       6.3443      0.00000
 k-point     3 :       0.0000    0.5000    0.0000
  band No.  band energies     occupation
    141      -3.2152      2.00000
    142      -3.1463      2.00000
    143       6.2759      0.00000
    144       6.2773      0.00000
 k-point     4 :       0.3333    0.5000    0.0000
  band No.  band energies     occupation
    141      -3.2535      2.00000
    142      -3.2267      2.00000
    143       6.3643      0.00000
    144       6.3845      0.00000
 k-point     5 :       0.0000    0.0000    0.5000
  band No.  band energies     occupation
    141      -3.2155      2.00000
    142      -3.1504      2.00000
    143       6.1997      0.00000
    144       6.2589      0.00000
 k-point     6 :       0.3333    0.0000    0.5000
  band No.  band energies     occupation
    141      -3.2494      2.00000
    142      -3.2231      2.00000
    143       6.3684      0.00000
    144       6.4073      0.00000
 k-point     7 :       0.0000    0.5000    0.5000
  band No.  band energies     occupation
    141      -3.2219      2.00000
    142      -3.1487      2.00000
    143       6.2231      0.00000
    144       6.2520      0.00000
 k-point     8 :       0.3333    0.5000    0.5000
  band No.  band energies     occupation
    141      -3.2479      2.00000
    142      -3.2239      2.00000
    143       6.3279      0.00000
    144       6.3314      0.00000
```

The valence top lies at Γ and the conduction bottom at (0, 0, 0.5), so the gap is 6.1997 − (-3.1446) = 9.344 eV. Among these points the least direct gap is 9.350 eV, at (0, 0, 0.5). At the same settings the hybrid thus changes the gap by +1.493 eV. Those settings, with no rVV10, a lower cutoff and fewer points, take the gap from r²SCAN+rVV10's 7.843 to 7.851 eV, which no error bar here covers. Against the gap of the spectrum's own bands, HSE06's lies 9.3443 − 7.8430 = 1.5013 eV higher. Moving all their empty levels up by that puts their least direct gap at 7.848 + 1.501 = 9.35 eV.

For an error bar both were run again on a 2×1×1 mesh. First r²SCAN, then HSE06:

```
 k-point     1 :       0.0000    0.0000    0.0000
  band No.  band energies     occupation
    141      -2.1301      2.00000
    142      -2.0578      2.00000
    143       5.8493      0.00000
    144       5.8615      0.00000
 k-point     3 :       0.0000    0.0000    0.5000
  band No.  band energies     occupation
    141      -2.1333      2.00000
    142      -2.0636      2.00000
    143       5.7920      0.00000
    144       5.8207      0.00000
```

```
 k-point     1 :       0.0000    0.0000    0.0000
  band No.  band energies     occupation
    141      -3.2140      2.00000
    142      -3.1458      2.00000
    143       6.2641      0.00000
    144       6.2690      0.00000
 k-point     3 :       0.0000    0.0000    0.5000
  band No.  band energies     occupation
    141      -3.2226      2.00000
    142      -3.1573      2.00000
    143       6.2011      0.00000
    144       6.2603      0.00000
```

Here the gaps are 5.7920 − (-2.0578) = 7.850 eV and 6.2011 − (-3.1458) = 9.347 eV, so the hybrid's change is +1.497 eV. HSE06's gaps on the two meshes differ by |9.3443 − 9.3469| = 0.0026 eV.

Heavy atoms' orbitals make up part of the band edges, so r²SCAN was also run with spinors and spin–orbit coupling, self-consistently on a 2×2×1 mesh with the band edges' own points added. These are the edges without the coupling, and then with it, where each level holds one electron.

```
 k-point     1 :       0.0000    0.0000    0.0000
  band No.  band energies     occupation
    141      -2.1311      2.00000
    142      -2.0595      2.00000
    143       5.8493      0.00000
    144       5.8614      0.00000
 k-point     5 :       0.0000    0.0000    0.5000
  band No.  band energies     occupation
    141      -2.1341      2.00000
    142      -2.0654      2.00000
    143       5.7920      0.00000
    144       5.8206      0.00000
```

```
 k-point     1 :       0.0000    0.0000    0.0000
  band No.  band energies     occupation
    281      -2.1298      1.00000
    282      -2.1298      1.00000
    283      -2.0593      1.00000
    284      -2.0593      1.00000
    285       5.7320      0.00000
    286       5.7320      0.00000
    287       5.7723      0.00000
    288       5.7723      0.00000
 k-point     5 :       0.0000    0.0000    0.5000
  band No.  band energies     occupation
    281      -2.1331      1.00000
    282      -2.1331      1.00000
    283      -2.0653      1.00000
    284      -2.0653      1.00000
    285       5.6995      0.00000
    286       5.6995      0.00000
    287       5.7164      0.00000
    288       5.7164      0.00000
```

The gap goes from 5.7920 − (-2.0595) = 7.851 eV to 5.6995 − (-2.0593) = 7.759 eV, a change of -0.093 eV. Added to HSE06's gap, that gives 9.25 eV. The spectrum below leaves the coupling out.

#### Which transitions are allowed

A transition's oscillator strength along an axis is f = ΔE |r|² / (ħ²/2m), with r the dipole between its two states, read from VASP's file WAVEDER. It is added up over degenerate levels, for one spin. ħ²/2m is 3.810 eV Å². Here and below, physical constants are CODATA's. V1 is the highest filled band and C1 the lowest empty one. Here a transition counts as allowed if f reaches 0.05 along some axis, as forbidden if it stays under 0.001, and as weak in between. These are the lowest at the points of the further run, among those from at most the 11 highest filled bands to at most the 7 lowest empty ones, with r²SCAN+rVV10's own energies.

At (0, 0.25, 0.333):

| ΔE (eV) | From | To | r² along x, y, z (Å²) | f along x | f along y | f along z | Kind |
| --- | --- | --- | --- | --- | --- | --- | --- |
| 7.848 | V1 (F p 99%) | C1 (Hf d 69% and Pr d 14%) | 0.0001, 0.0001, 0.0002 | 0.0003 | 0.0002 | 0.0003 | forbidden |
| 7.914 | V1 (F p 99%) | C2 (Hf d 73%) | 0.0003, 0.0002, 0.0010 | 0.0007 | 0.0003 | 0.0021 | weak |
| 7.917 | V2 (F p 99%) | C1 (Hf d 69% and Pr d 14%) | 0.0001, 0.0001, 0.0000 | 0.0003 | 0.0002 | 0.0000 | forbidden |
| 7.955 | V3 (F p 99%) | C1 (Hf d 69% and Pr d 14%) | 0.0004, 0.0005, 0.0013 | 0.0008 | 0.0010 | 0.0026 | weak |
| 7.963 | V1 (F p 99%) | C3 (Hf d 73%) | 0.0001, 0.0007, 0.0016 | 0.0002 | 0.0015 | 0.0033 | weak |
| 7.984 | V2 (F p 99%) | C2 (Hf d 73%) | 0.0000, 0.0024, 0.0004 | 0.0000 | 0.0050 | 0.0008 | weak |
| 8.018 | V1 (F p 99%) | C4 (Hf d 76% and F p 11%) | 0.0000, 0.0001, 0.0015 | 0.0000 | 0.0002 | 0.0031 | weak |
| 8.022 | V3 (F p 99%) | C2 (Hf d 73%) | 0.0000, 0.0000, 0.0000 | 0.0000 | 0.0000 | 0.0001 | forbidden |
| 8.026 | V4 (F p 98%) | C1 (Hf d 69% and Pr d 14%) | 0.0000, 0.0000, 0.0004 | 0.0000 | 0.0000 | 0.0009 | forbidden |
| 8.032 | V2 (F p 99%) | C3 (Hf d 73%) | 0.0002, 0.0010, 0.0025 | 0.0003 | 0.0021 | 0.0052 | weak |
| 8.053 | V5 (F p 99%) | C1 (Hf d 69% and Pr d 14%) | 0.0000, 0.0023, 0.0001 | 0.0001 | 0.0048 | 0.0003 | weak |
| 8.058 | V1 (F p 99%) | C5 (Hf d 79% and F p 11%) | 0.0001, 0.0001, 0.0007 | 0.0003 | 0.0002 | 0.0015 | weak |

At Γ:

| ΔE (eV) | From | To | r² along x, y, z (Å²) | f along x | f along y | f along z | Kind |
| --- | --- | --- | --- | --- | --- | --- | --- |
| 7.890 | V1 (F p 99%) | C1 (Hf d 66% and Pr d 12%) | 0.0000, 0.0001, 0.0000 | 0.0000 | 0.0003 | 0.0000 | forbidden |
| 7.912 | V1 (F p 99%) | C2 (Hf d 67% and Pr d 21%) | 0.0001, 0.0000, 0.0021 | 0.0003 | 0.0000 | 0.0045 | weak |
| 7.961 | V2 (F p 99%) | C1 (Hf d 66% and Pr d 12%) | 0.0000, 0.0001, 0.0000 | 0.0000 | 0.0001 | 0.0000 | forbidden |
| 7.983 | V2 (F p 99%) | C2 (Hf d 67% and Pr d 21%) | 0.0001, 0.0000, 0.0000 | 0.0002 | 0.0000 | 0.0000 | forbidden |
| 7.985 | V1 (F p 99%) | C3 (Hf d 75%, Tb d 12% and F p 11%) | 0.0005, 0.0000, 0.0003 | 0.0010 | 0.0000 | 0.0006 | forbidden |
| 7.995 | V3 (F p 99%) | C1 (Hf d 66% and Pr d 12%) | 0.0005, 0.0000, 0.0070 | 0.0011 | 0.0000 | 0.0148 | weak |
| 8.009 | V1 (F p 99%) | C4 (Hf d 75% and F p 11%) | 0.0000, 0.0022, 0.0000 | 0.0000 | 0.0047 | 0.0000 | weak |
| 8.017 | V3 (F p 99%) | C2 (Hf d 67% and Pr d 21%) | 0.0000, 0.0040, 0.0000 | 0.0000 | 0.0085 | 0.0000 | weak |
| 8.055 | V2 (F p 99%) | C3 (Hf d 75%, Tb d 12% and F p 11%) | 0.0001, 0.0000, 0.0005 | 0.0001 | 0.0000 | 0.0011 | weak |
| 8.057 | V1 (F p 99%) | C5 (Hf d 78% and F p 12%) | 0.0000, 0.0013, 0.0000 | 0.0000 | 0.0028 | 0.0000 | weak |
| 8.062 | V4 (F p 98%) | C1 (Hf d 66% and Pr d 12%) | 0.0000, 0.0005, 0.0000 | 0.0000 | 0.0010 | 0.0000 | forbidden |
| 8.079 | V2 (F p 99%) | C4 (Hf d 75% and F p 11%) | 0.0000, 0.0035, 0.0000 | 0.0000 | 0.0073 | 0.0000 | weak |

At (0, 0, 0.5):

| ΔE (eV) | From | To | r² along x, y, z (Å²) | f along x | f along y | f along z | Kind |
| --- | --- | --- | --- | --- | --- | --- | --- |
| 7.849 | V1 (F p 99%) | C1 (Hf d 68% and Pr d 16%) | 0.0000, 0.0000, 0.0000 | 0.0000 | 0.0001 | 0.0000 | forbidden |
| 7.881 | V1 (F p 99%) | C2 (Hf d 74%) | 0.0006, 0.0000, 0.0002 | 0.0013 | 0.0000 | 0.0005 | weak |
| 7.916 | V2 (F p 99%) | C1 (Hf d 68% and Pr d 16%) | 0.0002, 0.0000, 0.0004 | 0.0004 | 0.0000 | 0.0009 | forbidden |
| 7.948 | V2 (F p 99%) | C2 (Hf d 74%) | 0.0000, 0.0014, 0.0000 | 0.0000 | 0.0029 | 0.0000 | weak |
| 7.968 | V3 (F p 99%) | C1 (Hf d 68% and Pr d 16%) | 0.0001, 0.0000, 0.0009 | 0.0001 | 0.0000 | 0.0020 | weak |
| 7.995 | V1 (F p 99%) | C3 (Hf d 75% and F p 10%) | 0.0000, 0.0006, 0.0000 | 0.0000 | 0.0012 | 0.0000 | weak |
| 8.000 | V3 (F p 99%) | C2 (Hf d 74%) | 0.0000, 0.0004, 0.0000 | 0.0000 | 0.0008 | 0.0000 | forbidden |
| 8.006 | V1 (F p 99%) | C4 (Hf d 75% and F p 10%) | 0.0003, 0.0000, 0.0027 | 0.0007 | 0.0000 | 0.0056 | weak |
| 8.022 | V4 (F p 98%) | C1 (Hf d 68% and Pr d 16%) | 0.0000, 0.0002, 0.0000 | 0.0000 | 0.0003 | 0.0000 | forbidden |
| 8.054 | V4 (F p 98%) | C2 (Hf d 74%) | 0.0001, 0.0000, 0.0011 | 0.0002 | 0.0000 | 0.0024 | weak |
| 8.057 | V5 (F p 99%) | C1 (Hf d 68% and Pr d 16%) | 0.0000, 0.0011, 0.0000 | 0.0000 | 0.0023 | 0.0000 | weak |
| 8.062 | V2 (F p 99%) | C3 (Hf d 75% and F p 10%) | 0.0004, 0.0000, 0.0028 | 0.0008 | 0.0000 | 0.0059 | weak |

The lowest transition, at (0, 0.25, 0.333), goes from F p 99% to Hf d 69% and Pr d 14%. It is forbidden. The lowest allowed one at the points listed lies 0.266 eV higher, at Γ.

#### The spectrum

These are rows of VASP's imaginary part, every 0.1 eV and then every 0.5, on the 5×4×3 mesh, from just under the gap, before any shift.

```
  frequency dependent IMAGINARY DIELECTRIC FUNCTION (independent particle, no local field effects) density-density
     E(ev)      X         Y         Z        XY        YZ        ZX
    7.600000    0.000000    0.000000    0.000000    0.000000    0.000000    0.000000
    7.700000    0.000000    0.000000    0.000000    0.000000    0.000000    0.000000
    7.800000    0.000000    0.000000    0.000000    0.000000    0.000000    0.000000
    7.900000    0.001598    0.001800    0.008676    0.000000    0.000000   -0.001315
    8.000000    0.016814    0.047448    0.074158    0.000000    0.000000   -0.011904
    8.100000    0.035458    0.118573    0.215632    0.000000    0.000000   -0.029189
    8.200000    0.095890    0.136677    0.329063    0.000000    0.000000   -0.094525
    8.300000    0.232511    0.337575    0.715231    0.000000    0.000000   -0.306090
    8.400000    0.331258    0.249398    0.300776    0.000000    0.000000   -0.067824
    8.500000    0.429071    0.279589    0.417416    0.000000    0.000000   -0.018597
    8.600000    1.154749    0.471613    0.648313    0.000000    0.000000    0.138396
    8.700000    1.696255    0.876158    0.889025    0.000000    0.000000    0.171784
    8.800000    2.208337    1.809820    1.072519    0.000000    0.000000   -0.011725
    8.900000    3.275078    2.708706    1.773703    0.000000    0.000000   -0.255719
    9.000000    3.962408    3.014778    2.839697    0.000000    0.000000   -0.588196
    9.100000    4.173736    3.616587    4.190705    0.000000    0.000000   -0.465665
    9.200000    4.160985    3.706792    3.655665    0.000000    0.000000   -0.067092
    9.300000    3.864266    3.221443    4.025919    0.000000    0.000000    0.047552
    9.400000    2.857005    2.522914    3.153302    0.000000    0.000000    0.329537
    9.500000    2.726658    2.589323    3.372210    0.000000    0.000000    0.314957
    9.600000    2.477648    3.092516    3.305914    0.000000    0.000000    0.056613
    9.700000    2.250982    2.460911    2.724128    0.000000    0.000000    0.140055
    9.800000    1.761579    2.442690    2.558766    0.000000    0.000000    0.048206
    9.900000    1.452043    1.850739    2.014240    0.000000    0.000000   -0.072146
   10.000000    1.458728    1.804021    1.555766    0.000000    0.000000    0.055968
   10.100000    1.398756    1.484645    1.338473    0.000000    0.000000    0.138982
   10.200000    1.674305    1.668385    1.219630    0.000000    0.000000    0.142853
   10.300000    1.745156    1.498434    1.172130    0.000000    0.000000    0.081103
   10.400000    1.501056    1.615705    1.158527    0.000000    0.000000    0.004836
   10.500000    1.606984    1.801368    1.201809    0.000000    0.000000    0.012782
   10.600000    1.733230    1.790840    1.350343    0.000000    0.000000   -0.038718
   10.700000    1.821159    1.939355    1.438130    0.000000    0.000000   -0.030237
   10.800000    1.986979    1.824303    1.614808    0.000000    0.000000   -0.150680
   10.900000    2.137744    1.893810    1.544834    0.000000    0.000000   -0.071205
   11.000000    2.293518    2.243644    1.574128    0.000000    0.000000   -0.062330
   11.100000    2.403846    2.577291    1.866555    0.000000    0.000000   -0.045151
   11.200000    2.534339    2.710289    2.034550    0.000000    0.000000   -0.154489
   11.300000    2.408380    2.479709    2.278131    0.000000    0.000000   -0.146697
   11.400000    2.612439    2.351298    2.298928    0.000000    0.000000   -0.079312
   11.500000    2.614176    2.349313    2.479710    0.000000    0.000000   -0.150385
   11.600000    2.402899    2.330548    2.369365    0.000000    0.000000   -0.208821
   11.700000    2.844973    2.674829    2.657259    0.000000    0.000000   -0.251898
   11.800000    2.712654    2.828863    2.807729    0.000000    0.000000   -0.045089
   11.900000    3.059393    2.606442    2.701367    0.000000    0.000000   -0.224915
   12.000000    3.116902    2.755011    3.127921    0.000000    0.000000   -0.097538
   12.100000    2.730196    2.741050    3.001131    0.000000    0.000000   -0.125473
   12.200000    2.656809    2.440707    2.990884    0.000000    0.000000   -0.031110
   12.300000    2.404186    2.403938    3.011984    0.000000    0.000000   -0.098531
   12.400000    2.035981    2.353356    3.177465    0.000000    0.000000    0.073700
   12.500000    2.186551    2.087508    2.936421    0.000000    0.000000   -0.009362
   12.600000    2.079614    2.074833    2.649300    0.000000    0.000000   -0.048463
   12.700000    2.133327    1.889512    2.413170    0.000000    0.000000   -0.144987
   12.800000    1.840178    1.916223    2.478021    0.000000    0.000000    0.083878
   12.900000    1.770957    1.882570    2.239766    0.000000    0.000000    0.109555
   13.000000    1.732474    1.687566    1.979909    0.000000    0.000000    0.115319
   13.100000    1.656391    1.506549    1.806887    0.000000    0.000000    0.106896
   13.200000    1.657403    1.470494    1.658217    0.000000    0.000000    0.092750
   13.300000    1.684053    1.568889    1.608526    0.000000    0.000000    0.043363
   13.400000    1.711609    1.518903    1.724733    0.000000    0.000000    0.063132
   13.500000    1.607218    1.473565    1.539913    0.000000    0.000000    0.128617
   13.600000    1.548313    1.511921    1.561782    0.000000    0.000000    0.089330
   13.700000    1.473258    1.443568    1.609130    0.000000    0.000000    0.093633
   13.800000    1.511442    1.401935    1.693095    0.000000    0.000000   -0.017898
   13.900000    1.483538    1.347998    1.661706    0.000000    0.000000   -0.046313
   14.000000    1.589644    1.411436    1.733364    0.000000    0.000000   -0.048623
   14.100000    1.533420    1.426223    1.609907    0.000000    0.000000    0.049807
   14.200000    1.511983    1.316623    1.446801    0.000000    0.000000    0.067352
   14.300000    1.471501    1.441715    1.365518    0.000000    0.000000    0.064771
   14.400000    1.390758    1.401627    1.337778    0.000000    0.000000    0.076970
   14.500000    1.353210    1.379843    1.200598    0.000000    0.000000    0.093372
   14.600000    1.333857    1.284215    1.084997    0.000000    0.000000    0.053843
   14.700000    1.283376    1.267811    1.054403    0.000000    0.000000    0.040162
   14.800000    1.255512    1.215952    1.089223    0.000000    0.000000    0.097841
   14.900000    1.245942    1.183409    1.123307    0.000000    0.000000    0.114803
   15.000000    1.216162    1.207619    1.144659    0.000000    0.000000    0.092708
   15.100000    1.263857    1.326130    1.168343    0.000000    0.000000    0.025981
   15.200000    1.224468    1.187471    1.156768    0.000000    0.000000   -0.002283
   15.300000    1.148774    1.187971    1.109464    0.000000    0.000000   -0.021076
   15.400000    1.100540    1.109854    1.014527    0.000000    0.000000   -0.029350
   15.500000    1.078969    1.058956    0.968650    0.000000    0.000000   -0.027198
   15.600000    1.043536    1.005209    0.868745    0.000000    0.000000    0.016092
   15.700000    0.955814    0.971902    0.840217    0.000000    0.000000    0.033225
   15.800000    0.895565    0.910360    0.780180    0.000000    0.000000    0.032367
   15.900000    0.827426    0.869009    0.736581    0.000000    0.000000    0.043198
   16.000000    0.750312    0.805187    0.694052    0.000000    0.000000    0.037864
   16.100000    0.690839    0.754514    0.694349    0.000000    0.000000    0.025838
   16.200000    0.655797    0.711434    0.703585    0.000000    0.000000    0.013495
   16.300000    0.637425    0.677233    0.686487    0.000000    0.000000    0.028130
   16.400000    0.646064    0.707772    0.721078    0.000000    0.000000    0.031060
   16.500000    0.641661    0.648428    0.711052    0.000000    0.000000    0.031103
   16.600000    0.647070    0.622276    0.664199    0.000000    0.000000    0.039246
   16.700000    0.647742    0.607255    0.664814    0.000000    0.000000    0.042000
   16.800000    0.636740    0.615467    0.639153    0.000000    0.000000    0.018088
   16.900000    0.589276    0.607427    0.610009    0.000000    0.000000    0.018733
   17.000000    0.563229    0.583419    0.594942    0.000000    0.000000    0.011706
   17.100000    0.577002    0.594521    0.614189    0.000000    0.000000    0.008535
   17.200000    0.567130    0.585171    0.616342    0.000000    0.000000    0.027500
   17.300000    0.583874    0.593818    0.645513    0.000000    0.000000    0.005011
   17.400000    0.573043    0.601880    0.637689    0.000000    0.000000   -0.008586
   17.500000    0.593005    0.608395    0.652801    0.000000    0.000000   -0.013205
   17.600000    0.609791    0.645571    0.683434    0.000000    0.000000   -0.005943
   17.700000    0.624356    0.647045    0.676441    0.000000    0.000000    0.004457
   17.800000    0.610513    0.602220    0.668589    0.000000    0.000000   -0.013165
   18.000000    0.634533    0.618878    0.654252    0.000000    0.000000   -0.030413
   18.500000    0.659977    0.683175    0.674468    0.000000    0.000000   -0.019052
   19.000000    0.647934    0.717226    0.674339    0.000000    0.000000   -0.003403
   19.500000    0.734177    0.769101    0.763651    0.000000    0.000000   -0.027728
   20.000000    0.784709    0.813363    0.799913    0.000000    0.000000   -0.002799
   20.500000    0.760089    0.790483    0.793278    0.000000    0.000000   -0.021950
   21.000000    0.759456    0.783576    0.836369    0.000000    0.000000    0.009725
   21.500000    0.722861    0.706302    0.751166    0.000000    0.000000   -0.042465
   22.000000    0.869472    0.942614    0.741587    0.000000    0.000000   -0.009594
   22.500000    1.719136    1.947865    1.292360    0.000000    0.000000   -0.056345
   23.000000    1.468250    1.510936    1.062768    0.000000    0.000000   -0.151985
```

Every transition under 30 eV was moved up by the 1.501 eV that brings the gap to HSE06's, with its dipole kept, and ε₁ was found again. That takes the mean static permittivity from 2.20 to 2.09, with principal values from 2.08 to 2.11.

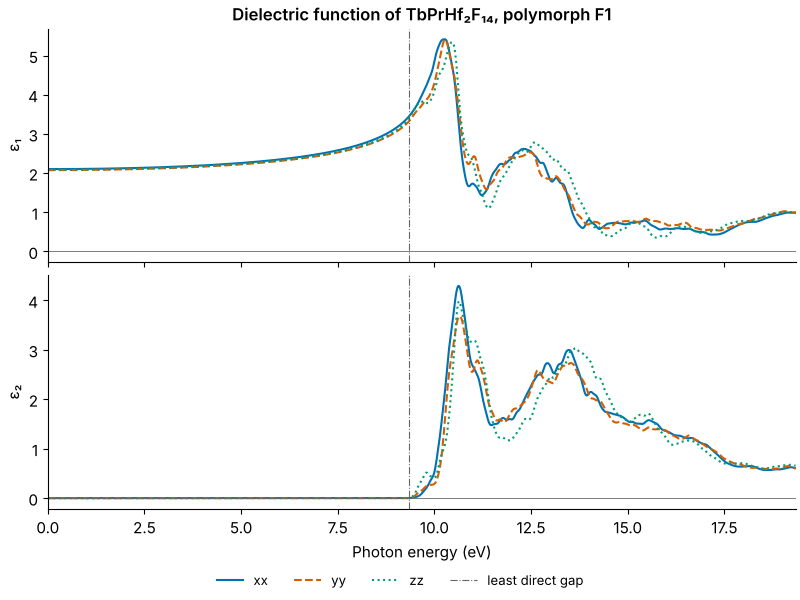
Ordering F1-1 (P21). The real (top) and imaginary (bottom) diagonal parts of the dielectric tensor from independent transitions in r²SCAN+rVV10, moved up by 1.50 eV to HSE06's gap, smoothed by 0.05 eV.

The table gives the tensor that results, in the axes above, each value as a mean over 0.02 eV. The complex index is n + ik = √ε, the absorption coefficient is α = 4πk/λ, and the reflectance face on is |(√ε − 1)/(√ε + 1)|². In the table n, k and α are those of the mean of the tensor's diagonal, and R is the mean over its three principal polarisations.

| Energy (eV) | ε₁ xx | ε₁ yy | ε₁ zz | ε₁ xz | ε₂ xx | ε₂ yy | ε₂ zz | ε₂ xz | n | k | α (1/µm) | R (%) |
| --- | --- | --- | --- | --- | --- | --- | --- | --- | --- | --- | --- | --- |
| 0.0 | 2.10 | 2.08 | 2.09 | -0.01 | 0.00 | 0.00 | 0.00 | 0.00 | 1.445 | 0.000 | 0.00 | 3.3 |
| 0.5 | 2.10 | 2.08 | 2.09 | -0.01 | 0.00 | 0.00 | 0.00 | 0.00 | 1.446 | 0.000 | 0.00 | 3.3 |
| 1.0 | 2.11 | 2.08 | 2.09 | -0.01 | 0.00 | 0.00 | 0.00 | 0.00 | 1.447 | 0.000 | 0.00 | 3.3 |
| 1.5 | 2.11 | 2.09 | 2.10 | -0.01 | 0.00 | 0.00 | 0.00 | 0.00 | 1.449 | 0.000 | 0.00 | 3.4 |
| 2.0 | 2.12 | 2.10 | 2.11 | -0.01 | 0.00 | 0.00 | 0.00 | 0.00 | 1.452 | 0.000 | 0.00 | 3.4 |
| 2.5 | 2.14 | 2.11 | 2.12 | -0.01 | 0.00 | 0.00 | 0.00 | 0.00 | 1.456 | 0.000 | 0.00 | 3.5 |
| 3.0 | 2.15 | 2.12 | 2.13 | -0.01 | 0.00 | 0.00 | 0.00 | 0.00 | 1.462 | 0.000 | 0.00 | 3.5 |
| 3.5 | 2.17 | 2.14 | 2.15 | -0.01 | 0.00 | 0.00 | 0.00 | 0.00 | 1.468 | 0.000 | 0.00 | 3.6 |
| 4.0 | 2.20 | 2.16 | 2.17 | -0.01 | 0.00 | 0.00 | 0.00 | 0.00 | 1.476 | 0.000 | 0.00 | 3.7 |
| 4.5 | 2.22 | 2.19 | 2.20 | -0.01 | 0.00 | 0.00 | 0.00 | 0.00 | 1.485 | 0.000 | 0.00 | 3.8 |
| 5.0 | 2.26 | 2.22 | 2.24 | -0.01 | 0.00 | 0.00 | 0.00 | 0.00 | 1.496 | 0.000 | 0.00 | 4.0 |
| 5.5 | 2.30 | 2.26 | 2.27 | -0.01 | 0.00 | 0.00 | 0.00 | 0.00 | 1.510 | 0.000 | 0.00 | 4.1 |
| 6.0 | 2.35 | 2.31 | 2.32 | -0.01 | 0.00 | 0.00 | 0.00 | 0.00 | 1.526 | 0.000 | 0.00 | 4.3 |
| 6.5 | 2.41 | 2.37 | 2.38 | -0.01 | 0.00 | 0.00 | 0.00 | 0.00 | 1.545 | 0.000 | 0.00 | 4.6 |
| 7.0 | 2.49 | 2.44 | 2.45 | -0.01 | 0.00 | 0.00 | 0.00 | 0.00 | 1.568 | 0.000 | 0.00 | 4.9 |
| 7.5 | 2.58 | 2.53 | 2.54 | -0.01 | 0.00 | 0.00 | 0.00 | 0.00 | 1.597 | 0.000 | 0.00 | 5.3 |
| 8.0 | 2.71 | 2.64 | 2.66 | -0.02 | 0.00 | 0.00 | 0.00 | 0.00 | 1.634 | 0.000 | 0.00 | 5.8 |
| 8.4 | 2.84 | 2.77 | 2.79 | -0.02 | 0.00 | 0.00 | 0.00 | 0.00 | 1.673 | 0.000 | 0.00 | 6.3 |
| 8.5 | 2.88 | 2.80 | 2.82 | -0.02 | 0.00 | 0.00 | 0.00 | 0.00 | 1.684 | 0.000 | 0.00 | 6.5 |
| 8.6 | 2.93 | 2.84 | 2.87 | -0.02 | 0.00 | 0.00 | 0.00 | 0.00 | 1.697 | 0.000 | 0.00 | 6.7 |
| 8.7 | 2.97 | 2.89 | 2.91 | -0.03 | 0.00 | 0.00 | 0.00 | 0.00 | 1.710 | 0.000 | 0.00 | 6.9 |
| 8.8 | 3.03 | 2.94 | 2.96 | -0.03 | 0.00 | 0.00 | 0.00 | 0.00 | 1.725 | 0.000 | 0.00 | 7.1 |
| 8.9 | 3.08 | 2.99 | 3.02 | -0.03 | 0.00 | 0.00 | 0.00 | 0.00 | 1.740 | 0.000 | 0.00 | 7.3 |
| 9.0 | 3.15 | 3.05 | 3.08 | -0.03 | 0.00 | 0.00 | 0.00 | 0.00 | 1.758 | 0.000 | 0.00 | 7.6 |
| 9.1 | 3.22 | 3.11 | 3.15 | -0.04 | 0.00 | 0.00 | 0.00 | 0.00 | 1.778 | 0.000 | 0.00 | 7.8 |
| 9.2 | 3.30 | 3.19 | 3.23 | -0.04 | 0.00 | 0.00 | 0.00 | 0.00 | 1.800 | 0.000 | 0.00 | 8.2 |
| 9.3 | 3.40 | 3.28 | 3.34 | -0.05 | 0.00 | 0.00 | 0.00 | 0.00 | 1.827 | 0.000 | 0.00 | 8.6 |
| 9.4 | 3.52 | 3.39 | 3.48 | -0.07 | 0.00 | 0.00 | 0.01 | 0.00 | 1.861 | 0.001 | 0.12 | 9.1 |
| 9.5 | 3.66 | 3.54 | 3.67 | -0.09 | 0.02 | 0.05 | 0.07 | -0.01 | 1.904 | 0.012 | 1.16 | 9.7 |
| 9.6 | 3.82 | 3.62 | 3.72 | -0.09 | 0.04 | 0.14 | 0.27 | -0.04 | 1.929 | 0.039 | 3.79 | 10.1 |
| 9.7 | 4.05 | 3.77 | 3.84 | -0.14 | 0.10 | 0.14 | 0.33 | -0.10 | 1.972 | 0.048 | 4.72 | 10.7 |
| 9.8 | 4.23 | 3.90 | 3.76 | 0.03 | 0.20 | 0.30 | 0.64 | -0.26 | 1.992 | 0.096 | 9.54 | 11.1 |
| 9.9 | 4.49 | 4.04 | 3.88 | 0.05 | 0.35 | 0.27 | 0.35 | -0.09 | 2.036 | 0.079 | 7.94 | 11.7 |
| 10.0 | 4.86 | 4.26 | 4.08 | 0.11 | 0.43 | 0.28 | 0.38 | -0.01 | 2.099 | 0.087 | 8.83 | 12.6 |
| 10.1 | 5.20 | 4.73 | 4.52 | 0.11 | 1.10 | 0.47 | 0.59 | 0.12 | 2.201 | 0.164 | 16.75 | 14.3 |
| 10.2 | 5.50 | 5.24 | 4.59 | -0.12 | 1.69 | 0.86 | 0.89 | 0.17 | 2.275 | 0.252 | 26.07 | 15.7 |
| 10.3 | 5.52 | 5.43 | 4.89 | -0.35 | 2.28 | 1.88 | 1.10 | 0.01 | 2.328 | 0.377 | 39.38 | 17.0 |
| 10.4 | 4.95 | 4.98 | 5.33 | -0.23 | 3.25 | 2.75 | 1.79 | -0.24 | 2.324 | 0.559 | 58.88 | 18.3 |
| 10.5 | 4.55 | 4.59 | 5.36 | -0.11 | 3.91 | 3.04 | 2.85 | -0.56 | 2.310 | 0.707 | 75.29 | 19.4 |
| 10.6 | 3.44 | 3.81 | 4.43 | 0.25 | 4.32 | 3.68 | 4.17 | -0.48 | 2.182 | 0.930 | 99.90 | 20.7 |
| 10.7 | 2.36 | 2.96 | 3.06 | 0.38 | 4.18 | 3.72 | 3.72 | -0.08 | 1.946 | 0.995 | 107.94 | 19.7 |
| 10.8 | 1.85 | 2.33 | 2.73 | 0.43 | 3.69 | 3.14 | 3.71 | 0.06 | 1.804 | 0.974 | 106.58 | 18.3 |
| 10.9 | 1.68 | 2.17 | 2.48 | 0.29 | 2.91 | 2.58 | 3.15 | 0.33 | 1.686 | 0.854 | 94.36 | 15.2 |
| 11.0 | 1.88 | 2.44 | 2.26 | -0.02 | 2.72 | 2.56 | 3.28 | 0.27 | 1.702 | 0.838 | 93.48 | 15.0 |
| 11.1 | 1.71 | 2.31 | 1.88 | -0.05 | 2.51 | 3.05 | 3.26 | 0.07 | 1.659 | 0.886 | 99.66 | 15.5 |
| 11.2 | 1.40 | 1.98 | 1.67 | -0.07 | 2.25 | 2.54 | 2.73 | 0.15 | 1.533 | 0.817 | 92.76 | 13.5 |
| 11.3 | 1.52 | 1.58 | 1.23 | -0.13 | 1.78 | 2.46 | 2.50 | 0.05 | 1.434 | 0.783 | 89.65 | 12.3 |
| 11.4 | 1.65 | 1.64 | 0.98 | -0.05 | 1.44 | 1.87 | 2.02 | -0.07 | 1.360 | 0.652 | 75.38 | 9.6 |
| 11.5 | 1.99 | 1.73 | 1.24 | 0.09 | 1.49 | 1.88 | 1.57 | 0.06 | 1.411 | 0.583 | 67.97 | 8.5 |
| 11.6 | 2.08 | 1.99 | 1.51 | 0.02 | 1.47 | 1.55 | 1.35 | 0.15 | 1.452 | 0.501 | 58.91 | 7.3 |
| 11.7 | 2.28 | 2.10 | 1.84 | -0.04 | 1.64 | 1.66 | 1.23 | 0.14 | 1.523 | 0.496 | 58.87 | 7.9 |
| 11.8 | 2.20 | 2.18 | 1.90 | -0.17 | 1.78 | 1.52 | 1.24 | 0.10 | 1.529 | 0.495 | 59.20 | 7.9 |
| 11.9 | 2.38 | 2.37 | 2.12 | -0.16 | 1.54 | 1.61 | 1.19 | -0.01 | 1.581 | 0.458 | 55.26 | 8.0 |
| 12.0 | 2.35 | 2.42 | 2.29 | -0.18 | 1.56 | 1.76 | 1.17 | 0.02 | 1.603 | 0.466 | 56.69 | 8.3 |
| 12.1 | 2.60 | 2.33 | 2.43 | -0.09 | 1.75 | 1.81 | 1.35 | -0.04 | 1.644 | 0.498 | 61.02 | 9.2 |
| 12.2 | 2.59 | 2.42 | 2.56 | -0.16 | 1.79 | 1.88 | 1.40 | -0.04 | 1.667 | 0.507 | 62.65 | 9.5 |
| 12.3 | 2.58 | 2.40 | 2.62 | -0.15 | 2.00 | 1.85 | 1.60 | -0.14 | 1.681 | 0.540 | 67.34 | 10.1 |
| 12.4 | 2.53 | 2.44 | 2.46 | -0.04 | 2.16 | 1.94 | 1.56 | -0.07 | 1.671 | 0.565 | 71.01 | 10.3 |
| 12.5 | 2.59 | 2.52 | 2.66 | -0.05 | 2.30 | 2.21 | 1.57 | -0.06 | 1.714 | 0.591 | 74.81 | 11.2 |
| 12.6 | 2.45 | 2.48 | 2.82 | -0.15 | 2.37 | 2.50 | 1.86 | -0.06 | 1.733 | 0.646 | 82.51 | 12.2 |
| 12.7 | 2.27 | 2.08 | 2.65 | -0.11 | 2.54 | 2.68 | 2.05 | -0.17 | 1.688 | 0.718 | 92.40 | 12.9 |
| 12.8 | 2.34 | 1.90 | 2.65 | -0.09 | 2.41 | 2.46 | 2.26 | -0.15 | 1.673 | 0.710 | 92.10 | 12.6 |
| 12.9 | 2.03 | 1.80 | 2.50 | -0.05 | 2.65 | 2.37 | 2.31 | -0.09 | 1.633 | 0.748 | 97.73 | 12.9 |
| 13.0 | 1.79 | 1.85 | 2.37 | 0.12 | 2.71 | 2.40 | 2.66 | -0.27 | 1.625 | 0.797 | 105.05 | 13.7 |
| 13.1 | 1.88 | 1.93 | 2.39 | 0.01 | 2.40 | 2.32 | 2.37 | -0.20 | 1.613 | 0.732 | 97.21 | 12.4 |
| 13.2 | 1.83 | 1.86 | 2.26 | 0.20 | 2.83 | 2.64 | 2.68 | -0.23 | 1.635 | 0.832 | 111.28 | 14.4 |
| 13.3 | 1.73 | 1.75 | 2.09 | 0.12 | 2.73 | 2.81 | 2.82 | -0.06 | 1.614 | 0.864 | 116.44 | 14.9 |
| 13.4 | 1.61 | 1.49 | 2.07 | 0.07 | 3.02 | 2.62 | 2.71 | -0.21 | 1.581 | 0.881 | 119.62 | 15.0 |
| 13.5 | 1.33 | 1.40 | 2.02 | 0.05 | 3.06 | 2.72 | 3.06 | -0.10 | 1.571 | 0.938 | 128.37 | 16.2 |
| 13.6 | 0.88 | 1.18 | 1.79 | 0.14 | 2.81 | 2.72 | 3.01 | -0.13 | 1.484 | 0.959 | 132.22 | 16.5 |
| 13.7 | 0.67 | 0.90 | 1.29 | 0.16 | 2.66 | 2.46 | 3.01 | -0.04 | 1.383 | 0.979 | 136.00 | 16.8 |
| 13.8 | 0.60 | 0.80 | 1.21 | 0.17 | 2.41 | 2.41 | 2.98 | -0.10 | 1.343 | 0.968 | 135.41 | 16.5 |
| 13.9 | 0.66 | 0.70 | 1.05 | 0.13 | 2.03 | 2.31 | 3.10 | 0.08 | 1.305 | 0.950 | 133.82 | 16.0 |
| 14.0 | 0.90 | 0.64 | 0.88 | 0.05 | 2.16 | 2.09 | 2.90 | 0.00 | 1.289 | 0.924 | 131.15 | 15.4 |
| 14.1 | 0.66 | 0.81 | 0.54 | 0.10 | 2.09 | 2.07 | 2.67 | -0.06 | 1.234 | 0.923 | 131.95 | 15.5 |
| 14.2 | 0.61 | 0.76 | 0.62 | 0.13 | 2.14 | 1.91 | 2.40 | -0.13 | 1.208 | 0.891 | 128.20 | 14.7 |
| 14.3 | 0.58 | 0.68 | 0.59 | 0.25 | 1.85 | 1.95 | 2.53 | 0.08 | 1.186 | 0.890 | 129.01 | 14.8 |
| 14.4 | 0.64 | 0.62 | 0.43 | 0.15 | 1.75 | 1.84 | 2.21 | 0.12 | 1.136 | 0.853 | 124.47 | 14.1 |
| 14.5 | 0.71 | 0.61 | 0.43 | 0.07 | 1.73 | 1.67 | 2.01 | 0.12 | 1.112 | 0.811 | 119.15 | 13.1 |
| 14.6 | 0.73 | 0.66 | 0.38 | 0.03 | 1.68 | 1.53 | 1.85 | 0.10 | 1.091 | 0.773 | 114.45 | 12.2 |
| 14.7 | 0.71 | 0.75 | 0.50 | 0.02 | 1.69 | 1.49 | 1.68 | 0.09 | 1.096 | 0.739 | 110.17 | 11.3 |
| 14.8 | 0.73 | 0.77 | 0.52 | 0.00 | 1.68 | 1.58 | 1.62 | 0.05 | 1.103 | 0.737 | 110.51 | 11.2 |
| 14.9 | 0.69 | 0.78 | 0.60 | 0.05 | 1.67 | 1.50 | 1.70 | 0.05 | 1.108 | 0.734 | 110.83 | 11.1 |
| 15.0 | 0.68 | 0.72 | 0.64 | 0.06 | 1.58 | 1.47 | 1.55 | 0.13 | 1.086 | 0.705 | 107.21 | 10.4 |
| 15.1 | 0.77 | 0.81 | 0.76 | 0.01 | 1.54 | 1.51 | 1.55 | 0.09 | 1.119 | 0.686 | 104.97 | 9.8 |
| 15.2 | 0.74 | 0.75 | 0.75 | -0.06 | 1.48 | 1.45 | 1.61 | 0.09 | 1.104 | 0.686 | 105.68 | 9.8 |
| 15.3 | 0.74 | 0.73 | 0.70 | -0.05 | 1.51 | 1.40 | 1.70 | -0.01 | 1.101 | 0.698 | 108.29 | 10.1 |
| 15.4 | 0.78 | 0.81 | 0.64 | 0.03 | 1.47 | 1.35 | 1.67 | -0.05 | 1.099 | 0.680 | 106.15 | 9.7 |
| 15.5 | 0.77 | 0.84 | 0.66 | 0.03 | 1.59 | 1.42 | 1.71 | -0.04 | 1.119 | 0.702 | 110.34 | 10.2 |
| 15.6 | 0.65 | 0.77 | 0.47 | 0.13 | 1.55 | 1.42 | 1.62 | 0.04 | 1.068 | 0.715 | 113.11 | 10.9 |
| 15.7 | 0.62 | 0.76 | 0.33 | 0.07 | 1.52 | 1.39 | 1.50 | 0.07 | 1.036 | 0.709 | 112.75 | 11.0 |
| 15.8 | 0.55 | 0.72 | 0.37 | 0.02 | 1.49 | 1.45 | 1.36 | 0.08 | 1.020 | 0.703 | 112.57 | 11.0 |
| 15.9 | 0.58 | 0.76 | 0.38 | 0.04 | 1.38 | 1.39 | 1.34 | 0.08 | 1.014 | 0.675 | 108.71 | 10.3 |
| 16.0 | 0.58 | 0.69 | 0.38 | 0.02 | 1.35 | 1.37 | 1.20 | 0.09 | 0.991 | 0.660 | 107.11 | 10.1 |
| 16.1 | 0.56 | 0.66 | 0.46 | 0.02 | 1.32 | 1.27 | 1.08 | 0.05 | 0.977 | 0.628 | 102.45 | 9.3 |
| 16.2 | 0.58 | 0.68 | 0.57 | 0.00 | 1.28 | 1.26 | 1.06 | 0.05 | 0.988 | 0.606 | 99.56 | 8.5 |
| 16.3 | 0.62 | 0.68 | 0.64 | 0.03 | 1.26 | 1.21 | 1.09 | 0.10 | 1.000 | 0.594 | 98.14 | 8.1 |
| 16.4 | 0.58 | 0.73 | 0.66 | -0.04 | 1.25 | 1.19 | 1.13 | 0.11 | 1.004 | 0.593 | 98.63 | 8.1 |
| 16.5 | 0.59 | 0.75 | 0.64 | -0.05 | 1.22 | 1.22 | 1.14 | 0.09 | 1.006 | 0.594 | 99.34 | 8.1 |
| 16.6 | 0.60 | 0.67 | 0.60 | -0.10 | 1.23 | 1.30 | 1.16 | 0.03 | 1.001 | 0.615 | 103.53 | 8.7 |
| 16.7 | 0.53 | 0.61 | 0.53 | -0.05 | 1.22 | 1.18 | 1.15 | 0.00 | 0.966 | 0.614 | 103.86 | 8.9 |
| 16.8 | 0.50 | 0.60 | 0.49 | -0.06 | 1.15 | 1.18 | 1.11 | -0.02 | 0.948 | 0.607 | 103.30 | 9.0 |
| 16.9 | 0.48 | 0.54 | 0.46 | -0.02 | 1.11 | 1.11 | 1.02 | -0.03 | 0.917 | 0.589 | 100.89 | 8.8 |
| 17.0 | 0.50 | 0.53 | 0.49 | 0.00 | 1.08 | 1.06 | 0.97 | -0.03 | 0.911 | 0.570 | 98.16 | 8.4 |
| 17.1 | 0.43 | 0.56 | 0.49 | 0.03 | 1.03 | 1.00 | 0.87 | 0.01 | 0.889 | 0.545 | 94.51 | 8.0 |
| 17.2 | 0.43 | 0.55 | 0.53 | 0.01 | 0.95 | 0.98 | 0.84 | 0.03 | 0.883 | 0.524 | 91.30 | 7.6 |
| 17.3 | 0.43 | 0.54 | 0.54 | 0.02 | 0.90 | 0.92 | 0.78 | 0.03 | 0.868 | 0.498 | 87.40 | 7.1 |
| 17.4 | 0.45 | 0.53 | 0.60 | -0.01 | 0.83 | 0.87 | 0.74 | 0.04 | 0.863 | 0.469 | 82.68 | 6.5 |
| 17.5 | 0.48 | 0.58 | 0.66 | -0.02 | 0.75 | 0.80 | 0.69 | 0.04 | 0.870 | 0.430 | 76.27 | 5.5 |
| 17.6 | 0.55 | 0.60 | 0.71 | -0.01 | 0.69 | 0.75 | 0.70 | 0.02 | 0.885 | 0.403 | 71.91 | 4.8 |
| 17.7 | 0.58 | 0.64 | 0.72 | -0.01 | 0.66 | 0.71 | 0.71 | 0.02 | 0.893 | 0.388 | 69.64 | 4.4 |
| 17.8 | 0.64 | 0.69 | 0.75 | 0.00 | 0.64 | 0.68 | 0.69 | 0.03 | 0.911 | 0.368 | 66.45 | 3.8 |
| 17.9 | 0.69 | 0.70 | 0.78 | -0.02 | 0.64 | 0.70 | 0.72 | 0.03 | 0.929 | 0.369 | 67.02 | 3.7 |
| 18.0 | 0.73 | 0.72 | 0.79 | -0.02 | 0.64 | 0.65 | 0.71 | 0.03 | 0.933 | 0.356 | 64.96 | 3.4 |
| 18.1 | 0.75 | 0.76 | 0.77 | -0.01 | 0.65 | 0.62 | 0.67 | 0.04 | 0.938 | 0.345 | 63.31 | 3.2 |
| 18.2 | 0.76 | 0.80 | 0.79 | -0.03 | 0.65 | 0.61 | 0.66 | 0.04 | 0.945 | 0.337 | 62.25 | 3.0 |
| 18.3 | 0.75 | 0.83 | 0.82 | -0.04 | 0.64 | 0.62 | 0.64 | 0.02 | 0.954 | 0.331 | 61.39 | 2.9 |
| 18.4 | 0.79 | 0.85 | 0.84 | -0.03 | 0.59 | 0.61 | 0.61 | 0.02 | 0.961 | 0.313 | 58.39 | 2.5 |
| 18.5 | 0.81 | 0.87 | 0.88 | -0.04 | 0.56 | 0.59 | 0.59 | 0.01 | 0.972 | 0.298 | 55.92 | 2.3 |
| 18.6 | 0.86 | 0.90 | 0.94 | -0.03 | 0.57 | 0.59 | 0.61 | 0.01 | 0.994 | 0.298 | 56.17 | 2.2 |
| 18.7 | 0.90 | 0.94 | 0.97 | -0.04 | 0.56 | 0.58 | 0.61 | 0.03 | 1.010 | 0.291 | 55.15 | 2.1 |
| 18.8 | 0.93 | 0.97 | 0.98 | -0.05 | 0.58 | 0.59 | 0.64 | 0.01 | 1.023 | 0.296 | 56.43 | 2.1 |
| 18.9 | 0.93 | 0.98 | 0.98 | -0.04 | 0.57 | 0.60 | 0.64 | -0.01 | 1.023 | 0.295 | 56.56 | 2.1 |
| 19.0 | 0.97 | 1.03 | 1.00 | -0.04 | 0.59 | 0.61 | 0.65 | -0.01 | 1.043 | 0.296 | 57.01 | 2.1 |
| 19.1 | 1.00 | 1.03 | 1.00 | -0.03 | 0.61 | 0.64 | 0.68 | -0.01 | 1.050 | 0.306 | 59.32 | 2.2 |
| 19.2 | 0.99 | 1.00 | 1.02 | -0.03 | 0.63 | 0.65 | 0.68 | 0.00 | 1.049 | 0.310 | 60.31 | 2.3 |
| 19.3 | 0.98 | 0.98 | 0.99 | -0.04 | 0.61 | 0.61 | 0.67 | -0.01 | 1.038 | 0.303 | 59.24 | 2.2 |
| 19.5 | 1.03 | 1.09 | 1.06 | -0.04 | 0.63 | 0.62 | 0.65 | -0.03 | 1.071 | 0.297 | 58.67 | 2.1 |
| 20.0 | 1.08 | 1.13 | 1.04 | 0.00 | 0.66 | 0.68 | 0.68 | -0.02 | 1.086 | 0.310 | 62.86 | 2.3 |
| 20.5 | 1.08 | 1.12 | 1.12 | 0.01 | 0.65 | 0.72 | 0.67 | 0.00 | 1.098 | 0.309 | 64.27 | 2.3 |
| 21.0 | 1.14 | 1.21 | 1.17 | -0.01 | 0.72 | 0.77 | 0.76 | -0.03 | 1.133 | 0.332 | 70.59 | 2.7 |
| 21.5 | 1.16 | 1.13 | 1.14 | 0.02 | 0.78 | 0.81 | 0.80 | 0.00 | 1.125 | 0.355 | 77.36 | 3.1 |
| 22.0 | 1.07 | 1.13 | 1.10 | 0.02 | 0.76 | 0.79 | 0.80 | -0.02 | 1.107 | 0.354 | 78.91 | 3.0 |
| 22.5 | 1.10 | 1.15 | 1.05 | 0.01 | 0.76 | 0.79 | 0.84 | 0.01 | 1.109 | 0.360 | 82.14 | 3.1 |
| 23.0 | 1.17 | 1.22 | 1.08 | 0.00 | 0.72 | 0.71 | 0.75 | -0.04 | 1.124 | 0.324 | 75.54 | 2.6 |
| 23.5 | 1.23 | 1.39 | 1.11 | 0.00 | 0.84 | 0.91 | 0.73 | 0.00 | 1.169 | 0.355 | 84.51 | 3.2 |
| 24.0 | 0.67 | 1.52 | 1.00 | -0.12 | 1.97 | 1.82 | 1.26 | 0.13 | 1.236 | 0.681 | 165.61 | 9.9 |
| 24.5 | 1.06 | 0.68 | 1.26 | -0.10 | 1.32 | 2.02 | 1.06 | -0.15 | 1.178 | 0.622 | 154.44 | 8.4 |
| 25.0 | 1.35 | 0.89 | 1.52 | 0.00 | 0.96 | 0.86 | 0.90 | 0.11 | 1.185 | 0.384 | 97.25 | 4.0 |

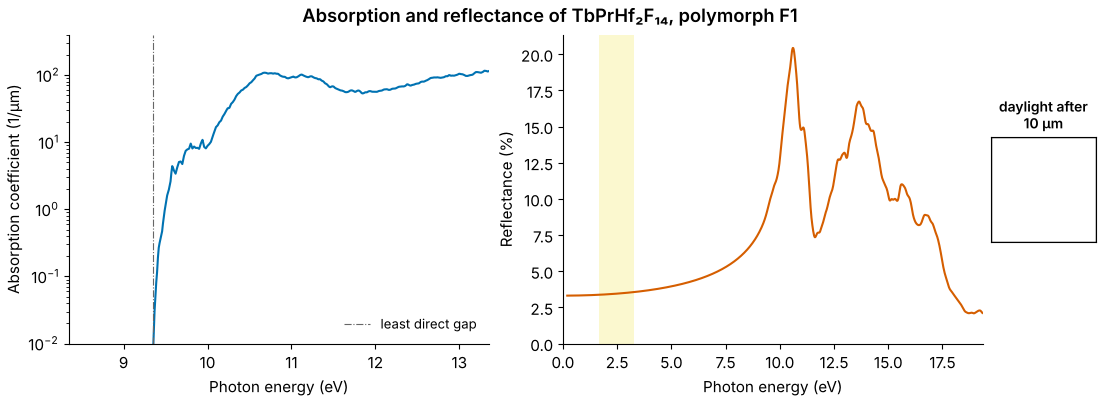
Ordering F1-1 (P21). The absorption coefficient of the mean permittivity (left), and the reflectance face on as a mean over polarisations, smoothed by 0.05 eV (middle), moved up by 1.50 eV to HSE06's gap. Yellow marks the visible range. The square is the colour of daylight after 10 µm of the crystal, with no loss to reflection.

Daylight that has passed 10 µm of the crystal has the CIELAB coordinates L* 100, a* 0, b* 0, which is colourless. With no shift it has L* 100, a* 0, b* 0, which is colourless. Daylight and the eye are the CIE's standards, D65 and the observer of 1931.

These are the most prominent peaks of the mean ε₂ between bands below 19 eV, after smoothing by 0.1 eV. The shares are those of the transitions within 0.25 eV of each, by the shells on which they start and end.

| Energy (eV) | ε₂ | Largest shares |
| --- | --- | --- |
| 10.66 | 3.76 | F p → Hf d 68% and F p → F p 12% |
| 13.52 | 2.84 | F p → Tb d 31%, F p → Pr d 28% and F p → F p 10% |

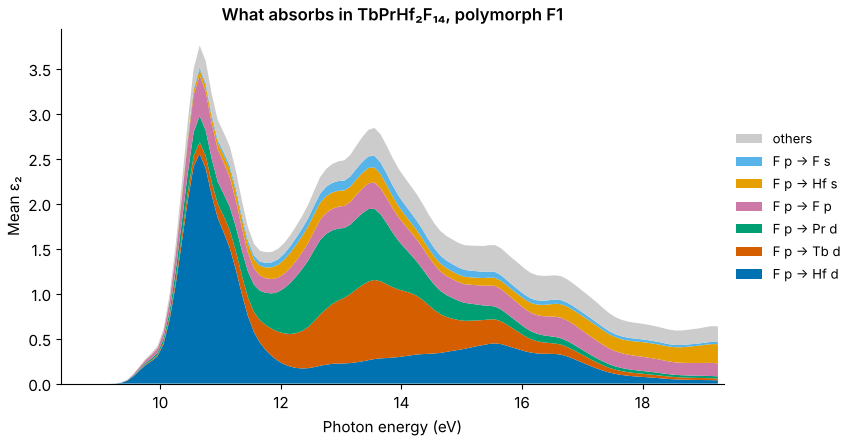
Ordering F1-1 (P21). The mean ε₂, moved up by 1.50 eV to HSE06's gap, smoothed by 0.1 eV and split by the shells on which its transitions start and end. The shares are those at the coarser mesh's points, by the states' weights in the atoms' spheres.

#### Energy loss and films

A fast electron loses energy in proportion to −Im(1/ε), which peaks at a plasmon, where ε₁ passes through zero. A peak at which ε₁ stays far from zero comes from transitions between bands, and the main plasmon can lie above the range shown. Local fields, which are left out, move such peaks, and transitions above 30 eV count here only by their static part.

A free-standing film of thickness d passes the share |(1 − r²) e^(iδ) / (1 − r² e^(2iδ))|² of the light, with r = (√ε − 1)/(√ε + 1) and δ = 2π √ε d/λ. The table gives it in %, for the mean permittivity.

| Wavelength (nm) | 50 nm | 200 nm | 1000 nm |
| --- | --- | --- | --- |
| 193 | 93.5 | 93.8 | 99.9 |
| 248 | 86.7 | 86.3 | 99.2 |
| 355 | 87.4 | 89.2 | 92.0 |
| 405 | 88.9 | 87.2 | 94.1 |
| 486 | 91.2 | 95.2 | 100.0 |
| 589 | 93.3 | 100.0 | 99.4 |
| 656 | 94.4 | 98.2 | 87.9 |
| 1064 | 97.6 | 87.7 | 92.2 |
| 1550 | 98.8 | 89.2 | 97.7 |
| 2500 | 99.5 | 94.1 | 96.9 |

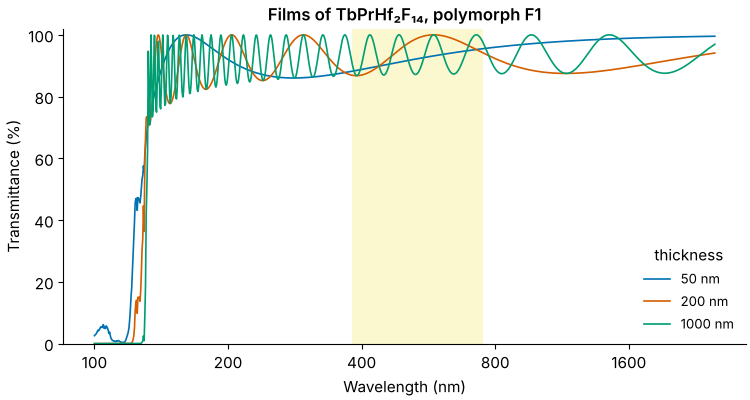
Ordering F1-1 (P21). The transmittance of free-standing films of fine grains, with their interference fringes, moved up by 1.50 eV to HSE06's gap. Yellow marks the visible range.

#### Refractive index

Under the gap the principal indices are the roots of the tensor's eigenvalues, and the birefringence is the greatest less the least. The lattice's part, which lowers the index in the infrared, is left out.

| Wavelength (nm) | Least | Middle | Greatest | Mean | Birefringence |
| --- | --- | --- | --- | --- | --- |
| 193 | 1.536 | 1.538 | 1.550 | 1.541 | 0.015 |
| 248 | 1.491 | 1.494 | 1.504 | 1.496 | 0.012 |
| 355 | 1.464 | 1.466 | 1.475 | 1.468 | 0.011 |
| 405 | 1.458 | 1.461 | 1.469 | 1.462 | 0.011 |
| 486 | 1.453 | 1.455 | 1.463 | 1.457 | 0.011 |
| 589 | 1.449 | 1.451 | 1.459 | 1.453 | 0.010 |
| 656 | 1.447 | 1.450 | 1.457 | 1.451 | 0.010 |
| 1064 | 1.443 | 1.446 | 1.453 | 1.447 | 0.010 |
| 1550 | 1.442 | 1.445 | 1.452 | 1.446 | 0.010 |
| 2500 | 1.441 | 1.444 | 1.451 | 1.446 | 0.010 |
| 5000 | 1.441 | 1.444 | 1.451 | 1.445 | 0.010 |

The Abbe number is (n₅₈₉ − 1)/(n₄₈₆ − n₆₅₆) = 0.4530/0.00545 = 83. Infrared phonons and excitons, which are missing, would both lower it.

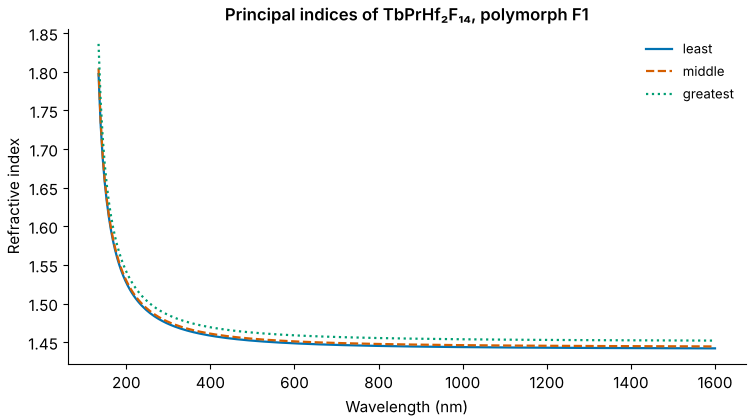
Ordering F1-1 (P21). The three principal refractive indices where the crystal doesn't absorb by direct transitions, moved up by 1.50 eV to HSE06's gap. The lattice's part is left out.

Up to 7.01 eV the mean permittivity fits Sellmeier's form n² = 1.3624 + 0.7261 λ²/(λ² − 0.01058), with λ in µm, and misses by 1.9e-04 as a root mean square. From it come the group index, n − λ dn/dλ, and the dispersion of the group velocity, λ³/(2πc²) d²n/dλ². The lattice's part, which turns the dispersion negative in the infrared, is left out.

| Wavelength (nm) | Index | Group index | Dispersion (fs²/mm) |
| --- | --- | --- | --- |
| 193 | 1.542 | 1.802 | 394 |
| 248 | 1.496 | 1.618 | 200 |
| 355 | 1.468 | 1.517 | 104 |
| 405 | 1.462 | 1.499 | 85 |
| 486 | 1.457 | 1.481 | 67 |
| 589 | 1.453 | 1.469 | 53 |
| 656 | 1.451 | 1.464 | 46 |
| 1064 | 1.448 | 1.452 | 27 |
| 1550 | 1.446 | 1.448 | 18 |
| 2500 | 1.446 | 1.446 | 11 |

#### Excitons

The gap is indirect, so this is the exciton between the two band edges, and not the one that light makes directly. The band structure's run gave the edges' curvatures along x, y and z, as inverse masses in units of the free electron's: 0.010, 0.273, 0.042 for holes and -0.105, 0.420, 0.325 for electrons. Their means are 0.108 and 0.213, so the reduced mass is μ = 1/(0.108 + 0.213) = 3.109. With the electronic permittivity ε = 2.09, the hydrogen model binds an exciton by 13.606 eV × μ/ε² = 9699 meV, at a radius of 0.529 Å × ε/μ = 0.4 Å. That radius is under 8 Å, the least at which the model is trusted here, so the number only says that the exciton is tightly bound.

#### Error bars

Each value was found again from the coarser mesh's spectrum, and with the gap raised by its own error bar. Its error bar is the root of the sum of the two changes' squares. That covers the sampling of the Brillouin zone alone. The last column has each value with r²SCAN+rVV10's own gap, and so shows how much it hangs on the functional. Neither covers excitons, local fields or the lattice's motion.

|  | Finer mesh | Coarser mesh | Gap raised by its error bar | ± | With no shift |
| --- | --- | --- | --- | --- | --- |
| Mean electronic permittivity after the shift | 2.088 | 2.084 | 2.088 | 0.005 | 2.204 |
| Least principal permittivity | 2.076 | 2.072 | 2.076 | 0.005 | 2.191 |
| Greatest principal permittivity | 2.105 | 2.100 | 2.105 | 0.005 | 2.224 |
| Mean index at 589 nm | 1.4530 | 1.4514 | 1.4530 | 0.0016 | 1.4961 |
| Birefringence at 589 nm without local fields | 0.0104 | 0.0103 | 0.0104 | 0.0000 | 0.0119 |
| Abbe number | 83.1 | 83.2 | 83.1 | 0.1 | 62.7 |
| Energy at which absorption first reaches 1 per µm (eV) | 9.492 | 9.492 | 9.494 | 0.002 | 8.000 |
| Absorption 0.5 eV above the least direct gap (1/µm) | 8.44 | 8.19 | 8.38 | 0.25 | 7.15 |
| Absorption 1 eV above the least direct gap (1/µm) | 50.08 | 53.69 | 50.01 | 3.60 | 42.73 |
| Reflectance at 589 nm (%) | 3.41 | 3.39 | 3.41 | 0.02 | 3.95 |

The error bar of HSE06's gaps is the 0.0026 eV between its two meshes, and covers the mesh alone.

### Means over the orderings

The weights are scaled to add to one: 0.724 and 0.276. The spread is the weighted standard deviation, and the error bar is the weighted mean of the orderings' own.

|  | F1-2 (P-1) | F1-1 (P21) | Weighted mean | Spread |
| --- | --- | --- | --- | --- |
| Gap in r²SCAN+rVV10 (eV) | 7.87 | 7.84 | 7.86 | 0.01 |
| Least direct gap in r²SCAN+rVV10 (eV) | 7.88 | 7.85 | 7.87 | 0.01 |
| Gap in HSE06 (eV) | 9.37 | 9.34 | 9.36 ± 0.01 (0.1% relative) | 0.01 |
| Least direct gap after the shift (eV) | 9.38 | 9.35 | 9.37 ± 0.01 (0.1% relative) | 0.01 |
| Change of the gap by spin–orbit coupling (eV) | -0.09 | -0.09 | -0.09 | 0.00 |
| Gap in HSE06 with r²SCAN's spin–orbit change (eV) | 9.27 | 9.25 | 9.27 ± 0.01 (0.1% relative) | 0.01 |
| Mean electronic permittivity after the shift | 2.08 | 2.09 | 2.08 ± 0.01 (0.5% relative) | 0.00 |
| Most that the missing bands could add to it, by the sum rule | 0.37 | 0.37 | 0.37 | 0.00 |
| Least principal permittivity | 2.07 | 2.08 | 2.07 ± 0.01 (0.5% relative) | 0.00 |
| Greatest principal permittivity | 2.10 | 2.11 | 2.10 ± 0.01 (0.5% relative) | 0.00 |
| Mean permittivity with no shift | 2.20 | 2.20 | 2.20 | 0.00 |
| Mean index at 589 nm | 1.451 | 1.453 | 1.451 ± 0.001 (0.07% relative) | 0.001 |
| Birefringence at 589 nm without local fields | 0.010 | 0.010 | 0.010 ± 0.001 (10% relative) | 0.000 |
| Abbe number | 83 | 83 | 83 ± 1 (1% relative) | 0 |
| Energy at which absorption first reaches 1 per µm (eV) | 9.50 | 9.49 | 9.50 ± 0.01 (0.1% relative) | 0.01 |
| Absorption 0.5 eV above the least direct gap (1/µm) | 9.4 | 8.4 | 9.2 ± 0.9 (10% relative) | 0.4 |
| Absorption 1 eV above the least direct gap (1/µm) | 57.9 | 50.1 | 55.7 ± 3.8 (7% relative) | 3.5 |
| Exciton's radius in the hydrogen model (Å) | 0.4 | 0.4 | 0.4 | 0.0 |
| Reflectance at 589 nm (%) | 3.4 | 3.4 | 3.4 ± 0.1 (3% relative) | 0.0 |

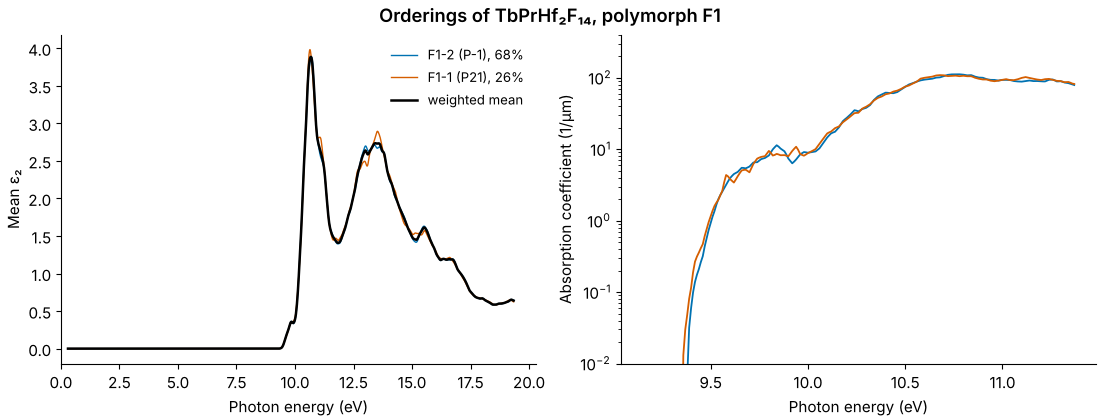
The mean ε₂ of each ordering, with the weight that it stands for at 300 K, and their weighted mean, smoothed by 0.05 eV (left), and each one's absorption near its edge (right). Any shift is each ordering's own.

### Limits

The shift rests on HSE06. Another hybrid can give another gap, which the error bars don't cover.

The exciton's radius is too small for the hydrogen model, so its binding is only a rough size.

Local fields differ between the axes, so they can change the birefringence by far more than its error bar here. A self-consistent response to a field includes them, and this spectrum doesn't.

Further known sources of error: the limited number of empty bands.

## Carrier masses and polarons of TbPrHf2F14 (F1)

The bands are VASP's, in r²SCAN, with a Hubbard U where the polymorph has one.

The values are those of one ordering, F1-2, which stands for 68% of the polymorph at 300 K. The other orderings are left out, and so is the scattering by disorder.

### The bands

The cell, in Å, is the one relaxed in r²SCAN+rVV10, with 36 atoms. Tensors below are in its Cartesian frame, directions in square brackets are the nearest short multiples of its vectors, within 8°, and k-points are fractions of its reciprocal vectors.

```
    5.6274     0.0005     0.0007
    0.0136     9.0970     0.0003
    0.0190     3.3108    10.8353
```

The density was found in r²SCAN without spin–orbit coupling, in VASP 6.6.1 (patched build r9), with plane waves to 500 eV on a 5×3×3 mesh. rVV10, which serves the forces, is left out.

VASP printed these iterations, with the energy, its change and the residuals:

```
       N       E                     dE             d eps       ncg     rms          rms(c)
DAV:   1    -0.553380890418E+03   -0.55338E+03   -0.10986E+01 10293   0.134E+01    0.772E+01
DAV:   2    -0.553090186433E+03    0.29070E+00   -0.13621E+00 12044   0.611E+00    0.478E+01
DAV:   3    -0.553094994989E+03   -0.48086E-02   -0.29452E-01 11876   0.217E+00    0.270E+00
DAV:   4    -0.553084499766E+03    0.10495E-01   -0.86789E-02 11676   0.149E+00    0.184E+00
DAV:   5    -0.553083060624E+03    0.14391E-02   -0.76399E-03 12020   0.435E-01    0.147E+00
DAV:   6    -0.553083115678E+03   -0.55054E-04   -0.63545E-04 11324   0.141E-01    0.314E-02
DAV:   7    -0.553082991335E+03    0.12434E-03   -0.35819E-05  5908   0.439E-02    0.555E-02
DAV:   8    -0.553082955988E+03    0.35347E-04   -0.20811E-05  5492   0.297E-02    0.505E-03
DAV:   9    -0.553082973325E+03   -0.17337E-04   -0.76628E-06  5444   0.158E-02    0.389E-03
DAV:  10    -0.553082970090E+03    0.32342E-05   -0.34960E-06  5204   0.170E-02
   1 F= -.55308297E+03 E0= -.55308297E+03  d E =-.396826E-50
```

Transport needs the bands' slopes within a few kT of each edge, which a uniform mesh smooths over where a valley is narrow. So the levels were found on an 8×6×4 mesh. No band bends sharply enough near an edge to need a finer spacing there. The mesh has 100 distinct k-points. 37 valence and 15 conduction bands come within 1.2 eV of the edges, and BoltzTraP2 fitted each by a Fourier series that reaches 96 Å in real space. The density, the levels and the fit took 2429 s on 16 CPUs (AMD EPYC).

These are the levels in eV that VASP returned at those k-points, beginning with the nearest to either edge. V1 is the highest valence level and C1 the lowest conduction level.

| k | V3 | V2 | V1 | C1 | C2 | C3 |
| --- | --- | --- | --- | --- | --- | --- |
| (0, 0, 0) | −2.1778 | −2.1053 | −2.0894 | 5.8290 | 5.8952 | 5.9192 |
| (0, 0, 0.5) | −2.1944 | −2.1067 | −2.0982 | 5.7893 | 5.8146 | 5.9389 |
| (0, 0.167, 0) | −2.1780 | −2.1047 | −2.0909 | 5.8319 | 5.8924 | 5.9076 |
| (0, 0.333, 0.25) | −2.1722 | −2.1111 | −2.0911 | 5.8194 | 5.8651 | 5.9314 |
| (0, 0.167, 0.25) | −2.1783 | −2.1095 | −2.0912 | 5.8187 | 5.8709 | 5.8940 |
| (0, 0.167, 0.5) | −2.1866 | −2.1098 | −2.0960 | 5.7911 | 5.8342 | 5.8975 |
| (0, 0.5, 0.5) | −2.1721 | −2.1161 | −2.0923 | 5.8063 | 5.8380 | 5.9228 |
| (0, 0.5, 0.25) | −2.1728 | −2.1098 | −2.0928 | 5.8107 | 5.8725 | 5.9100 |
| (0, 0.333, 0.5) | −2.1765 | −2.1144 | −2.0934 | 5.7993 | 5.8532 | 5.8877 |
| (0, 0, 0.25) | −2.1872 | −2.1063 | −2.0936 | 5.8103 | 5.8463 | 5.9073 |
| (0, 0.333, 0) | −2.1793 | −2.1024 | −2.0942 | 5.8383 | 5.8845 | 5.9045 |
| (0, 0.333, −0.25) | −2.1795 | −2.1059 | −2.0959 | 5.8031 | 5.8669 | 5.8953 |
| (0, 0.167, −0.25) | −2.1877 | −2.1036 | −2.0972 | 5.8031 | 5.8414 | 5.9251 |
| (0, 0.5, 0) | −2.1803 | −2.1000 | −2.0972 | 5.8421 | 5.8838 | 5.9125 |
| (0.125, 0.333, 0.25) | −2.1734 | −2.1258 | −2.1089 | 5.8284 | 5.8743 | 5.9491 |
| (0.125, 0.5, 0.25) | −2.1736 | −2.1244 | −2.1096 | 5.8303 | 5.8843 | 5.9305 |
| (0.125, 0.167, 0.25) | −2.1800 | −2.1248 | −2.1099 | 5.8221 | 5.8805 | 5.9232 |
| (0.125, 0.167, 0) | −2.1821 | −2.1208 | −2.1101 | 5.8405 | 5.9114 | 5.9146 |
| (0.125, 0, 0) | −2.1820 | −2.1213 | −2.1103 | 5.8363 | 5.9023 | 5.9252 |
| (0.125, 0.5, 0.5) | −2.1736 | −2.1307 | −2.1103 | 5.8228 | 5.8469 | 5.9383 |
| (0.125, −0.333, 0.5) | −2.1767 | −2.1294 | −2.1105 | 5.8219 | 5.8663 | 5.9026 |
| (0.125, −0.333, −0.25) | −2.1770 | −2.1260 | −2.1105 | 5.8390 | 5.8741 | 5.9369 |
| (0.125, −0.167, −0.25) | −2.1820 | −2.1255 | −2.1108 | 5.8413 | 5.8852 | 5.8945 |
| (0.125, 0.333, 0) | −2.1838 | −2.1184 | −2.1113 | 5.8539 | 5.9092 | 5.9232 |
| (0.125, −0.167, 0) | −2.1836 | −2.1204 | −2.1114 | 5.8459 | 5.8966 | 5.9273 |
| (0.125, 0.333, 0.5) | −2.1784 | −2.1284 | −2.1116 | 5.8152 | 5.8591 | 5.9204 |
| (0.125, 0, 0.25) | −2.1890 | −2.1219 | −2.1118 | 5.8225 | 5.8726 | 5.9252 |
| (0.125, 0.5, −0.25) | −2.1787 | −2.1243 | −2.1118 | 5.8318 | 5.8825 | 5.9364 |
| (0.125, −0.333, 0.25) | −2.1800 | −2.1213 | −2.1120 | 5.8289 | 5.8966 | 5.9079 |
| (0.125, 0, −0.25) | −2.1907 | −2.1228 | −2.1123 | 5.8408 | 5.8618 | 5.9157 |
| (0.125, −0.167, 0.5) | −2.1864 | −2.1256 | −2.1126 | 5.8214 | 5.8621 | 5.9070 |
| (0.125, −0.333, 0) | −2.1856 | −2.1174 | −2.1129 | 5.8614 | 5.8964 | 5.9303 |
| (0.125, 0.167, 0.5) | −2.1886 | −2.1243 | −2.1142 | 5.8125 | 5.8617 | 5.9170 |
| (0.125, −0.167, 0.25) | −2.1888 | −2.1192 | −2.1138 | 5.8279 | 5.8698 | 5.9388 |
| (0.125, 0.5, 0) | −2.1861 | −2.1155 | −2.1140 | 5.8648 | 5.9058 | 5.9353 |
| (0.125, 0.333, −0.25) | −2.1855 | −2.1203 | −2.1146 | 5.8268 | 5.8930 | 5.9156 |
| (0.125, 0.167, −0.25) | −2.1928 | −2.1192 | −2.1151 | 5.8305 | 5.8695 | 5.9372 |
| (0.125, 0, 0.5) | −2.1952 | −2.1223 | −2.1154 | 5.8201 | 5.8449 | 5.9523 |
| (0.25, 0.333, 0) | −2.1930 | −2.1553 | −2.1428 | 5.8928 | 5.9518 | 5.9637 |
| (0.25, 0.5, 0) | −2.1962 | −2.1528 | −2.1433 | 5.9179 | 5.9523 | 5.9795 |
| (0.25, 0.167, 0) | −2.1922 | −2.1564 | −2.1444 | 5.8693 | 5.9278 | 5.9599 |
| (0.25, 0.167, 0.5) | −2.1983 | −2.1549 | −2.1444 | 5.8794 | 5.9101 | 5.9718 |
| (0.25, 0.333, 0.5) | −2.1895 | −2.1547 | −2.1446 | 5.8657 | 5.8857 | 5.9729 |
| (0.25, 0.333, −0.25) | −2.2004 | −2.1554 | −2.1446 | 5.8883 | 5.9364 | 5.9726 |
| (0.25, −0.167, 0.25) | −2.1928 | −2.1511 | −2.1448 | 5.8897 | 5.9319 | 5.9786 |
| (0.25, 0, 0.25) | −2.1992 | −2.1504 | −2.1451 | 5.8719 | 5.9192 | 5.9602 |
| (0.25, 0, 0.5) | −2.1979 | −2.1559 | −2.1452 | 5.8979 | 5.9199 | 5.9809 |
| (0.25, −0.333, 0.25) | −2.1847 | −2.1508 | −2.1452 | 5.8878 | 5.9337 | 5.9742 |
| (0.25, 0.167, −0.25) | −2.2030 | −2.1565 | −2.1453 | 5.8950 | 5.9385 | 5.9651 |
| (0.25, 0.5, 0.25) | −2.1812 | −2.1500 | −2.1458 | 5.8762 | 5.9092 | 5.9830 |
| (0.25, 0.5, −0.25) | −2.1939 | −2.1548 | −2.1458 | 5.8835 | 5.9113 | 5.9781 |
| (0.25, −0.333, 0) | −2.1979 | −2.1510 | −2.1460 | 5.9116 | 5.9303 | 5.9681 |
| (0.25, 0.5, 0.5) | −2.1822 | −2.1549 | −2.1462 | 5.8642 | 5.8761 | 5.9658 |
| (0.25, 0.167, 0.25) | −2.1936 | −2.1487 | −2.1463 | 5.8575 | 5.9063 | 5.9646 |
| (0.25, −0.167, 0.5) | −2.1872 | −2.1564 | −2.1464 | 5.8867 | 5.9321 | 5.9408 |
| (0.25, 0.333, 0.25) | −2.1851 | −2.1485 | −2.1468 | 5.8618 | 5.8987 | 5.9851 |
| (0.25, 0, 0) | −2.1939 | −2.1544 | −2.1471 | 5.8637 | 5.9148 | 5.9584 |
| (0.25, −0.333, 0.5) | −2.1809 | −2.1559 | −2.1471 | 5.8708 | 5.8941 | 5.9580 |
| (0.25, 0, −0.25) | −2.1954 | −2.1576 | −2.1473 | 5.8947 | 5.9151 | 5.9426 |
| (0.25, −0.333, −0.25) | −2.1891 | −2.1548 | −2.1485 | 5.8791 | 5.9020 | 5.9577 |
| (0.25, −0.167, 0) | −2.1969 | −2.1511 | −2.1489 | 5.8809 | 5.9161 | 5.9619 |
| (0.25, −0.167, −0.25) | −2.1893 | −2.1567 | −2.1490 | 5.8800 | 5.9123 | 5.9340 |
| (0.375, 0, 0.5) | −2.1975 | −2.1759 | −2.1587 | 5.9575 | 5.9807 | 5.9967 |
| (0.375, 0.167, 0.5) | −2.2030 | −2.1724 | −2.1589 | 5.9421 | 5.9521 | 6.0041 |
| (0.375, −0.167, 0.5) | −2.1958 | −2.1759 | −2.1591 | 5.9430 | 5.9621 | 6.0068 |
| (0.375, 0.333, 0.5) | −2.2048 | −2.1692 | −2.1599 | 5.9239 | 5.9278 | 5.9956 |
| (0.375, −0.333, 0.5) | −2.1985 | −2.1722 | −2.1600 | 5.9231 | 5.9348 | 6.0119 |
| (0.375, 0, −0.25) | −2.2001 | −2.1851 | −2.1604 | 5.9443 | 5.9531 | 5.9844 |
| (0.375, 0.5, 0.5) | −2.2021 | −2.1690 | −2.1605 | 5.9158 | 5.9223 | 5.9976 |
| (0.375, 0.167, −0.25) | −2.2030 | −2.1864 | −2.1609 | 5.9545 | 5.9687 | 5.9736 |
| (0.375, 0.167, 0) | −2.2065 | −2.1839 | −2.1611 | 5.9137 | 5.9471 | 5.9984 |
| (0.375, 0.333, 0.25) | −2.2068 | −2.1688 | −2.1614 | 5.9095 | 5.9357 | 6.0027 |
| (0.375, 0.167, 0.25) | −2.2077 | −2.1663 | −2.1625 | 5.9096 | 5.9453 | 6.0004 |
| (0.375, 0.333, 0) | −2.2043 | −2.1868 | −2.1625 | 5.9261 | 5.9605 | 5.9982 |
| (0.375, 0.5, 0.25) | −2.2007 | −2.1723 | −2.1625 | 5.9180 | 5.9408 | 6.0065 |
| (0.375, −0.167, −0.25) | −2.2000 | −2.1805 | −2.1627 | 5.9302 | 5.9451 | 5.9845 |
| (0.375, 0.333, −0.25) | −2.2065 | −2.1827 | −2.1630 | 5.9408 | 5.9622 | 5.9826 |
| (0.375, 0, 0) | −2.2045 | −2.1802 | −2.1632 | 5.9120 | 5.9391 | 5.9970 |
| (0.5, 0, 0.5) | −2.2035 | −2.1746 | −2.1637 | 5.9596 | 5.9774 | 6.0092 |
| (0.375, −0.333, 0.25) | −2.1958 | −2.1742 | −2.1640 | 5.9341 | 5.9550 | 5.9902 |
| (0.5, 0.167, 0.5) | −2.2047 | −2.1737 | −2.1640 | 5.9575 | 5.9707 | 6.0119 |
| (0.5, 0.333, 0.5) | −2.2066 | −2.1716 | −2.1645 | 5.9534 | 5.9592 | 6.0188 |
| (0.375, −0.167, 0.25) | −2.1971 | −2.1714 | −2.1647 | 5.9376 | 5.9689 | 5.9818 |
| (0.375, 0, 0.25) | −2.2025 | −2.1663 | −2.1650 | 5.9205 | 5.9629 | 5.9944 |
| (0.5, 0.5, 0.5) | −2.2077 | −2.1708 | −2.1650 | 5.9521 | 5.9532 | 6.0253 |
| (0.375, 0.5, −0.25) | −2.2053 | −2.1780 | −2.1658 | 5.9312 | 5.9444 | 5.9866 |
| (0.375, −0.333, −0.25) | −2.2019 | −2.1767 | −2.1659 | 5.9267 | 5.9404 | 5.9836 |
| (0.375, 0.5, 0) | −2.2012 | −2.1844 | −2.1660 | 5.9450 | 5.9643 | 5.9791 |
| (0.5, 0, 0.25) | −2.2037 | −2.1788 | −2.1669 | 5.9514 | 5.9693 | 6.0056 |
| (0.5, 0.167, 0.25) | −2.2049 | −2.1762 | −2.1674 | 5.9514 | 5.9654 | 6.0184 |
| (0.375, −0.167, 0) | −2.2012 | −2.1770 | −2.1678 | 5.9245 | 5.9415 | 5.9874 |
| (0.5, 0.167, −0.25) | −2.2042 | −2.1814 | −2.1691 | 5.9529 | 5.9698 | 5.9835 |
| (0.375, −0.333, 0) | −2.2001 | −2.1782 | −2.1699 | 5.9462 | 5.9539 | 5.9711 |
| (0.5, 0, 0) | −2.2070 | −2.1828 | −2.1702 | 5.9473 | 5.9651 | 5.9972 |
| (0.5, 0.333, 0.25) | −2.2075 | −2.1753 | −2.1709 | 5.9503 | 5.9593 | 6.0062 |
| (0.5, 0.333, −0.25) | −2.2078 | −2.1809 | −2.1719 | 5.9487 | 5.9659 | 5.9762 |
| (0.5, 0.167, 0) | −2.2077 | −2.1839 | −2.1724 | 5.9500 | 5.9621 | 5.9893 |
| (0.5, 0.5, 0.25) | −2.2097 | −2.1773 | −2.1733 | 5.9462 | 5.9589 | 5.9890 |
| (0.5, 0.333, 0) | −2.2099 | −2.1848 | −2.1772 | 5.9497 | 5.9602 | 5.9761 |
| (0.5, 0.5, 0) | −2.2126 | −2.1832 | −2.1818 | 5.9451 | 5.9657 | 5.9677 |

BoltzTraP2 returned −2.0894 eV for the valence band's top and 5.7887 eV for the conduction band's bottom. Their difference is a gap of 7.878 eV, against 7.868 eV in the run that relaxed the cell, which had rVV10 and other settings. The gap is left as it is, with no hybrid's correction.

A series can swing between its points, so 40 further k-points beside the edges were calculated and kept out of the fit:

| k | V1 calculated | V1 fitted | C1 calculated | C1 fitted |
| --- | --- | --- | --- | --- |
| (−0.009, −0.007, 0.007) | −2.0895 | −2.0895 | 5.8291 | 5.8290 |
| (−0.007, 0.019, −0.039) | −2.0897 | −2.0897 | 5.8285 | 5.8282 |
| (0.024, −0.047, −0.024) | −2.0906 | −2.0903 | 5.8298 | 5.8299 |
| (0.044, 0.038, −0.102) | −2.0932 | −2.0935 | 5.8293 | 5.8281 |
| (−0.009, −0.007, −0.493) | −2.0983 | −2.0983 | 5.7894 | 5.7894 |
| (−0.007, 0.019, 0.461) | −2.0979 | −2.0979 | 5.7905 | 5.7905 |
| (0.024, −0.047, 0.476) | −2.0987 | −2.0987 | 5.7905 | 5.7905 |
| (0.044, 0.038, 0.398) | −2.0993 | −2.0991 | 5.7958 | 5.7960 |
| (−0.009, 0.159, 0.007) | −2.0910 | −2.0908 | 5.8319 | 5.8321 |
| (−0.007, 0.185, −0.039) | −2.0921 | −2.0922 | 5.8318 | 5.8307 |
| (0.024, 0.12, −0.024) | −2.0912 | −2.0913 | 5.8306 | 5.8300 |
| (0.044, 0.205, −0.102) | −2.0961 | −2.0966 | 5.8295 | 5.8273 |
| (−0.009, 0.159, 0.257) | −2.0913 | −2.0915 | 5.8186 | 5.8185 |
| (−0.007, 0.185, 0.211) | −2.0907 | −2.0907 | 5.8235 | 5.8239 |
| (0.024, 0.12, 0.226) | −2.0920 | −2.0919 | 5.8173 | 5.8176 |
| (0.044, 0.205, 0.148) | −2.0925 | −2.0925 | 5.8259 | 5.8274 |
| (−0.009, 0.159, −0.493) | −2.0962 | −2.0962 | 5.7910 | 5.7910 |
| (−0.007, 0.185, 0.461) | −2.0950 | −2.0949 | 5.7953 | 5.7953 |
| (0.024, 0.12, 0.476) | −2.0975 | −2.0974 | 5.7912 | 5.7913 |
| (0.044, 0.205, 0.398) | −2.0962 | −2.0961 | 5.8021 | 5.8017 |
| (−0.009, 0.159, −0.243) | −2.0971 | −2.0971 | 5.8045 | 5.8043 |
| (−0.007, 0.185, −0.289) | −2.0977 | −2.0976 | 5.7973 | 5.7974 |
| (0.024, 0.12, −0.274) | −2.0974 | −2.0978 | 5.8028 | 5.8032 |
| (0.044, 0.205, −0.352) | −2.1003 | −2.1004 | 5.7943 | 5.7943 |
| (−0.009, 0.326, 0.257) | −2.0912 | −2.0913 | 5.8197 | 5.8194 |
| (−0.007, 0.352, 0.211) | −2.0912 | −2.0914 | 5.8217 | 5.8232 |
| (0.024, 0.286, 0.226) | −2.0913 | −2.0913 | 5.8213 | 5.8217 |
| (0.044, 0.371, 0.148) | −2.0938 | −2.0941 | 5.8276 | 5.8305 |
| (−0.009, 0.326, −0.493) | −2.0936 | −2.0935 | 5.7987 | 5.7987 |
| (−0.007, 0.352, 0.461) | −2.0928 | −2.0928 | 5.8040 | 5.8035 |
| (0.024, 0.286, 0.476) | −2.0946 | −2.0946 | 5.7984 | 5.7981 |
| (0.044, 0.371, 0.398) | −2.0945 | −2.0943 | 5.8100 | 5.8084 |
| (−0.009, 0.326, −0.243) | −2.0961 | −2.0960 | 5.8041 | 5.8042 |
| (−0.007, 0.352, −0.289) | −2.0951 | −2.0951 | 5.7997 | 5.7991 |
| (0.024, 0.286, −0.274) | −2.0977 | −2.0976 | 5.7998 | 5.7996 |
| (0.044, 0.371, −0.352) | −2.0973 | −2.0973 | 5.7992 | 5.7984 |
| (−0.009, 0.493, 0.257) | −2.0929 | −2.0928 | 5.8106 | 5.8105 |
| (−0.007, −0.481, 0.211) | −2.0938 | −2.0940 | 5.8139 | 5.8150 |
| (0.024, 0.453, 0.226) | −2.0927 | −2.0927 | 5.8160 | 5.8169 |
| (0.044, −0.462, 0.148) | −2.0966 | −2.0974 | 5.8253 | 5.8281 |

Over all the bands, weighted by how near each level is to its edge, the root mean square miss is 1.8 meV, or 7% of kT at 300 K. The series overshoots the calculated edges by 1 meV at most.

### Valleys and band edges

A valley is a minimum of a band's distance from the gap. Minima with a barrier of under 15 meV between them count as one valley, which is placed at a point of symmetry if it holds one, and its depth is that of its lowest point. These lie within 0.3 eV of their edge. Copies are those that symmetry makes, less any that are joined in that way, and more copies or bands hold more carriers at the same energy.

| Carriers | k | Depth (eV) | Copies | Bands |
| --- | --- | --- | --- | --- |
| holes | (0, 0, 0) | 0.000 | 1 | 1 |
| holes | (0, 0.5, 0) | 0.011 | 1 | 1 |
| holes | (0, 0.5, 0.5) | 0.082 | 1 | 1 |
| holes | (0, 0.5, 0) | 0.114 | 1 | 1 |
| holes | (0, 0, 0) | 0.179 | 1 | 1 |
| holes | (0, 0.5, 0) | 0.212 | 1 | 1 |
| electrons | (0, 0, 0.5) | 0.000 | 1 | 1 |
| electrons | (0, 0, 0.5) | 0.026 | 1 | 1 |
| electrons | (0.014, −0.292, 0.472) | 0.091 | 2 | 1 |
| electrons | (0, 0.5, 0) | 0.124 | 1 | 1 |
| electrons | (0, 0.5, 0) | 0.202 | 1 | 1 |
| electrons | (0, 0, 0) | 0.221 | 1 | 2 |
| electrons | (0, 0, 0.5) | 0.228 | 1 | 1 |
| electrons | (0, 0, 0) | 0.262 | 1 | 1 |
| electrons | (0, 0.188, 0.25) | 0.281 | 2 | 1 |

The highest valence band is 0.09 eV wide among the calculated points, and the lowest conduction band 0.17 eV.

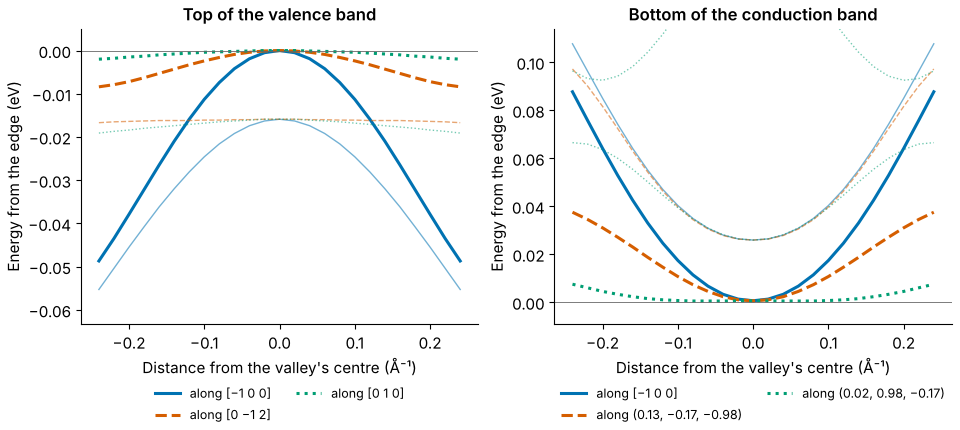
The interpolated bands of TbPrHf2F14 (F1) near each edge, in r²SCAN, along the three principal axes of that side's conductivity. Thick lines are the band at the edge, and thin ones any of the next three that come into view. The two panels have their own scales.

The band at the holes' edge, in eV from that edge, through k = (0, 0, 0):

| Distance (Å⁻¹) | Along [−1 0 0] | Along [0 −1 2] | Along [0 1 0] |
| --- | --- | --- | --- |
| −0.24 | −0.0487 | −0.0084 | −0.0020 |
| −0.22 | −0.0435 | −0.0079 | −0.0018 |
| −0.20 | −0.0379 | −0.0072 | −0.0015 |
| −0.18 | −0.0322 | −0.0063 | −0.0013 |
| −0.16 | −0.0265 | −0.0053 | −0.0010 |
| −0.14 | −0.0210 | −0.0043 | −0.0008 |
| −0.12 | −0.0159 | −0.0033 | −0.0006 |
| −0.10 | −0.0113 | −0.0024 | −0.0004 |
| −0.08 | −0.0074 | −0.0016 | −0.0003 |
| −0.06 | −0.0042 | −0.0009 | −0.0002 |
| −0.04 | −0.0019 | −0.0004 | −0.0001 |
| −0.02 | −0.0005 | −0.0001 | 0.0000 |
| 0.00 | 0.0000 | 0.0000 | 0.0000 |
| 0.02 | −0.0005 | −0.0001 | 0.0000 |
| 0.04 | −0.0019 | −0.0004 | −0.0001 |
| 0.06 | −0.0042 | −0.0009 | −0.0002 |
| 0.08 | −0.0074 | −0.0016 | −0.0003 |
| 0.10 | −0.0113 | −0.0024 | −0.0004 |
| 0.12 | −0.0159 | −0.0033 | −0.0006 |
| 0.14 | −0.0210 | −0.0043 | −0.0008 |
| 0.16 | −0.0265 | −0.0053 | −0.0010 |
| 0.18 | −0.0322 | −0.0063 | −0.0013 |
| 0.20 | −0.0379 | −0.0072 | −0.0015 |
| 0.22 | −0.0435 | −0.0079 | −0.0018 |
| 0.24 | −0.0487 | −0.0084 | −0.0020 |

Its rise is its mean move away from the gap at ±0.04 Å⁻¹, and a parabola has m/mₑ = 3.81 eV Å² × k² over that rise. These masses are the fitted series' at this one point, and the next section's average over all the warm carriers. A rise that is smaller than the fit's miss of 1.8 meV gives only a rough one.

| Along | Rise (meV) | Mass (mₑ) |
| --- | --- | --- |
| [−1 0 0] | 1.90 | 3.2 |
| [0 −1 2] | 0.40 | 15 |
| [0 1 0] | 0.10 | flat |

The band at the electrons' edge, in eV from that edge, through k = (0, 0, 0.5):

| Distance (Å⁻¹) | Along [−1 0 0] | Along (0.13, −0.17, −0.98) | Along (0.02, 0.98, −0.17) |
| --- | --- | --- | --- |
| −0.24 | 0.0877 | 0.0375 | 0.0075 |
| −0.22 | 0.0758 | 0.0345 | 0.0060 |
| −0.20 | 0.0641 | 0.0310 | 0.0045 |
| −0.18 | 0.0529 | 0.0271 | 0.0033 |
| −0.16 | 0.0425 | 0.0230 | 0.0023 |
| −0.14 | 0.0330 | 0.0187 | 0.0015 |
| −0.12 | 0.0246 | 0.0146 | 0.0010 |
| −0.10 | 0.0174 | 0.0107 | 0.0007 |
| −0.08 | 0.0114 | 0.0073 | 0.0005 |
| −0.06 | 0.0067 | 0.0045 | 0.0005 |
| −0.04 | 0.0033 | 0.0023 | 0.0005 |
| −0.02 | 0.0013 | 0.0010 | 0.0006 |
| 0.00 | 0.0006 | 0.0006 | 0.0006 |
| 0.02 | 0.0013 | 0.0010 | 0.0006 |
| 0.04 | 0.0033 | 0.0023 | 0.0005 |
| 0.06 | 0.0067 | 0.0045 | 0.0005 |
| 0.08 | 0.0114 | 0.0073 | 0.0005 |
| 0.10 | 0.0174 | 0.0107 | 0.0007 |
| 0.12 | 0.0246 | 0.0146 | 0.0010 |
| 0.14 | 0.0330 | 0.0187 | 0.0015 |
| 0.16 | 0.0425 | 0.0230 | 0.0023 |
| 0.18 | 0.0529 | 0.0271 | 0.0033 |
| 0.20 | 0.0641 | 0.0310 | 0.0045 |
| 0.22 | 0.0758 | 0.0345 | 0.0060 |
| 0.24 | 0.0877 | 0.0375 | 0.0075 |

Its rises and masses are found in the same way. A rise that is smaller than the fit's miss gives only a rough mass.

| Along | Rise (meV) | Mass (mₑ) |
| --- | --- | --- |
| [−1 0 0] | 2.70 | 2.3 |
| (0.13, −0.17, −0.98) | 1.70 | 3.6 |
| (0.02, 0.98, −0.17) | −0.10 | flat |

### Effective masses

The mass that counts for conduction averages over every valley and band that the carriers occupy. With one time τ between collisions, σ = ne²τ/m, so the calculated σ/τ and n give the tensor 1/m without any knowledge of τ.

For holes at 300 K, BoltzTraP2 returned these densities and conductivities, with σ/τ in 10¹⁶ S/(m s):

| Fermi level into the band (eV) | Holes per cm³ | xx | xy | xz | yy | yz | zz |
| --- | --- | --- | --- | --- | --- | --- | --- |
| −0.310 | 1.01×10¹⁶ | 0.0035 | 0.0000 | 0.0000 | 0.0000 | 0.0000 | 0.0002 |
| −0.290 | 2.19×10¹⁶ | 0.0076 | 0.0000 | 0.0000 | 0.0001 | 0.0000 | 0.0004 |
| −0.270 | 4.74×10¹⁶ | 0.0165 | −0.0001 | 0.0000 | 0.0002 | −0.0001 | 0.0008 |
| −0.250 | 1.03×10¹⁷ | 0.0358 | −0.0001 | 0.0000 | 0.0005 | −0.0002 | 0.0016 |
| −0.230 | 2.23×10¹⁷ | 0.0777 | −0.0003 | 0.0000 | 0.0010 | −0.0004 | 0.0036 |
| −0.210 | 4.83×10¹⁷ | 0.1684 | −0.0006 | 0.0000 | 0.0021 | −0.0008 | 0.0077 |
| −0.190 | 1.05×10¹⁸ | 0.3649 | −0.0012 | 0.0000 | 0.0046 | −0.0016 | 0.0168 |
| −0.170 | 2.27×10¹⁸ | 0.7906 | −0.0026 | −0.0001 | 0.0099 | −0.0036 | 0.0363 |
| −0.150 | 4.91×10¹⁸ | 1.7119 | −0.0056 | −0.0002 | 0.0215 | −0.0077 | 0.0787 |
| −0.130 | 1.06×10¹⁹ | 3.7018 | −0.0122 | −0.0004 | 0.0465 | −0.0166 | 0.1701 |
| −0.110 | 2.30×10¹⁹ | 7.9823 | −0.0263 | −0.0010 | 0.1004 | −0.0356 | 0.3668 |
| −0.090 | 4.95×10¹⁹ | 17.1094 | −0.0564 | −0.0027 | 0.2155 | −0.0753 | 0.7862 |

Between those rows, the 1.0×10¹⁷ holes per cm³ of a net doping of 10¹⁷ have this σ/τ, in the same unit:

```
    0.034861    -0.000115    -0.000003
   -0.000115     0.000438    -0.000157
   -0.000003    -0.000157     0.001602
```

Dividing by ne²/mₑ = 0.2818, also in that unit, gives 1/m in 1/mₑ:

```
    0.12371    -0.00041    -0.00001
   -0.00041     0.00155    -0.00056
   -0.00001    -0.00056     0.00568
```

Its principal masses are 8.1 along [1 0 0], over 30 along [0 −1 2] and over 30 along [0 1 0]. The conductivity mass of grains side by side is their harmonic mean, 22.9 mₑ. The Fermi level lies 0.251 eV from the edge, inside the gap, where one parabolic band of free electrons would hold 1.54×10¹⁵ per cm³. The density-of-states mass is therefore (1.00×10¹⁷/1.54×10¹⁵)^(2/3) = 16.2 mₑ.

With four different tenths of the k-points left out of the fit, though never the two at the edges, the conductivity mass is 22.95, 22.93, 22.93 and 22.92. Its largest change, 0.038 mₑ, is taken as the error from the sampling.

For electrons at 300 K, BoltzTraP2 returned these densities and conductivities, with σ/τ in 10¹⁶ S/(m s):

| Fermi level into the band (eV) | Electrons per cm³ | xx | xy | xz | yy | yz | zz |
| --- | --- | --- | --- | --- | --- | --- | --- |
| −0.280 | 1.03×10¹⁶ | 0.0070 | −0.0001 | 0.0005 | 0.0010 | 0.0004 | 0.0035 |
| −0.260 | 2.23×10¹⁶ | 0.0151 | −0.0001 | 0.0010 | 0.0023 | 0.0009 | 0.0076 |
| −0.240 | 4.83×10¹⁶ | 0.0328 | −0.0002 | 0.0022 | 0.0049 | 0.0020 | 0.0165 |
| −0.220 | 1.05×10¹⁷ | 0.0712 | −0.0005 | 0.0048 | 0.0107 | 0.0044 | 0.0357 |
| −0.200 | 2.27×10¹⁷ | 0.1542 | −0.0012 | 0.0105 | 0.0231 | 0.0096 | 0.0773 |
| −0.180 | 4.92×10¹⁷ | 0.3342 | −0.0025 | 0.0227 | 0.0501 | 0.0208 | 0.1676 |
| −0.160 | 1.07×10¹⁸ | 0.7241 | −0.0054 | 0.0492 | 0.1086 | 0.0450 | 0.3630 |
| −0.140 | 2.31×10¹⁸ | 1.5681 | −0.0117 | 0.1065 | 0.2353 | 0.0974 | 0.7859 |
| −0.120 | 4.99×10¹⁸ | 3.3916 | −0.0253 | 0.2300 | 0.5091 | 0.2104 | 1.6988 |
| −0.100 | 1.08×10¹⁹ | 7.3172 | −0.0545 | 0.4946 | 1.0990 | 0.4528 | 3.6606 |
| −0.080 | 2.32×10¹⁹ | 15.7023 | −0.1160 | 1.0540 | 2.3618 | 0.9660 | 7.8349 |
| −0.060 | 4.94×10¹⁹ | 33.3221 | −0.2424 | 2.2036 | 5.0274 | 2.0241 | 16.5365 |

Between those rows, the 1.0×10¹⁷ electrons per cm³ of a net doping of 10¹⁷ have this σ/τ, in the same unit:

```
    0.067994    -0.000510     0.004624
   -0.000510     0.010200     0.004228
    0.004624     0.004228     0.034092
```

Dividing by ne²/mₑ = 0.2818, also in that unit, gives 1/m in 1/mₑ:

```
    0.24129    -0.00181     0.01641
   -0.00181     0.03619     0.01500
    0.01641     0.01500     0.12098
```

Its principal masses are 4.1 along [1 0 0], 8.2 along (−0.13, 0.17, 0.98) and 30 along (0.02, 0.98, −0.17). The conductivity mass of grains side by side is their harmonic mean, 7.53 mₑ. The Fermi level lies 0.221 eV from the edge, inside the gap, where one parabolic band of free electrons would hold 4.83×10¹⁵ per cm³. The density-of-states mass is therefore (1.00×10¹⁷/4.83×10¹⁵)^(2/3) = 7.54 mₑ.

With four different tenths of the k-points left out of the fit, though never the two at the edges, the conductivity mass is 7.569, 7.605, 7.577 and 7.605. Its largest change, 0.076 mₑ, is taken as the error from the sampling. BoltzTraP2's four fits and sums, for both carriers, took 31 s on 4 CPUs (Intel Xeon @ 2.80GHz).

Hotter carriers reach further from the edge, where a band is no longer a parabola and other valleys begin:

| Carriers | T (K) | Lightest | Middle | Heaviest | Conductivity mass | Density-of-states mass |
| --- | --- | --- | --- | --- | --- | --- |
| holes | 300 | 8.08 | over 30 | over 30 | 22.9 | 16.2 |
| holes | 600 | 17.6 | over 30 | over 30 | over 30 | 14.2 |
| holes | 900 | 27.3 | over 30 | over 30 | over 30 | 12.6 |
| electrons | 300 | 4.11 | 8.23 | 29.8 | 7.53 | 7.54 |
| electrons | 600 | 7.02 | 15.6 | over 30 | 12.9 | 8.25 |
| electrons | 900 | 11.5 | 24.8 | over 30 | 20.7 | 8.83 |

### Polarons

A carrier in a polar crystal polarises the ions round it, and drags that cloud along. The coupling comes from the gap between the electronic permittivity ε∞ and the static one ε₀, which were calculated with the infrared response:

```
    2.230     0.001     0.000
    0.001     2.239     0.007
    0.000     0.007     2.249
```

```
    7.486     0.173     0.061
    0.173     6.627     0.269
    0.061     0.269     7.618
```

For long waves along x, y and z the longitudinal modes are the zeros of ε(ω), and each contributes a part of 1/ε∞ − 1/ε₀, here divided by three for the mean over the directions. The strongest are:

| Wave along | Energy (meV) | Frequency (THz) | Part of 1/ε∞ − 1/ε₀ |
| --- | --- | --- | --- |
| x | 74.1 | 17.92 | 0.0596 |
| z | 75.7 | 18.30 | 0.0557 |
| y | 75.3 | 18.22 | 0.0309 |
| y | 72.4 | 17.50 | 0.0178 |
| y | 31.4 | 7.60 | 0.0105 |
| z | 36.8 | 8.89 | 0.0102 |
| y | 76.5 | 18.49 | 0.0100 |
| x | 28.9 | 6.99 | 0.0081 |
| z | 28.4 | 6.86 | 0.0079 |
| z | 31.3 | 7.57 | 0.0074 |
| y | 32.4 | 7.84 | 0.0073 |
| z | 32.6 | 7.87 | 0.0073 |
| y | 31.9 | 7.72 | 0.0059 |
| x | 30.3 | 7.33 | 0.0055 |
| x | 26.5 | 6.40 | 0.0044 |
| x | 25.5 | 6.17 | 0.0043 |
| y | 29.0 | 7.00 | 0.0037 |
| x | 50.9 | 12.30 | 0.0033 |
| x | 32.1 | 7.77 | 0.0033 |
| z | 32.0 | 7.73 | 0.0031 |
| x | 20.8 | 5.02 | 0.0024 |
| y | 13.8 | 3.33 | 0.0022 |
| z | 34.0 | 8.21 | 0.0021 |
| x | 32.3 | 7.81 | 0.0019 |
| y | 23.1 | 5.59 | 0.0018 |
| y | 78.2 | 18.90 | 0.0017 |
| x | 8.2 | 1.97 | 0.0017 |
| x | 22.5 | 5.44 | 0.0014 |
| y | 13.0 | 3.15 | 0.0013 |

All of them add up to 0.3080. They are replaced by the one phonon that a slow carrier would absorb as often, which is 44.6 meV at 300 K.

For holes, with their conductivity mass at 300 K, Fröhlich's coupling is α = (1/ε∞ − 1/ε₀) √(m Ry/ħω) = 0.3080 × √(22.9 × 13.606/0.0446) = 25.74. Feynman's model ties the carrier by a spring to a second particle that stands for the cloud, and chooses its two frequencies v and w, in units of ω, to make the energy least. At 0 K they are 91.98 and 1.02, which binds the polaron by 3260 meV. At 300 K the free energy is least for 94.79 and 1.11. The length √(ħ/mω) is 2.7 Å, so the radius is 2.7 × √(3v/(2(v² − w²))) = 0.34 Å. That is under 5 Å, no more than a few bonds, so the continuum fails: its binding isn't to be believed, and its mass and mobility aren't given. Such a carrier is likely to trap itself on one site and move by hopping.

For electrons, with their conductivity mass at 300 K, Fröhlich's coupling is α = (1/ε∞ − 1/ε₀) √(m Ry/ħω) = 0.3080 × √(7.53 × 13.606/0.0446) = 14.76. Feynman's model ties the carrier by a spring to a second particle that stands for the cloud, and chooses its two frequencies v and w, in units of ω, to make the energy least. At 0 K they are 29.06 and 1.08, which binds the polaron by 1160 meV. At 300 K the free energy is least for 32.09 and 1.35. The length √(ħ/mω) is 4.8 Å, so the radius is 4.8 × √(3v/(2(v² − w²))) = 1.0 Å. That is under 5 Å, no more than a few bonds, so the continuum fails: its binding isn't to be believed, and its mass and mobility aren't given. Such a carrier is likely to trap itself on one site and move by hopping.

| Carriers | T (K) | Phonon (meV) | α | v | w | Radius (Å) |
| --- | --- | --- | --- | --- | --- | --- |
| holes | 300 | 44.6 | 25.74 | 94.79 | 1.11 | 0.34 |
| holes | 600 | 46.7 | 25.15 | 92.25 | 1.55 | 0.34 |
| holes | 900 | 47.0 | 25.08 | 93.45 | 2.36 | 0.34 |
| electrons | 300 | 44.6 | 14.76 | 32.09 | 1.35 | 1.0 |
| electrons | 600 | 46.7 | 14.42 | 32.81 | 2.46 | 1.0 |
| electrons | 900 | 47.0 | 14.38 | 35.08 | 4.28 | 0.97 |

The model takes one round, parabolic band, with its mass at 300 K in every row, and one phonon, and leaves out the short-range pull of the lattice, which can trap a carrier even where the radius is large.

### The undoped crystal, and its dopants

A band holds carriers as N = 2(m kT/2πħ²)^(3/2) levels at its edge would, with m the density-of-states mass above. Heat then excites nᵢ = √(N_c N_v) exp(−E_g/2kT) of each kind. The gap is 7.878 eV, as these bands have it, with no hybrid's correction, which may make nᵢ too high, and is kept at its value for atoms at rest.

| T (K) | N_c (per cm³) | N_v (per cm³) | E_g/2kT | nᵢ (per cm³) | Fermi level above the valence top (eV) |
| --- | --- | --- | --- | --- | --- |
| 300 | 5.20×10²⁰ | 1.63×10²¹ | 152.37 | 6.17×10⁻⁴⁶ | 3.954 |
| 600 | 1.68×10²¹ | 3.78×10²¹ | 76.18 | 2.07×10⁻¹² | 3.960 |
| 900 | 3.42×10²¹ | 5.82×10²¹ | 50.79 | 0.391 | 3.960 |

A singly charged acceptor that kept the band's shape would hold one of its holes as a hydrogen atom does. With the mean static permittivity of 7.243, it is bound by 13.606 eV × 22.9/7.243² = 5940 meV, at a radius of 0.529 Å × 7.243/22.9 = 0.17 Å. That is under 5 Å, too small for this picture, so the real level depends on the dopant and is likely to be deep.

A singly charged donor that kept the band's shape would hold one of its electrons as a hydrogen atom does. With the mean static permittivity of 7.243, it is bound by 13.606 eV × 7.53/7.243² = 1950 meV, at a radius of 0.529 Å × 7.243/7.53 = 0.51 Å. That is under 5 Å, too small for this picture, so the real level depends on the dopant and is likely to be deep.

### Limits

A mass's error bar is its largest change when a tenth of the k-points is left out of the fit. That covers the sampling alone, and not the functional or the model. Two of the holes' bands meet within 0.1 eV of the edge. The series rounds such a crossing, which can move the mass by more than its error bar. Spin–orbit coupling is left out of F1-2, though heavy elements make up much of a band edge in the run that relaxed the cell, so that side's mass is uncertain. The 4f electrons are held in the core, so their levels and moments, which may trap or scatter carriers, are left out. No Boltzmann mobility is given for holes. The holes' conductivity mass is over 3 electron masses, so they would go only about an atomic spacing between collisions, and band transport doesn't describe them. No Boltzmann mobility is given for electrons. The electrons' conductivity mass is over 3 electron masses, so they would go only about an atomic spacing between collisions, and band transport doesn't describe them. Whether the crystal can be doped is a question for its defects.

## Thermoelectric transport in TbPrHf2F14 (F1)

The bands are VASP's, in r²SCAN, with a Hubbard U where the polymorph has one.

The values are those of one ordering, F1-2, which stands for 68% of the polymorph at 300 K. The other orderings are left out, and so is the scattering by disorder. The bands, and any rates of scattering, are those of the calculation of the carriers.

### From the bands alone

The Seebeck coefficient S is the mean entropy that a carrier takes with it, over its charge. It depends on how the time between collisions changes with energy, and not on its size, so with few carriers, all of one kind, the bands nearly settle it. Rigid bands are filled to each doping. Two simple models show how much it hangs on the scattering: one time for all carriers, and a rate in proportion to the density of states, as sound waves give. σ/τ is the conductivity for each second of that one time. A mean S is tr(σS)/tr σ, in which each direction counts by its conductivity, so off-diagonal terms can put it outside the three entries shown. The second model's rate can turn the sign of S, which is that model's doing and no prediction. Where heat excites about as many carriers as the doping gives, electrons and holes cancel in S, which then hangs on the gap and on the ratio of their times.

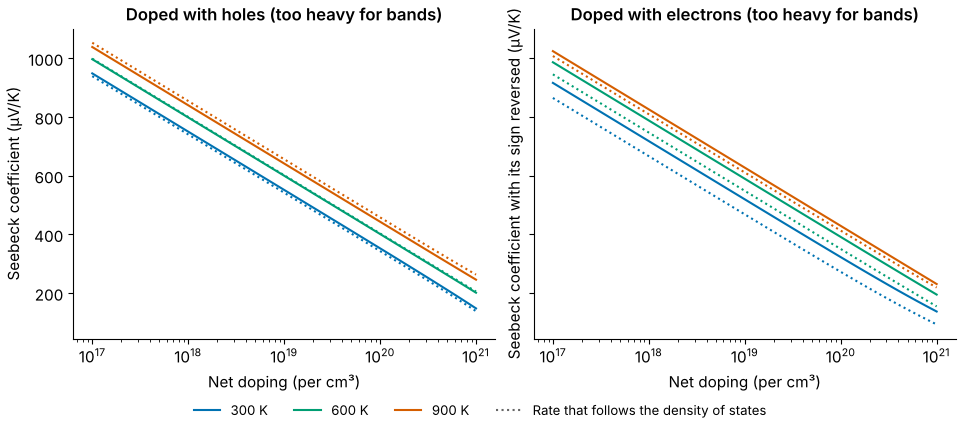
The Seebeck coefficient of TbPrHf2F14 (F1) from its bands alone, for grains side by side. Solid lines give every carrier the same time between collisions, and dotted ones a rate of scattering in proportion to the density of states. Where the carriers are too heavy for bands, the values are only formal.

With holes, which are too heavy for band transport, so that these are formal values, BoltzTraP2's sums give the following, with S in μV/K:

| T (K) | Net doping per cm³ | Fermi level into the band (eV) | S xx | S yy | S zz | Mean S | Mean S in the second model | σ/τ (S/(m s)) |
| --- | --- | --- | --- | --- | --- | --- | --- | --- |
| 300 | 10¹⁷ | −0.251 | +946 | +1016 | +990 | +949 | +939 | 1.23×10¹⁴ |
| 300 | 3×10¹⁷ | −0.222 | +852 | +921 | +896 | +854 | +845 | 3.69×10¹⁴ |
| 300 | 10¹⁸ | −0.191 | +748 | +817 | +792 | +750 | +741 | 1.23×10¹⁵ |
| 300 | 3×10¹⁸ | −0.163 | +653 | +723 | +697 | +656 | +646 | 3.69×10¹⁵ |
| 300 | 10¹⁹ | −0.132 | +549 | +619 | +594 | +552 | +542 | 1.23×10¹⁶ |
| 300 | 3×10¹⁹ | −0.103 | +455 | +525 | +499 | +457 | +448 | 3.67×10¹⁶ |
| 300 | 10²⁰ | −0.071 | +350 | +422 | +396 | +353 | +343 | 1.21×10¹⁷ |
| 300 | 3×10²⁰ | −0.042 | +254 | +330 | +304 | +257 | +248 | 3.51×10¹⁷ |
| 300 | 10²¹ | −0.006 | +144 | +236 | +210 | +148 | +139 | 1.03×10¹⁸ |
| 600 | 10¹⁷ | −0.545 | +992 | +1063 | +1046 | +997 | +999 | 5.83×10¹³ |
| 600 | 3×10¹⁷ | −0.488 | +897 | +968 | +952 | +902 | +904 | 1.75×10¹⁴ |
| 600 | 10¹⁸ | −0.426 | +794 | +865 | +848 | +799 | +800 | 5.83×10¹⁴ |
| 600 | 3×10¹⁸ | −0.369 | +699 | +770 | +753 | +704 | +706 | 1.75×10¹⁵ |
| 600 | 10¹⁹ | −0.307 | +595 | +666 | +650 | +600 | +602 | 5.83×10¹⁵ |
| 600 | 3×10¹⁹ | −0.250 | +500 | +571 | +555 | +506 | +507 | 1.74×10¹⁶ |
| 600 | 10²⁰ | −0.187 | +396 | +468 | +451 | +402 | +404 | 5.76×10¹⁶ |
| 600 | 3×10²⁰ | −0.129 | +301 | +373 | +356 | +307 | +309 | 1.68×10¹⁷ |
| 600 | 10²¹ | −0.063 | +196 | +268 | +252 | +202 | +206 | 5.13×10¹⁷ |
| 900 | 10¹⁷ | −0.851 | +1032 | +1128 | +1074 | +1039 | +1053 | 3.85×10¹³ |
| 900 | 3×10¹⁷ | −0.766 | +938 | +1033 | +979 | +944 | +959 | 1.16×10¹⁴ |
| 900 | 10¹⁸ | −0.672 | +834 | +929 | +875 | +840 | +855 | 3.85×10¹⁴ |
| 900 | 3×10¹⁸ | −0.587 | +739 | +835 | +781 | +746 | +760 | 1.16×10¹⁵ |
| 900 | 10¹⁹ | −0.494 | +636 | +731 | +677 | +642 | +656 | 3.85×10¹⁵ |
| 900 | 3×10¹⁹ | −0.408 | +541 | +636 | +582 | +547 | +562 | 1.15×10¹⁶ |
| 900 | 10²⁰ | −0.315 | +437 | +533 | +478 | +443 | +458 | 3.82×10¹⁶ |
| 900 | 3×10²⁰ | −0.228 | +343 | +439 | +383 | +349 | +364 | 1.13×10¹⁷ |
| 900 | 10²¹ | −0.130 | +240 | +337 | +279 | +246 | +263 | 3.54×10¹⁷ |

With four different tenths of the k-points left out of the fit, the mean S at 300 K and 10¹⁹ holes per cm³ is +551.8, +551.7, +551.9 and +551.8.

With electrons, which are too heavy for band transport, so that these are formal values, BoltzTraP2's sums give the following, with S in μV/K:

| T (K) | Net doping per cm³ | Fermi level into the band (eV) | S xx | S yy | S zz | Mean S | Mean S in the second model | σ/τ (S/(m s)) |
| --- | --- | --- | --- | --- | --- | --- | --- | --- |
| 300 | 10¹⁷ | −0.221 | −922 | −953 | −904 | −916 | −865 | 3.74×10¹⁴ |
| 300 | 3×10¹⁷ | −0.193 | −827 | −858 | −809 | −822 | −770 | 1.12×10¹⁵ |
| 300 | 10¹⁸ | −0.162 | −724 | −754 | −705 | −718 | −667 | 3.74×10¹⁵ |
| 300 | 3×10¹⁸ | −0.133 | −629 | −659 | −611 | −623 | −572 | 1.12×10¹⁶ |
| 300 | 10¹⁹ | −0.102 | −525 | −556 | −507 | −520 | −469 | 3.73×10¹⁶ |
| 300 | 3×10¹⁹ | −0.073 | −431 | −461 | −413 | −425 | −375 | 1.12×10¹⁷ |
| 300 | 10²⁰ | −0.041 | −328 | −358 | −311 | −323 | −273 | 3.66×10¹⁷ |
| 300 | 3×10²⁰ | −0.009 | −236 | −266 | −221 | −232 | −183 | 1.05×10¹⁸ |
| 300 | 10²¹ | +0.033 | −138 | −166 | −130 | −138 | −94 | 3.10×10¹⁸ |
| 600 | 10¹⁷ | −0.503 | −985 | −1009 | −984 | −987 | −946 | 2.19×10¹⁴ |
| 600 | 3×10¹⁷ | −0.446 | −890 | −914 | −889 | −892 | −851 | 6.56×10¹⁴ |
| 600 | 10¹⁸ | −0.384 | −786 | −811 | −785 | −788 | −747 | 2.18×10¹⁵ |
| 600 | 3×10¹⁸ | −0.327 | −692 | −716 | −690 | −694 | −652 | 6.55×10¹⁵ |
| 600 | 10¹⁹ | −0.265 | −588 | −612 | −587 | −590 | −549 | 2.18×10¹⁶ |
| 600 | 3×10¹⁹ | −0.208 | −493 | −518 | −492 | −495 | −454 | 6.53×10¹⁶ |
| 600 | 10²⁰ | −0.145 | −389 | −414 | −389 | −392 | −351 | 2.16×10¹⁷ |
| 600 | 3×10²⁰ | −0.086 | −295 | −319 | −295 | −298 | −257 | 6.30×10¹⁷ |
| 600 | 10²¹ | −0.018 | −192 | −215 | −194 | −195 | −155 | 1.92×10¹⁸ |
| 900 | 10¹⁷ | −0.810 | −1019 | −1042 | −1028 | −1025 | −1008 | 1.36×10¹⁴ |
| 900 | 3×10¹⁷ | −0.725 | −925 | −947 | −933 | −930 | −913 | 4.09×10¹⁴ |
| 900 | 10¹⁸ | −0.631 | −821 | −843 | −830 | −826 | −810 | 1.36×10¹⁵ |
| 900 | 3×10¹⁸ | −0.546 | −726 | −748 | −735 | −732 | −715 | 4.08×10¹⁵ |
| 900 | 10¹⁹ | −0.452 | −622 | −645 | −631 | −628 | −611 | 1.36×10¹⁶ |
| 900 | 3×10¹⁹ | −0.367 | −528 | −550 | −537 | −533 | −517 | 4.07×10¹⁶ |
| 900 | 10²⁰ | −0.273 | −424 | −446 | −433 | −429 | −413 | 1.35×10¹⁷ |
| 900 | 3×10²⁰ | −0.187 | −329 | −351 | −339 | −335 | −320 | 3.97×10¹⁷ |
| 900 | 10²¹ | −0.089 | −225 | −248 | −236 | −231 | −219 | 1.24×10¹⁸ |

With four different tenths of the k-points left out of the fit, the mean S at 300 K and 10¹⁹ electrons per cm³ is −519.1, −518.9, −519.8 and −519.0.

### Limits

The error bar on a Seebeck coefficient from the bands alone is its largest change when a tenth of the k-points is left out of the fit. That covers the sampling alone, and not the functional or the model. Two of the holes' bands meet within 0.1 eV of the edge. The series rounds such a crossing, which can move the mass by more than its error bar. Spin–orbit coupling is left out of F1-2, though heavy elements make up much of a band edge in the run that relaxed the cell, so that side's mass is uncertain. The 4f electrons are held in the core, so their levels and moments, which may trap or scatter carriers, are left out. No power factor is given for holes. The holes' conductivity mass is over 3 electron masses, so they would go only about an atomic spacing between collisions, and band transport doesn't describe them. No power factor is given for electrons. The electrons' conductivity mass is over 3 electron masses, so they would go only about an atomic spacing between collisions, and band transport doesn't describe them. The holes are so heavy that they may hop, and the Seebeck coefficient of a band then doesn't apply. The electrons are so heavy that they may hop, and the Seebeck coefficient of a band then doesn't apply. The bands are taken as rigid, and as they are at 0 K. Whether the crystal can be doped so far, or survives these temperatures, isn't decided here.

## The gap against temperature of TbPrHf2F14 in polymorph F1

Structure: F1-2 (P-1), 36 atoms, which stands for 68% of the polymorph's weight at 300 K; these results are for that ordering alone
4f electrons kept in the core: Pr and Tb

Atoms move even at 0 K, and that moves the band edges. The shift is found here by freezing the motion. In a supercell every phonon is given its root mean square amplitude at a temperature, with a random sign, and DFT gives the levels of that one arrangement. Each pattern of signs is calculated forward and reversed, which cancels every term that is odd in the displacements, and several patterns show how much is left of the cross terms between modes. The same signs serve at every temperature. Freezing the atoms is sound between levels that lie far more than a phonon's energy apart, and is rough for closer ones.

The levels are from VASP with r²SCAN+rVV10 at a cutoff of 500 eV. The density is summed at the one wave vector (¼, ¼, ¼) of the supercell, which can split degenerate levels a little, and the wave vectors of the band edges are added with no weight. The weighted point alone sets the Fermi level, so the occupations that VASP prints at the others mean nothing, and the edges are found by counting bands. Only differences from the same supercell at rest are used. A single edge's shift is measured from the cell's mean electrostatic potential, and only the gap's is free of that reference.

### The supercells and their phonons

A displaced supercell samples only the phonons whose waves fit it, so it should be wide in every direction. Among the multiples of the cell of its size, the roundest was taken, and a smaller one to show how much the size matters.

| Supercell | Atoms | Rows, in the cell's vectors | Lengths (Å) | Volume (Å³) |
| --- | --- | --- | --- | --- |
| Main | 72 | 1 −1 0; 1 1 0; 0 0 1 | 10.69, 10.70, 11.33 | 1109 |
| Small | 36 | 1 0 0; 0 1 0; 0 0 1 | 5.63, 9.10, 11.33 | 555 |

The phonons come from PET-MAD, a potential learned from r²SCAN, which is the one meant here unless another is named, by displacements of 0.02 Å at DFT's lattice. Its atoms were first relaxed, and moved by at most 0.130 Å. The modes are then laid on DFT's own positions. All of that took 106 s of wall time on 16 virtual x86-64 CPUs (AMD EPYC), loading included. The main supercell has 213 modes besides the translations, all real. Their frequencies in THz are:

```
1.34 1.41 1.44 1.45 1.52 1.54 1.61 1.70 1.83 1.85 1.88 1.92 1.99 2.04 2.06 2.10
2.18 2.20 2.22 2.31 2.34 2.36 2.43 2.47 2.47 2.49 2.50 2.58 2.62 2.74 2.78 2.84
2.92 2.94 2.98 3.00 3.11 3.13 3.23 3.25 3.29 3.35 3.39 3.42 3.44 3.47 3.55 3.58
3.63 3.64 3.67 3.69 3.69 3.73 3.74 3.77 3.92 3.92 3.94 4.00 4.02 4.04 4.05 4.15
4.17 4.19 4.23 4.23 4.24 4.27 4.32 4.37 4.45 4.45 4.46 4.54 4.57 4.68 4.70 4.74
4.78 4.79 4.81 4.86 4.88 4.93 4.95 4.97 5.00 5.05 5.05 5.16 5.16 5.25 5.29 5.30
5.35 5.37 5.44 5.51 5.57 5.59 5.80 5.88 5.90 5.91 5.93 5.94 5.99 6.00 6.25 6.29
6.29 6.34 6.36 6.37 6.38 6.48 6.51 6.57 6.57 6.57 6.62 6.65 6.81 6.90 6.96 7.03
7.06 7.07 7.08 7.12 7.22 7.24 7.29 7.31 7.40 7.42 7.45 7.47 7.50 7.63 7.68 7.69
7.70 7.73 7.78 7.87 8.00 8.09 8.12 8.16 8.19 8.22 8.22 8.30 8.57 9.57 9.69 10.32
10.34 10.38 10.56 10.91 11.20 13.18 13.21 13.21 13.22 13.25 13.35 13.40 13.42 13.47 13.52 13.57
13.58 13.59 13.59 13.70 13.72 13.94 14.04 14.14 14.16 14.30 14.42 14.43 14.44 14.45 14.62 14.65
14.67 14.68 14.71 14.82 14.94 14.96 15.92 15.97 15.99 16.32 16.33 16.39 16.54 18.15 18.20 18.23
18.30 18.32 18.32 18.38 18.50
```

A mode of angular frequency ω has the mean square amplitude σ² = (ħ/2ω) coth(ħω/2kT), in coordinates weighted by the square root of the mass. Summed over the modes, that gives each element's root mean square displacement along one axis, in pm:

| T (K) | F | Pr | Tb | Hf |
| --- | --- | --- | --- | --- |
| 0 | 7.0 | 3.1 | 3.0 | 2.9 |
| 75 | 8.0 | 3.7 | 3.7 | 3.6 |
| 150 | 10.0 | 4.8 | 4.8 | 4.8 |
| 300 | 13.4 | 6.6 | 6.6 | 6.6 |
| 600 | 18.7 | 9.3 | 9.3 | 9.3 |

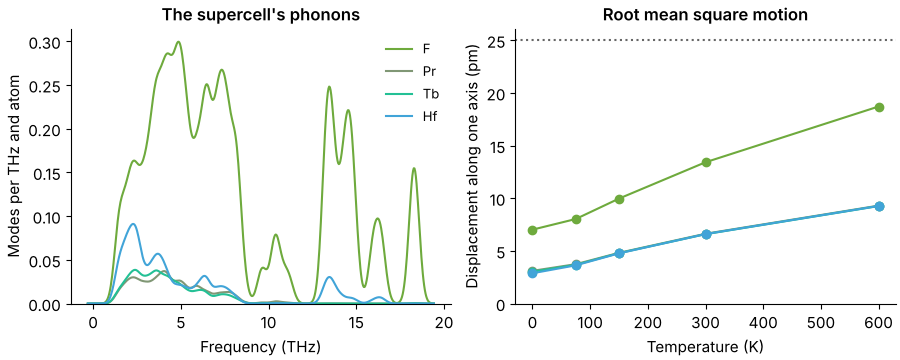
The phonons from which the supercell of 72 atoms is displaced, divided among the elements by their shares of each mode's kinetic energy (left), and each element's harmonic motion (right). Temperatures at which any element passes the dotted line aren't used.

Harmonic motion is taken as a guide only up to 25 pm, and the supercells are displaced as at 0, 300 and 600 K.

### The main supercell, of 72 atoms

At rest its 568 electrons fill 284 bands. VASP's settings, its cycles and its levels round the gap were:

```
ENCUT = 500
EDIFF = 2.16e-05
NBANDS = 349
ISMEAR = 0
SIGMA = 0.02
METAGGA = R2SCAN
LUSE_VDW = True
BPARAM = 11.95
CPARAM = 0.0093
ISYM = -1
```

```
       N       E                     dE             d eps       ncg     rms          rms(c)
DAV:   1    -0.108606929865E+04   -0.10861E+04   -0.20965E+01  2700   0.131E+01    0.111E+02
DAV:   2    -0.108552510808E+04    0.54419E+00   -0.24311E+00  3255   0.570E+00    0.691E+01
DAV:   3    -0.108553030735E+04   -0.51993E-02   -0.56414E-01  3225   0.204E+00    0.341E+00
DAV:   4    -0.108550847028E+04    0.21837E-01   -0.16496E-01  3225   0.145E+00    0.261E+00
DAV:   5    -0.108550552962E+04    0.29407E-02   -0.14984E-02  3135   0.422E-01    0.219E+00
DAV:   6    -0.108550582007E+04   -0.29046E-03   -0.12992E-03  3525   0.135E-01    0.839E-02
DAV:   7    -0.108550562273E+04    0.19734E-03   -0.67682E-05  2190   0.396E-02    0.873E-02
DAV:   8    -0.108550561921E+04    0.35187E-05   -0.22472E-05  1500   0.198E-02    0.259E-02
DAV:   9    -0.108550563780E+04   -0.18589E-04   -0.76530E-06  1485   0.110E-02    0.829E-03
DAV:  10    -0.108550564511E+04   -0.73096E-05   -0.35515E-06  1440   0.108E-02    0.545E-03
DAV:  11    -0.108550565285E+04   -0.77382E-05   -0.17485E-06  1395   0.544E-03    0.427E-03
DAV:  12    -0.108550565517E+04   -0.23210E-05   -0.10760E-06  1350   0.427E-03
   1 F= -.10855057E+04 E0= -.10855057E+04  d E =-.154314E-15
```

```
 k-point     2 :       0.0000    0.0000    0.0000
  band No.  band energies     occupation
    279      -2.2156      2.00000
    280      -2.1924      2.00000
    281      -2.1912      2.00000
    282      -2.1866      2.00000
    283      -2.1147      2.00000
    284      -2.0986      1.99996
    285       5.8021      0.00000
    286       5.8796      0.00000
    287       5.9029      0.00000
    288       5.9305      0.00000
    289       5.9410      0.00000
    290       5.9534      0.00000
 k-point     3 :       0.0000    0.0000   -0.5000
  band No.  band energies     occupation
    279      -2.2168      2.00000
    280      -2.2035      2.00000
    281      -2.1797      2.00000
    282      -2.1738      2.00000
    283      -2.1161      2.00000
    284      -2.1076      2.00000
    285       5.7706      0.00000
    286       5.7999      0.00000
    287       5.9224      0.00000
    288       5.9257      0.00000
    289       5.9374      0.00000
    290       5.9384      0.00000
```
The first 10 valence levels, from the gap outwards: −2.0986 −2.1147 −2.1866 −2.1912 −2.1924 −2.2156 −2.2217 −2.2400 −2.2785 −2.3135

In the supercell's zone the valence edge lies at Γ, and the conduction edge at (0, 0, −0.5). The gap at rest is 5.7706 − (−2.0986) = 7.8692 eV, the energy is −1085.5057 eV, and the root mean square force 0.005 eV/Å.

Vibrations mix levels that are closer than a phonon's energy, which here reaches 77 meV. So each edge is followed as the mean of a group of levels, cut off at the widest spacing that starts within 77 meV of the edge and ends beyond 35 meV. That is the mean of 2 levels within 0.016 eV for the valence edge, at −2.1067 eV, and the mean of 2 levels within 0.029 eV for the conduction edge, at 5.7852 eV. Their separation at rest is 7.8919 eV, and its change is taken as the gap's shift.

#### Main supercell at 0 K

Pattern 1, forward: 12 cycles, last rms(c) 0.0009, energy −1083.5852 eV, root mean square force 0.581 eV/Å.

```
 k-point     2 :       0.0000    0.0000    0.0000
  band No.  band energies     occupation
    279      -2.1113      2.00000
    280      -2.0789      2.00000
    281      -2.0167      2.00000
    282      -1.9804      2.00000
    283      -1.9541      2.00000
    284      -1.8875      2.00000
    285       5.4356      0.00000
    286       5.4713      0.00000
    287       5.5954      0.00000
    288       5.6067      0.00000
    289       5.6475      0.00000
    290       5.6827      0.00000
 k-point     3 :       0.0000    0.0000   -0.5000
  band No.  band energies     occupation
    279      -2.1137      2.00000
    280      -2.0767      2.00000
    281      -2.0184      2.00000
    282      -1.9840      2.00000
    283      -1.9523      2.00000
    284      -1.8883      2.00000
    285       5.4291      0.00000
    286       5.4681      0.00000
    287       5.5760      0.00000
    288       5.6169      0.00000
    289       5.6528      0.00000
    290       5.6922      0.00000
```
The first 10 valence levels, from the gap outwards: −1.8875 −1.9541 −1.9804 −2.0167 −2.0789 −2.1113 −2.1429 −2.1577 −2.2234 −2.2479

Pattern 1, reversed: 12 cycles, last rms(c) 0.0011, energy −1083.6638 eV, root mean square force 0.562 eV/Å.

```
 k-point     2 :       0.0000    0.0000    0.0000
  band No.  band energies     occupation
    279      -2.1938      2.00000
    280      -2.1652      2.00000
    281      -2.0747      2.00000
    282      -1.9998      2.00000
    283      -1.9673      2.00000
    284      -1.8579      2.00000
    285       5.5840      0.00000
    286       5.6433      0.00000
    287       5.6740      0.00000
    288       5.7222      0.00000
    289       5.7358      0.00000
    290       5.7466      0.00000
 k-point     3 :       0.0000    0.0000   -0.5000
  band No.  band energies     occupation
    279      -2.1990      2.00000
    280      -2.1735      2.00000
    281      -2.0741      2.00000
    282      -1.9988      2.00000
    283      -1.9705      2.00000
    284      -1.8593      2.00000
    285       5.5853      0.00000
    286       5.6436      0.00000
    287       5.6495      0.00000
    288       5.7112      0.00000
    289       5.7353      0.00000
    290       5.7557      0.00000
```
The first 10 valence levels, from the gap outwards: −1.8579 −1.9673 −1.9998 −2.0747 −2.1652 −2.1938 −2.2480 −2.2677 −2.2918 −2.3089

Pattern 2, forward: 12 cycles, last rms(c) 0.0004, energy −1083.5399 eV, root mean square force 0.605 eV/Å.

```
 k-point     2 :       0.0000    0.0000    0.0000
  band No.  band energies     occupation
    279      -2.1447      2.00000
    280      -2.1281      2.00000
    281      -2.0449      2.00000
    282      -1.9847      2.00000
    283      -1.9761      2.00000
    284      -1.7763      2.00000
    285       5.5853      0.00000
    286       5.6126      0.00000
    287       5.6908      0.00000
    288       5.7165      0.00000
    289       5.7441      0.00000
    290       5.7663      0.00000
 k-point     3 :       0.0000    0.0000   -0.5000
  band No.  band energies     occupation
    279      -2.1549      2.00000
    280      -2.1199      2.00000
    281      -2.0461      2.00000
    282      -1.9853      2.00000
    283      -1.9788      2.00000
    284      -1.7768      2.00000
    285       5.5669      0.00000
    286       5.6358      0.00000
    287       5.6587      0.00000
    288       5.7183      0.00000
    289       5.7367      0.00000
    290       5.7691      0.00000
```
The first 10 valence levels, from the gap outwards: −1.7763 −1.9761 −1.9847 −2.0449 −2.1281 −2.1447 −2.1722 −2.2079 −2.2602 −2.2887

Pattern 2, reversed: 12 cycles, last rms(c) 0.0008, energy −1083.6271 eV, root mean square force 0.553 eV/Å.

```
 k-point     2 :       0.0000    0.0000    0.0000
  band No.  band energies     occupation
    279      -2.2004      2.00000
    280      -2.1637      2.00000
    281      -2.1233      2.00000
    282      -2.0743      2.00000
    283      -2.0296      2.00000
    284      -1.9968      2.00000
    285       5.4387      0.00000
    286       5.5819      0.00000
    287       5.6106      0.00000
    288       5.6705      0.00000
    289       5.7080      0.00000
    290       5.7290      0.00000
 k-point     3 :       0.0000    0.0000   -0.5000
  band No.  band energies     occupation
    279      -2.2016      2.00000
    280      -2.1564      2.00000
    281      -2.1243      2.00000
    282      -2.0737      2.00000
    283      -2.0313      2.00000
    284      -1.9989      2.00000
    285       5.4334      0.00000
    286       5.5758      0.00000
    287       5.6118      0.00000
    288       5.6661      0.00000
    289       5.7028      0.00000
    290       5.7210      0.00000
```
The first 10 valence levels, from the gap outwards: −1.9968 −2.0296 −2.0743 −2.1233 −2.1637 −2.2004 −2.2161 −2.2189 −2.2237 −2.2549

Pattern 3, forward: 12 cycles, last rms(c) 0.0002, energy −1083.5829 eV, root mean square force 0.559 eV/Å.

```
 k-point     2 :       0.0000    0.0000    0.0000
  band No.  band energies     occupation
    279      -2.2427      2.00000
    280      -2.2323      2.00000
    281      -2.1964      2.00000
    282      -2.0831      2.00000
    283      -1.9917      2.00000
    284      -1.9537      2.00000
    285       5.7316      0.00000
    286       5.8039      0.00000
    287       5.8345      0.00000
    288       5.8543      0.00000
    289       5.8619      0.00000
    290       5.8944      0.00000
 k-point     3 :       0.0000    0.0000   -0.5000
  band No.  band energies     occupation
    279      -2.2495      2.00000
    280      -2.2273      2.00000
    281      -2.2046      2.00000
    282      -2.0905      2.00000
    283      -1.9788      2.00000
    284      -1.9636      2.00000
    285       5.7158      0.00000
    286       5.7972      0.00000
    287       5.8235      0.00000
    288       5.8430      0.00000
    289       5.8950      0.00000
    290       5.9029      0.00000
```
The first 10 valence levels, from the gap outwards: −1.9537 −1.9917 −2.0831 −2.1964 −2.2323 −2.2427 −2.2865 −2.3254 −2.3451 −2.3616

Pattern 3, reversed: 12 cycles, last rms(c) 0.0015, energy −1083.6346 eV, root mean square force 0.521 eV/Å.

```
 k-point     2 :       0.0000    0.0000    0.0000
  band No.  band energies     occupation
    279      -1.9938      2.00000
    280      -1.9680      2.00000
    281      -1.9359      2.00000
    282      -1.8925      2.00000
    283      -1.8250      2.00000
    284      -1.7678      2.00000
    285       5.4002      0.00000
    286       5.5156      0.00000
    287       5.6609      0.00000
    288       5.6934      0.00000
    289       5.7283      0.00000
    290       5.7471      0.00000
 k-point     3 :       0.0000    0.0000   -0.5000
  band No.  band energies     occupation
    279      -1.9972      2.00000
    280      -1.9713      2.00000
    281      -1.9358      2.00000
    282      -1.8912      2.00000
    283      -1.8235      2.00000
    284      -1.7699      2.00000
    285       5.3995      0.00000
    286       5.5115      0.00000
    287       5.6318      0.00000
    288       5.6994      0.00000
    289       5.7059      0.00000
    290       5.7523      0.00000
```
The first 10 valence levels, from the gap outwards: −1.7678 −1.8250 −1.8925 −1.9359 −1.9680 −1.9938 −2.0273 −2.1565 −2.1747 −2.2606

| Pattern | Separation, forward (eV) | Reversed (eV) | Their mean (eV) | Less that at rest (meV) | Valence edge's shift (meV) | Conduction edge's shift (meV) |
| --- | --- | --- | --- | --- | --- | --- |
| 1 | 7.3694 | 7.5271 | 7.4482 | −443.7 | +190.0 | −253.7 |
| 2 | 7.4775 | 7.5178 | 7.4977 | −394.2 | +162.0 | −232.3 |
| 3 | 7.7292 | 7.2519 | 7.4906 | −401.3 | +222.1 | −179.2 |

The mean shift of the gap is −413.1 meV, with a standard error of 15.4 meV over the 3 patterns.

#### Main supercell at 300 K

Pattern 1, forward: 12 cycles, last rms(c) 0.0016, energy −1081.4603 eV, root mean square force 0.735 eV/Å.

```
 k-point     2 :       0.0000    0.0000    0.0000
  band No.  band energies     occupation
    279      -1.9231      2.00000
    280      -1.9083      2.00000
    281      -1.8730      2.00000
    282      -1.7779      2.00000
    283      -1.7557      2.00000
    284      -1.6936      2.00000
    285       5.2874      0.00000
    286       5.3613      0.00000
    287       5.4371      0.00000
    288       5.5146      0.00000
    289       5.5709      0.00000
    290       5.5909      0.00000
 k-point     3 :       0.0000    0.0000   -0.5000
  band No.  band energies     occupation
    279      -1.9192      2.00000
    280      -1.9073      2.00000
    281      -1.8737      2.00000
    282      -1.7830      2.00000
    283      -1.7511      2.00000
    284      -1.6941      2.00000
    285       5.2819      0.00000
    286       5.3488      0.00000
    287       5.4617      0.00000
    288       5.4992      0.00000
    289       5.5695      0.00000
    290       5.5866      0.00000
```
The first 10 valence levels, from the gap outwards: −1.6936 −1.7557 −1.7779 −1.8730 −1.9083 −1.9231 −2.0158 −2.0593 −2.0824 −2.1052

Pattern 1, reversed: 12 cycles, last rms(c) 0.0021, energy −1081.7986 eV, root mean square force 0.666 eV/Å.

```
 k-point     2 :       0.0000    0.0000    0.0000
  band No.  band energies     occupation
    279      -2.0843      2.00000
    280      -2.0504      2.00000
    281      -1.8724      2.00000
    282      -1.8661      2.00000
    283      -1.7218      2.00000
    284      -1.7069      2.00000
    285       5.4011      0.00000
    286       5.4668      0.00000
    287       5.5121      0.00000
    288       5.5534      0.00000
    289       5.5680      0.00000
    290       5.6289      0.00000
 k-point     3 :       0.0000    0.0000   -0.5000
  band No.  band energies     occupation
    279      -2.1042      2.00000
    280      -2.0499      2.00000
    281      -1.8726      2.00000
    282      -1.8657      2.00000
    283      -1.7252      2.00000
    284      -1.7064      2.00000
    285       5.4071      0.00000
    286       5.4739      0.00000
    287       5.5133      0.00000
    288       5.5482      0.00000
    289       5.5797      0.00000
    290       5.6095      0.00000
```
The first 10 valence levels, from the gap outwards: −1.7069 −1.7218 −1.8661 −1.8724 −2.0504 −2.0843 −2.1465 −2.1932 −2.2081 −2.2283

Pattern 2, forward: 12 cycles, last rms(c) 0.0003, energy −1081.5933 eV, root mean square force 0.714 eV/Å.

```
 k-point     2 :       0.0000    0.0000    0.0000
  band No.  band energies     occupation
    279      -1.9704      2.00000
    280      -1.9435      2.00000
    281      -1.9396      2.00000
    282      -1.9045      2.00000
    283      -1.7028      2.00000
    284      -1.4278      2.00000
    285       5.4567      0.00000
    286       5.4888      0.00000
    287       5.6081      0.00000
    288       5.6343      0.00000
    289       5.6499      0.00000
    290       5.6879      0.00000
 k-point     3 :       0.0000    0.0000   -0.5000
  band No.  band energies     occupation
    279      -1.9758      2.00000
    280      -1.9435      2.00000
    281      -1.9288      2.00000
    282      -1.9061      2.00000
    283      -1.7045      2.00000
    284      -1.4281      2.00000
    285       5.4578      0.00000
    286       5.4985      0.00000
    287       5.5840      0.00000
    288       5.6306      0.00000
    289       5.6697      0.00000
    290       5.7050      0.00000
```
The first 10 valence levels, from the gap outwards: −1.4278 −1.7028 −1.9045 −1.9396 −1.9435 −1.9704 −1.9880 −2.0568 −2.1289 −2.1650

Pattern 2, reversed: 12 cycles, last rms(c) 0.0005, energy −1081.6390 eV, root mean square force 0.687 eV/Å.

```
 k-point     2 :       0.0000    0.0000    0.0000
  band No.  band energies     occupation
    279      -2.0527      2.00000
    280      -2.0134      2.00000
    281      -1.9658      2.00000
    282      -1.9470      2.00000
    283      -1.9105      2.00000
    284      -1.7787      2.00000
    285       5.3275      0.00000
    286       5.5201      0.00000
    287       5.5489      0.00000
    288       5.5596      0.00000
    289       5.5856      0.00000
    290       5.6425      0.00000
 k-point     3 :       0.0000    0.0000   -0.5000
  band No.  band energies     occupation
    279      -2.0448      2.00000
    280      -2.0057      2.00000
    281      -1.9645      2.00000
    282      -1.9495      2.00000
    283      -1.9125      2.00000
    284      -1.7800      2.00000
    285       5.3317      0.00000
    286       5.5198      0.00000
    287       5.5540      0.00000
    288       5.5683      0.00000
    289       5.5755      0.00000
    290       5.6491      0.00000
```
The first 10 valence levels, from the gap outwards: −1.7787 −1.9105 −1.9470 −1.9658 −2.0134 −2.0527 −2.0740 −2.0918 −2.1029 −2.1730

Pattern 3, forward: 12 cycles, last rms(c) 0.0009, energy −1081.5682 eV, root mean square force 0.679 eV/Å.

```
 k-point     2 :       0.0000    0.0000    0.0000
  band No.  band energies     occupation
    279      -2.1050      2.00000
    280      -2.0767      2.00000
    281      -2.0347      2.00000
    282      -1.9686      2.00000
    283      -1.8357      2.00000
    284      -1.7872      2.00000
    285       5.6507      0.00000
    286       5.6928      0.00000
    287       5.7182      0.00000
    288       5.7826      0.00000
    289       5.7959      0.00000
    290       5.8325      0.00000
 k-point     3 :       0.0000    0.0000   -0.5000
  band No.  band energies     occupation
    279      -2.1086      2.00000
    280      -2.0713      2.00000
    281      -2.0403      2.00000
    282      -1.9782      2.00000
    283      -1.8187      2.00000
    284      -1.8004      2.00000
    285       5.6485      0.00000
    286       5.6990      0.00000
    287       5.7304      0.00000
    288       5.7950      0.00000
    289       5.8056      0.00000
    290       5.8182      0.00000
```
The first 10 valence levels, from the gap outwards: −1.7872 −1.8357 −1.9686 −2.0347 −2.0767 −2.1050 −2.1390 −2.1777 −2.2122 −2.2300

Pattern 3, reversed: 12 cycles, last rms(c) 0.0014, energy −1081.6925 eV, root mean square force 0.630 eV/Å.

```
 k-point     2 :       0.0000    0.0000    0.0000
  band No.  band energies     occupation
    279      -1.8655      2.00000
    280      -1.8569      2.00000
    281      -1.7562      2.00000
    282      -1.7172      2.00000
    283      -1.5325      2.00000
    284      -1.4168      2.00000
    285       5.3088      0.00000
    286       5.3673      0.00000
    287       5.4517      0.00000
    288       5.5260      0.00000
    289       5.5489      0.00000
    290       5.5897      0.00000
 k-point     3 :       0.0000    0.0000   -0.5000
  band No.  band energies     occupation
    279      -1.8680      2.00000
    280      -1.8584      2.00000
    281      -1.7562      2.00000
    282      -1.7175      2.00000
    283      -1.5338      2.00000
    284      -1.4170      2.00000
    285       5.3101      0.00000
    286       5.3636      0.00000
    287       5.4494      0.00000
    288       5.5181      0.00000
    289       5.5449      0.00000
    290       5.5962      0.00000
```
The first 10 valence levels, from the gap outwards: −1.4168 −1.5325 −1.7172 −1.7562 −1.8569 −1.8655 −1.9153 −2.0233 −2.0616 −2.0882

| Pattern | Separation, forward (eV) | Reversed (eV) | Their mean (eV) | Less that at rest (meV) | Valence edge's shift (meV) | Conduction edge's shift (meV) |
| --- | --- | --- | --- | --- | --- | --- |
| 1 | 7.0400 | 7.1548 | 7.0974 | −794.5 | +387.2 | −407.3 |
| 2 | 7.0434 | 7.2703 | 7.1569 | −735.0 | +401.7 | −333.3 |
| 3 | 7.4852 | 6.8115 | 7.1484 | −743.5 | +463.6 | −279.9 |

The mean shift of the gap is −757.7 meV, with a standard error of 18.6 meV over the 3 patterns.

#### Main supercell at 600 K

Pattern 1, forward: 12 cycles, last rms(c) 0.0017, energy −1077.6153 eV, root mean square force 1.044 eV/Å.

```
 k-point     2 :       0.0000    0.0000    0.0000
  band No.  band energies     occupation
    279      -1.7007      2.00000
    280      -1.6600      2.00000
    281      -1.5099      2.00000
    282      -1.4765      2.00000
    283      -1.4582      2.00000
    284      -1.4092      2.00000
    285       5.0463      0.00000
    286       5.1612      0.00000
    287       5.2277      0.00000
    288       5.3372      0.00000
    289       5.3946      0.00000
    290       5.4529      0.00000
 k-point     3 :       0.0000    0.0000   -0.5000
  band No.  band energies     occupation
    279      -1.6979      2.00000
    280      -1.6625      2.00000
    281      -1.5115      2.00000
    282      -1.4777      2.00000
    283      -1.4555      2.00000
    284      -1.4072      2.00000
    285       5.0439      0.00000
    286       5.1423      0.00000
    287       5.2556      0.00000
    288       5.3296      0.00000
    289       5.3967      0.00000
    290       5.4513      0.00000
```
The first 10 valence levels, from the gap outwards: −1.4092 −1.4582 −1.4765 −1.5099 −1.6600 −1.7007 −1.7613 −1.7941 −1.8327 −1.8489

Pattern 1, reversed: 12 cycles, last rms(c) 0.0023, energy −1078.5337 eV, root mean square force 0.883 eV/Å.

```
 k-point     2 :       0.0000    0.0000    0.0000
  band No.  band energies     occupation
    279      -1.9400      2.00000
    280      -1.8659      2.00000
    281      -1.6893      2.00000
    282      -1.6199      2.00000
    283      -1.5285      2.00000
    284      -1.3874      2.00000
    285       5.0168      0.00000
    286       5.2436      0.00000
    287       5.2849      0.00000
    288       5.3109      0.00000
    289       5.3612      0.00000
    290       5.4141      0.00000
 k-point     3 :       0.0000    0.0000   -0.5000
  band No.  band energies     occupation
    279      -1.9481      2.00000
    280      -1.8664      2.00000
    281      -1.6889      2.00000
    282      -1.6201      2.00000
    283      -1.5297      2.00000
    284      -1.3883      2.00000
    285       5.0234      0.00000
    286       5.2428      0.00000
    287       5.2929      0.00000
    288       5.3145      0.00000
    289       5.3776      0.00000
    290       5.4067      0.00000
```
The first 10 valence levels, from the gap outwards: −1.3874 −1.5285 −1.6199 −1.6893 −1.8659 −1.9400 −1.9635 −1.9953 −2.0039 −2.0233

Pattern 2, forward: 12 cycles, last rms(c) 0.0005, energy −1078.1643 eV, root mean square force 0.957 eV/Å.

```
 k-point     2 :       0.0000    0.0000    0.0000
  band No.  band energies     occupation
    279      -1.7528      2.00000
    280      -1.7203      2.00000
    281      -1.7146      2.00000
    282      -1.5759      2.00000
    283      -1.3988      2.00000
    284      -1.0415      2.00000
    285       5.2486      0.00000
    286       5.2994      0.00000
    287       5.4552      0.00000
    288       5.4681      0.00000
    289       5.5004      0.00000
    290       5.5681      0.00000
 k-point     3 :       0.0000    0.0000   -0.5000
  band No.  band energies     occupation
    279      -1.7526      2.00000
    280      -1.7242      2.00000
    281      -1.7142      2.00000
    282      -1.5749      2.00000
    283      -1.4006      2.00000
    284      -1.0418      2.00000
    285       5.2585      0.00000
    286       5.2973      0.00000
    287       5.4371      0.00000
    288       5.4873      0.00000
    289       5.5180      0.00000
    290       5.5687      0.00000
```
The first 10 valence levels, from the gap outwards: −1.0415 −1.3988 −1.5759 −1.7146 −1.7203 −1.7528 −1.7975 −1.8180 −1.8793 −1.9042

Pattern 2, reversed: 12 cycles, last rms(c) 0.0013, energy −1078.1964 eV, root mean square force 0.923 eV/Å.

```
 k-point     2 :       0.0000    0.0000    0.0000
  band No.  band energies     occupation
    279      -1.8539      2.00000
    280      -1.7683      2.00000
    281      -1.7050      2.00000
    282      -1.6078      2.00000
    283      -1.5981      2.00000
    284      -1.5278      2.00000
    285       5.1208      0.00000
    286       5.3196      0.00000
    287       5.3647      0.00000
    288       5.4182      0.00000
    289       5.4391      0.00000
    290       5.4897      0.00000
 k-point     3 :       0.0000    0.0000   -0.5000
  band No.  band energies     occupation
    279      -1.8508      2.00000
    280      -1.7751      2.00000
    281      -1.6998      2.00000
    282      -1.6070      2.00000
    283      -1.6036      2.00000
    284      -1.5262      2.00000
    285       5.1337      0.00000
    286       5.3260      0.00000
    287       5.3647      0.00000
    288       5.4255      0.00000
    289       5.4364      0.00000
    290       5.4953      0.00000
```
The first 10 valence levels, from the gap outwards: −1.5278 −1.5981 −1.6078 −1.7050 −1.7683 −1.8539 −1.8750 −1.9501 −1.9781 −2.0050

Pattern 3, forward: 12 cycles, last rms(c) 0.0010, energy −1078.0726 eV, root mean square force 0.918 eV/Å.

```
 k-point     2 :       0.0000    0.0000    0.0000
  band No.  band energies     occupation
    279      -1.8679      2.00000
    280      -1.8152      2.00000
    281      -1.7764      2.00000
    282      -1.7453      2.00000
    283      -1.6500      2.00000
    284      -1.5863      2.00000
    285       5.4712      0.00000
    286       5.4862      0.00000
    287       5.5881      0.00000
    288       5.6394      0.00000
    289       5.6650      0.00000
    290       5.7130      0.00000
 k-point     3 :       0.0000    0.0000   -0.5000
  band No.  band energies     occupation
    279      -1.8610      2.00000
    280      -1.8301      2.00000
    281      -1.7773      2.00000
    282      -1.7435      2.00000
    283      -1.6340      2.00000
    284      -1.5987      2.00000
    285       5.4685      0.00000
    286       5.5289      0.00000
    287       5.5894      0.00000
    288       5.6433      0.00000
    289       5.6736      0.00000
    290       5.7103      0.00000
```
The first 10 valence levels, from the gap outwards: −1.5863 −1.6500 −1.7453 −1.7764 −1.8152 −1.8679 −1.9105 −1.9406 −1.9655 −2.0091

Pattern 3, reversed: 12 cycles, last rms(c) 0.0011, energy −1078.3600 eV, root mean square force 0.846 eV/Å.

```
 k-point     2 :       0.0000    0.0000    0.0000
  band No.  band energies     occupation
    279      -1.6818      2.00000
    280      -1.6494      2.00000
    281      -1.5207      2.00000
    282      -1.4494      2.00000
    283      -1.2088      2.00000
    284      -0.9511      2.00000
    285       5.0896      0.00000
    286       5.1095      0.00000
    287       5.1677      0.00000
    288       5.2648      0.00000
    289       5.3344      0.00000
    290       5.3487      0.00000
 k-point     3 :       0.0000    0.0000   -0.5000
  band No.  band energies     occupation
    279      -1.6823      2.00000
    280      -1.6504      2.00000
    281      -1.5205      2.00000
    282      -1.4509      2.00000
    283      -1.2099      2.00000
    284      -0.9516      2.00000
    285       5.0914      0.00000
    286       5.1070      0.00000
    287       5.1662      0.00000
    288       5.2668      0.00000
    289       5.3398      0.00000
    290       5.3576      0.00000
```
The first 10 valence levels, from the gap outwards: −0.9511 −1.2088 −1.4494 −1.5207 −1.6494 −1.6818 −1.7727 −1.8348 −1.8880 −1.9299

| Pattern | Separation, forward (eV) | Reversed (eV) | Their mean (eV) | Less that at rest (meV) | Valence edge's shift (meV) | Conduction edge's shift (meV) |
| --- | --- | --- | --- | --- | --- | --- |
| 1 | 6.5268 | 6.5910 | 6.5589 | −1333.0 | +660.8 | −672.2 |
| 2 | 6.4981 | 6.7928 | 6.6454 | −1246.5 | +715.1 | −531.4 |
| 3 | 7.1168 | 6.1791 | 6.6480 | −1243.9 | +757.6 | −486.3 |

The mean shift of the gap is −1274.5 meV, with a standard error of 29.3 meV over the 3 patterns.

### The small supercell, of 36 atoms

At rest its 284 electrons fill 142 bands. VASP's settings, its cycles and its levels round the gap were:

```
ENCUT = 500
EDIFF = 1.08e-05
NBANDS = 175
ISMEAR = 0
SIGMA = 0.02
METAGGA = R2SCAN
LUSE_VDW = True
BPARAM = 11.95
CPARAM = 0.0093
ISYM = -1
```

```
       N       E                     dE             d eps       ncg     rms          rms(c)
DAV:   1    -0.543081793297E+03   -0.54308E+03   -0.11407E+01  1344   0.131E+01    0.825E+01
DAV:   2    -0.542745010387E+03    0.33678E+00   -0.15025E+00  1584   0.620E+00    0.508E+01
DAV:   3    -0.542749730403E+03   -0.47200E-02   -0.31604E-01  1528   0.221E+00    0.319E+00
DAV:   4    -0.542739134300E+03    0.10596E-01   -0.86185E-02  1560   0.152E+00    0.212E+00
DAV:   5    -0.542737513923E+03    0.16204E-02   -0.78840E-03  1584   0.417E-01    0.170E+00
DAV:   6    -0.542737579494E+03   -0.65571E-04   -0.64982E-04  1688   0.140E-01    0.836E-02
DAV:   7    -0.542737482351E+03    0.97143E-04   -0.35718E-05  1056   0.433E-02    0.693E-02
DAV:   8    -0.542737470992E+03    0.11359E-04   -0.15763E-05   800   0.232E-02    0.676E-03
DAV:   9    -0.542737461415E+03    0.95769E-05   -0.46136E-06   744   0.124E-02    0.998E-03
DAV:  10    -0.542737455865E+03    0.55505E-05   -0.21953E-06   696   0.111E-02    0.736E-03
DAV:  11    -0.542737456500E+03   -0.63509E-06   -0.10067E-06   672   0.637E-03    0.285E-03
DAV:  12    -0.542737455562E+03    0.93761E-06   -0.66705E-07   672   0.519E-03
   1 F= -.54273746E+03 E0= -.54273746E+03  d E =-.337073E-11
```

```
 k-point     2 :       0.0000    0.0000    0.0000
  band No.  band energies     occupation
    137      -2.3135      2.00000
    138      -2.2785      2.00000
    139      -2.2156      2.00000
    140      -2.1866      2.00000
    141      -2.1144      1.99983
    142      -2.0983      1.99117
    143       5.8025      0.00000
    144       5.8800      0.00000
    145       5.9035      0.00000
    146       5.9411      0.00000
    147       5.9938      0.00000
    148       5.9980      0.00000
 k-point     3 :       0.0000    0.0000   -0.5000
  band No.  band energies     occupation
    137      -2.3128      2.00000
    138      -2.2912      2.00000
    139      -2.2352      2.00000
    140      -2.2035      2.00000
    141      -2.1158      1.99989
    142      -2.1072      1.99885
    143       5.7710      0.00000
    144       5.8002      0.00000
    145       5.9229      0.00000
    146       5.9259      0.00000
    147       6.0013      0.00000
    148       6.0048      0.00000
```

In the supercell's zone the valence edge lies at Γ, and the conduction edge at (0, 0, −0.5). The gap at rest is 5.7710 − (−2.0983) = 7.8693 eV, the energy is −542.7375 eV, and the root mean square force 0.008 eV/Å.

Vibrations mix levels that are closer than a phonon's energy, which here reaches 77 meV. So each edge is followed as the mean of a group of levels, cut off at the widest spacing that starts within 77 meV of the edge and ends beyond 35 meV. That is the mean of 2 levels within 0.016 eV for the valence edge, at −2.1063 eV, and the mean of 2 levels within 0.029 eV for the conduction edge, at 5.7856 eV. Their separation at rest is 7.8920 eV, and its change is taken as the gap's shift.

#### Small supercell at 300 K

Pattern 1, forward: 12 cycles, last rms(c) 0.0004, energy −540.6886 eV, root mean square force 0.716 eV/Å.

```
 k-point     2 :       0.0000    0.0000    0.0000
  band No.  band energies     occupation
    137      -1.9479      2.00000
    138      -1.8656      2.00000
    139      -1.7534      2.00000
    140      -1.5776      2.00000
    141      -1.5083      2.00000
    142      -1.2970      2.00000
    143       5.3132      0.00000
    144       5.4421      0.00000
    145       5.5029      0.00000
    146       5.6972      0.00000
    147       5.7653      0.00000
    148       5.8191      0.00000
 k-point     3 :       0.0000    0.0000   -0.5000
  band No.  band energies     occupation
    137      -1.9738      2.00000
    138      -1.8705      2.00000
    139      -1.7568      2.00000
    140      -1.5789      2.00000
    141      -1.5108      2.00000
    142      -1.2988      2.00000
    143       5.3108      0.00000
    144       5.4289      0.00000
    145       5.5002      0.00000
    146       5.7435      0.00000
    147       5.7655      0.00000
    148       5.8139      0.00000
```

Pattern 1, reversed: 12 cycles, last rms(c) 0.0008, energy −540.9730 eV, root mean square force 0.692 eV/Å.

```
 k-point     2 :       0.0000    0.0000    0.0000
  band No.  band energies     occupation
    137      -2.2472      2.00000
    138      -2.2204      2.00000
    139      -2.2149      2.00000
    140      -2.1392      2.00000
    141      -2.0682      2.00000
    142      -2.0353      2.00000
    143       5.6945      0.00000
    144       5.7993      0.00000
    145       5.8633      0.00000
    146       5.9056      0.00000
    147       5.9157      0.00000
    148       5.9682      0.00000
 k-point     3 :       0.0000    0.0000   -0.5000
  band No.  band energies     occupation
    137      -2.2681      2.00000
    138      -2.2018      2.00000
    139      -2.1796      2.00000
    140      -2.1545      2.00000
    141      -2.1396      2.00000
    142      -2.0215      2.00000
    143       5.6883      0.00000
    144       5.8066      0.00000
    145       5.8566      0.00000
    146       5.8973      0.00000
    147       5.9550      0.00000
    148       5.9813      0.00000
```

Pattern 2, forward: 12 cycles, last rms(c) 0.0010, energy −540.9418 eV, root mean square force 0.698 eV/Å.

```
 k-point     2 :       0.0000    0.0000    0.0000
  band No.  band energies     occupation
    137      -2.2348      2.00000
    138      -2.1973      2.00000
    139      -2.1767      2.00000
    140      -2.1200      2.00000
    141      -2.0620      2.00000
    142      -1.8415      2.00000
    143       5.6732      0.00000
    144       5.7634      0.00000
    145       5.8100      0.00000
    146       5.8279      0.00000
    147       5.8582      0.00000
    148       5.9493      0.00000
 k-point     3 :       0.0000    0.0000   -0.5000
  band No.  band energies     occupation
    137      -2.2455      2.00000
    138      -2.2307      2.00000
    139      -2.1823      2.00000
    140      -2.1274      2.00000
    141      -2.0615      2.00000
    142      -1.8491      2.00000
    143       5.6533      0.00000
    144       5.7547      0.00000
    145       5.7773      0.00000
    146       5.8148      0.00000
    147       5.9178      0.00000
    148       5.9766      0.00000
```

Pattern 2, reversed: 12 cycles, last rms(c) 0.0006, energy −540.7739 eV, root mean square force 0.765 eV/Å.

```
 k-point     2 :       0.0000    0.0000    0.0000
  band No.  band energies     occupation
    137      -1.9753      2.00000
    138      -1.8378      2.00000
    139      -1.8060      2.00000
    140      -1.6962      2.00000
    141      -1.5667      2.00000
    142      -1.5275      2.00000
    143       5.2806      0.00000
    144       5.4295      0.00000
    145       5.5402      0.00000
    146       5.6752      0.00000
    147       5.7426      0.00000
    148       5.8006      0.00000
 k-point     3 :       0.0000    0.0000   -0.5000
  band No.  band energies     occupation
    137      -1.9742      2.00000
    138      -1.8506      2.00000
    139      -1.8080      2.00000
    140      -1.6993      2.00000
    141      -1.5679      2.00000
    142      -1.5297      2.00000
    143       5.2762      0.00000
    144       5.4262      0.00000
    145       5.5354      0.00000
    146       5.7008      0.00000
    147       5.7600      0.00000
    148       5.8000      0.00000
```

| Pattern | Separation, forward (eV) | Reversed (eV) | Their mean (eV) | Less that at rest (meV) | Valence edge's shift (meV) | Conduction edge's shift (meV) |
| --- | --- | --- | --- | --- | --- | --- |
| 1 | 6.7725 | 7.7992 | 7.2858 | −606.1 | +379.1 | −227.0 |
| 2 | 7.6557 | 6.8983 | 7.2770 | −614.9 | +356.9 | −258.0 |

The mean shift of the gap is −610.5 meV, with a standard error of 4.4 meV over the 2 patterns.

### Wider groups of levels

Displacements also make the edge's levels repel those a little further out. That narrows the gap in the real crystal too, but a supercell holds only a few of those levels, and one that happens to lie close can push far too hard. In a flat band the outermost level is also just that of the site which the displacements favour most. The mean of a wider group, cut off at the widest spacing between 0.15 and 0.35 eV from the edge, has none of these effects among its own levels, real or not, though it keeps those with deeper ones, and may take in other bands that move differently. Its difference from the edge's own shift is counted as an error. In the main supercell the wide groups have 10 and 2 of the valence and conduction levels, whose means lie 7.9905 eV apart at rest. In the small supercell the wide groups have 6 and 2 of the valence and conduction levels, whose means lie 7.9868 eV apart at rest.

| Supercell | T (K) | Pattern | Separation, forward (eV) | Reversed (eV) | Their mean less that at rest (meV) |
| --- | --- | --- | --- | --- | --- |
| Main | 0 | 1 | 7.5287 | 7.7520 | −350.2 |
| Main | 0 | 2 | 7.6997 | 7.6548 | −313.3 |
| Main | 0 | 3 | 7.9583 | 7.4557 | −283.5 |
| Main | 300 | 1 | 7.2348 | 7.4483 | −649.0 |
| Main | 300 | 2 | 7.4009 | 7.4367 | −571.7 |
| Main | 300 | 3 | 7.7304 | 7.1602 | −545.2 |
| Main | 600 | 1 | 6.7382 | 6.9348 | −1154.0 |
| Main | 600 | 2 | 6.9382 | 7.0168 | −1013.1 |
| Main | 600 | 3 | 7.3254 | 6.6879 | −983.9 |
| Small | 300 | 1 | 7.0281 | 7.9017 | −521.9 |
| Small | 300 | 2 | 7.8094 | 7.0861 | −539.0 |

### The amplitudes against DFT's forces

The displaced supercells also test the amplitudes. DFT's forces F do the work W = −F·u against the displacements u, which for harmonic motion is twice the energy E above rest. So 2E − W/2 is the quadratic part of DFT's energy, which should equal the potential's harmonic energy, and W/2 − E is the quartic part.

| T (K) | Pattern | Potential's harmonic energy (eV) | E, mean of the pair (eV) | W, mean of the pair (eV) | Quadratic part (eV) | Quartic part (eV) |
| --- | --- | --- | --- | --- | --- | --- |
| 0 | 1 | 1.609 | 1.881 | 3.793 | 1.866 | 0.015 |
| 0 | 2 | 1.609 | 1.922 | 3.881 | 1.904 | 0.018 |
| 0 | 3 | 1.609 | 1.897 | 3.821 | 1.883 | 0.014 |
| 300 | 1 | 3.166 | 3.876 | 8.141 | 3.682 | 0.194 |
| 300 | 2 | 3.166 | 3.889 | 8.088 | 3.735 | 0.154 |
| 300 | 3 | 3.166 | 3.875 | 8.015 | 3.743 | 0.132 |
| 600 | 1 | 5.724 | 7.431 | 16.431 | 6.647 | 0.784 |
| 600 | 2 | 5.724 | 7.325 | 15.672 | 6.815 | 0.510 |
| 600 | 3 | 5.724 | 7.289 | 15.506 | 6.826 | 0.464 |

The mean work over twice the potential's mean harmonic energy is r = 1.190 at 0 K, r = 1.276 at 300 K and r = 1.386 at 600 K. A ratio above 1, from either part, means that DFT's own amplitudes would be smaller. Their squares, and with them the shift, go as 1/√r at 0 K and nearer to 1/r when warm.

### Along molecular dynamics at 300 K

Harmonic displacements can strain bonds that real motion would keep, both because they run in straight lines and because the potential's modes are laid on DFT's positions, which aren't quite its own. As a check, the main supercell was also run by classical Langevin dynamics in PET-MAD at the static lattice, in steps of 3 fs. Its 11.4 ps took 1224 s of wall time on 16 virtual x86-64 CPUs (AMD EPYC), loading included. Every atom was given a mass of 30 u, which leaves classical averages over positions unchanged. This has the potential's full anharmonicity, and no zero-point motion. The shifts are measured from the potential's own structure at rest, which cancels part of its error in the structure. In DFT that structure lies +0.479 eV from the one used above, with a root mean square force of 0.318 eV/Å, and its levels were:

```
 k-point     2 :       0.0000    0.0000    0.0000
  band No.  band energies     occupation
    279      -2.3062      2.00000
    280      -2.2975      2.00000
    281      -2.2873      2.00000
    282      -2.2810      2.00000
    283      -2.1804      2.00000
    284      -2.1696      2.00000
    285       5.7798      0.00000
    286       5.8764      0.00000
    287       5.9060      0.00000
    288       5.9333      0.00000
    289       5.9343      0.00000
    290       5.9525      0.00000
 k-point     3 :       0.0000    0.0000   -0.5000
  band No.  band energies     occupation
    279      -2.2939      2.00000
    280      -2.2861      2.00000
    281      -2.2755      2.00000
    282      -2.2646      2.00000
    283      -2.1849      2.00000
    284      -2.1805      2.00000
    285       5.7778      0.00000
    286       5.7991      0.00000
    287       5.8967      0.00000
    288       5.9148      0.00000
    289       5.9350      0.00000
    290       5.9464      0.00000
```
The first 10 valence levels, from the gap outwards: −2.1696 −2.1804 −2.2810 −2.2873 −2.2975 −2.3062 −2.3113 −2.3127 −2.3341 −2.3657

Its gap is 7.9474 eV, +78.2 meV from that of DFT's structure. As above, the valence edge is the mean of 2 and the conduction edge of 2 of its levels, and their separation is 5.7885 − (−2.1750) = 7.9634 eV.

Snapshot 1, at 3 ps:

```
 k-point     2 :       0.0000    0.0000    0.0000
  band No.  band energies     occupation
    279      -2.0993      2.00000
    280      -2.0661      2.00000
    281      -2.0353      2.00000
    282      -1.9838      2.00000
    283      -1.9007      2.00000
    284      -1.8575      2.00000
    285       5.4188      0.00000
    286       5.5960      0.00000
    287       5.6667      0.00000
    288       5.7305      0.00000
    289       5.7450      0.00000
    290       5.7726      0.00000
 k-point     3 :       0.0000    0.0000   -0.5000
  band No.  band energies     occupation
    279      -2.1175      2.00000
    280      -2.0665      2.00000
    281      -2.0373      2.00000
    282      -1.9791      2.00000
    283      -1.9043      2.00000
    284      -1.8579      2.00000
    285       5.4762      0.00000
    286       5.5875      0.00000
    287       5.6589      0.00000
    288       5.7026      0.00000
    289       5.7259      0.00000
    290       5.7977      0.00000
```
The first 10 valence levels, from the gap outwards: −1.8575 −1.9007 −1.9838 −2.0353 −2.0661 −2.0993 −2.1730 −2.2045 −2.2269 −2.2579

Snapshot 2, at 4.2 ps:

```
 k-point     2 :       0.0000    0.0000    0.0000
  band No.  band energies     occupation
    279      -1.9732      2.00000
    280      -1.9603      2.00000
    281      -1.9323      2.00000
    282      -1.9032      2.00000
    283      -1.8208      2.00000
    284      -1.7605      2.00000
    285       5.5729      0.00000
    286       5.6430      0.00000
    287       5.7131      0.00000
    288       5.7412      0.00000
    289       5.7505      0.00000
    290       5.7970      0.00000
 k-point     3 :       0.0000    0.0000   -0.5000
  band No.  band energies     occupation
    279      -1.9744      2.00000
    280      -1.9583      2.00000
    281      -1.9338      2.00000
    282      -1.9032      2.00000
    283      -1.8221      2.00000
    284      -1.7612      2.00000
    285       5.5990      0.00000
    286       5.6481      0.00000
    287       5.7044      0.00000
    288       5.7395      0.00000
    289       5.7604      0.00000
    290       5.8011      0.00000
```
The first 10 valence levels, from the gap outwards: −1.7605 −1.8208 −1.9032 −1.9323 −1.9603 −1.9732 −2.0093 −2.0275 −2.0843 −2.1549

Snapshot 3, at 5.4 ps:

```
 k-point     2 :       0.0000    0.0000    0.0000
  band No.  band energies     occupation
    279      -2.2225      2.00000
    280      -2.1762      2.00000
    281      -2.1024      2.00000
    282      -1.9647      2.00000
    283      -1.8791      2.00000
    284      -1.7610      2.00000
    285       5.6780      0.00000
    286       5.8154      0.00000
    287       5.8579      0.00000
    288       5.8765      0.00000
    289       5.9078      0.00000
    290       5.9237      0.00000
 k-point     3 :       0.0000    0.0000   -0.5000
  band No.  band energies     occupation
    279      -2.2179      2.00000
    280      -2.1771      2.00000
    281      -2.1023      2.00000
    282      -1.9663      2.00000
    283      -1.8795      2.00000
    284      -1.7607      2.00000
    285       5.7215      0.00000
    286       5.8235      0.00000
    287       5.8511      0.00000
    288       5.8637      0.00000
    289       5.9059      0.00000
    290       5.9317      0.00000
```
The first 10 valence levels, from the gap outwards: −1.7610 −1.8791 −1.9647 −2.1024 −2.1762 −2.2225 −2.2670 −2.2763 −2.2891 −2.3157

Snapshot 4, at 6.6 ps:

```
 k-point     2 :       0.0000    0.0000    0.0000
  band No.  band energies     occupation
    279      -2.1097      2.00000
    280      -2.0266      2.00000
    281      -1.9064      2.00000
    282      -1.8223      2.00000
    283      -1.7765      2.00000
    284      -1.6529      2.00000
    285       5.3204      0.00000
    286       5.5065      0.00000
    287       5.6251      0.00000
    288       5.6581      0.00000
    289       5.7271      0.00000
    290       5.7424      0.00000
 k-point     3 :       0.0000    0.0000   -0.5000
  band No.  band energies     occupation
    279      -2.1059      2.00000
    280      -2.0289      2.00000
    281      -1.9060      2.00000
    282      -1.8226      2.00000
    283      -1.7781      2.00000
    284      -1.6544      2.00000
    285       5.3220      0.00000
    286       5.5084      0.00000
    287       5.6358      0.00000
    288       5.6697      0.00000
    289       5.7244      0.00000
    290       5.7444      0.00000
```
The first 10 valence levels, from the gap outwards: −1.6529 −1.7765 −1.8223 −1.9064 −2.0266 −2.1097 −2.1432 −2.1541 −2.2312 −2.2447

Snapshot 5, at 7.8 ps:

```
 k-point     2 :       0.0000    0.0000    0.0000
  band No.  band energies     occupation
    279      -2.1895      2.00000
    280      -2.1614      2.00000
    281      -2.1435      2.00000
    282      -2.0887      2.00000
    283      -1.8321      2.00000
    284      -1.7767      2.00000
    285       5.7336      0.00000
    286       5.7857      0.00000
    287       5.7996      0.00000
    288       5.8193      0.00000
    289       5.8482      0.00000
    290       5.8761      0.00000
 k-point     3 :       0.0000    0.0000   -0.5000
  band No.  band energies     occupation
    279      -2.1903      2.00000
    280      -2.1596      2.00000
    281      -2.1456      2.00000
    282      -2.0923      2.00000
    283      -1.8336      2.00000
    284      -1.7774      2.00000
    285       5.7412      0.00000
    286       5.7686      0.00000
    287       5.8093      0.00000
    288       5.8313      0.00000
    289       5.8537      0.00000
    290       5.8914      0.00000
```
The first 10 valence levels, from the gap outwards: −1.7767 −1.8321 −2.0887 −2.1435 −2.1614 −2.1895 −2.2114 −2.2499 −2.2561 −2.2800

Snapshot 6, at 9 ps:

```
 k-point     2 :       0.0000    0.0000    0.0000
  band No.  band energies     occupation
    279      -1.9790      2.00000
    280      -1.8670      2.00000
    281      -1.8264      2.00000
    282      -1.8137      2.00000
    283      -1.7155      2.00000
    284      -1.6692      2.00000
    285       5.5303      0.00000
    286       5.6905      0.00000
    287       5.7369      0.00000
    288       5.7631      0.00000
    289       5.7863      0.00000
    290       5.8394      0.00000
 k-point     3 :       0.0000    0.0000   -0.5000
  band No.  band energies     occupation
    279      -1.9771      2.00000
    280      -1.8622      2.00000
    281      -1.8293      2.00000
    282      -1.8144      2.00000
    283      -1.7167      2.00000
    284      -1.6701      2.00000
    285       5.5592      0.00000
    286       5.6641      0.00000
    287       5.7271      0.00000
    288       5.7617      0.00000
    289       5.8269      0.00000
    290       5.8383      0.00000
```
The first 10 valence levels, from the gap outwards: −1.6692 −1.7155 −1.8137 −1.8264 −1.8670 −1.9790 −2.0759 −2.1056 −2.1459 −2.1764

Snapshot 7, at 10.2 ps:

```
 k-point     2 :       0.0000    0.0000    0.0000
  band No.  band energies     occupation
    279      -2.0396      2.00000
    280      -1.9918      2.00000
    281      -1.9746      2.00000
    282      -1.9555      2.00000
    283      -1.9114      2.00000
    284      -1.8089      2.00000
    285       5.5904      0.00000
    286       5.6153      0.00000
    287       5.7170      0.00000
    288       5.8076      0.00000
    289       5.8426      0.00000
    290       5.8562      0.00000
 k-point     3 :       0.0000    0.0000   -0.5000
  band No.  band energies     occupation
    279      -2.0362      2.00000
    280      -1.9912      2.00000
    281      -1.9664      2.00000
    282      -1.9553      2.00000
    283      -1.9141      2.00000
    284      -1.8086      2.00000
    285       5.6024      0.00000
    286       5.6451      0.00000
    287       5.7588      0.00000
    288       5.7726      0.00000
    289       5.8431      0.00000
    290       5.8710      0.00000
```
The first 10 valence levels, from the gap outwards: −1.8089 −1.9114 −1.9555 −1.9746 −1.9918 −2.0396 −2.0508 −2.0865 −2.1678 −2.1724

Snapshot 8, at 11.4 ps:

```
 k-point     2 :       0.0000    0.0000    0.0000
  band No.  band energies     occupation
    279      -2.2381      2.00000
    280      -2.1765      2.00000
    281      -2.0874      2.00000
    282      -2.0249      2.00000
    283      -1.9988      2.00000
    284      -1.9813      2.00000
    285       5.5975      0.00000
    286       5.6557      0.00000
    287       5.7175      0.00000
    288       5.7818      0.00000
    289       5.7946      0.00000
    290       5.8406      0.00000
 k-point     3 :       0.0000    0.0000   -0.5000
  band No.  band energies     occupation
    279      -2.2434      2.00000
    280      -2.1705      2.00000
    281      -2.0889      2.00000
    282      -2.0334      2.00000
    283      -2.0006      2.00000
    284      -1.9790      2.00000
    285       5.6260      0.00000
    286       5.6836      0.00000
    287       5.7160      0.00000
    288       5.7625      0.00000
    289       5.7844      0.00000
    290       5.8221      0.00000
```
The first 10 valence levels, from the gap outwards: −1.9813 −1.9988 −2.0249 −2.0874 −2.1765 −2.2381 −2.2655 −2.2768 −2.3030 −2.3157

| Snapshot | Potential's energy above rest (eV) | DFT's (eV) | Valence edge (eV) | Conduction edge (eV) | Shift of their separation (meV) | The same by the wide groups (meV) |
| --- | --- | --- | --- | --- | --- | --- |
| 1 | 2.913 | 3.595 | −1.8791 | 5.5319 | −552.5 | −460.7 |
| 2 | 2.903 | 3.676 | −1.7906 | 5.6235 | −549.3 | −486.8 |
| 3 | 2.311 | 2.564 | −1.8200 | 5.7725 | −370.9 | −175.1 |
| 4 | 3.028 | 3.529 | −1.7147 | 5.4152 | −833.5 | −651.1 |
| 5 | 2.972 | 3.444 | −1.8044 | 5.7549 | −404.1 | −199.2 |
| 6 | 2.459 | 2.960 | −1.6924 | 5.6117 | −659.4 | −523.9 |
| 7 | 2.983 | 3.093 | −1.8601 | 5.6238 | −479.5 | −433.3 |
| 8 | 2.580 | 3.571 | −1.9901 | 5.6548 | −318.6 | −251.4 |

The mean shift is −521.0 meV, with a standard error of 59.4 meV over the 8 snapshots. The wide groups, of 10 and 2 levels, give −397.7 meV, and that difference, the standard error and the difference between the two gaps at rest make an error bar of 157.6 meV in quadrature. DFT's mean energy above rest is 1.19 times the potential's. In the snapshots the root mean square displacements along one axis are 12.4 pm for F, 6.8 pm for Pr, 7.4 pm for Tb and 6.1 pm for Hf, and the farthest that any atom lies from its site is 0.59 Å.

### Polar waves longer than the supercell

A periodic supercell holds no wave longer than itself, and so misses the long-range field of those longitudinal optical phonons, which binds a free electron and a free hole. That part is added by Fröhlich's model, to lowest order, over a sphere of wave vectors with the volume of the supercell's zone. Its radius is q = (6π²/1109)^(1/3) = 0.3765 Å⁻¹. A phonon of energy ħω and strength s moves an edge of mass m into the gap by s (e²k/π) [(n + 1) arctan(q/k) + (n/2) ln|(q − k)/(q + k)|], where k = √(2mω/ħ), n is its Bose occupation and e² = 14.400 eV Å. The second term, for absorption, works against the first, so this part need not grow on warming. Its singularity at q = k is rounded off over a tenth of k.

The phonons and strengths are the poles of the inverse of the direction-averaged permittivity, from this polymorph's Born charges, modes at Γ and electronic permittivity, ε∞ = 2.239. Those three are taken from the calculation of the permittivity and Born charges, by perturbation theory and finite displacements. Poles with strengths under 0.0001 are left out. The rest add up to 0.3083, and all together would give 1/ε∞ less the inverse of the static permittivity. The bands' curvatures are second differences of VASP's r²SCAN levels in the relaxed structure, at each edge and 0.05 Å⁻¹ to either side of it:

| Inverse mass (1/mₑ) | Along x | Along y | Along z |
| --- | --- | --- | --- |
| Holes | 0.304 | 0.010 | 0.052 |
| Electrons | 0.430 | −0.010 | 0.283 |

The masses are the inverses of these, and are capped at 50 electron masses. An inverse mass under 0.1 means that the level moves by under 1 meV over that step, or the wrong way, so it shows little more than that the band is flat there. The formula is averaged over 400 directions d, along each of which the inverse mass is the sum of d²/m over x, y and z.

| Phonon (meV) | Strength s | Hole at 0 K (meV) | Electron at 0 K (meV) | Hole at 300 K (meV) | Electron at 300 K (meV) | Hole at 600 K (meV) | Electron at 600 K (meV) |
| --- | --- | --- | --- | --- | --- | --- | --- |
| 8.05 | 0.0018 | 1.5 | 1.1 | 3.6 | 3.3 | 6.2 | 5.9 |
| 9.50 | 0.0012 | 1.0 | 0.8 | 2.0 | 1.9 | 3.3 | 3.3 |
| 10.60 | 0.0001 | 0.1 | 0.1 | 0.2 | 0.2 | 0.3 | 0.3 |
| 11.66 | 0.0004 | 0.4 | 0.3 | 0.6 | 0.6 | 0.9 | 1.0 |
| 12.85 | 0.0022 | 2.1 | 1.6 | 3.0 | 3.1 | 4.3 | 5.0 |
| 13.57 | 0.0015 | 1.5 | 1.1 | 2.0 | 2.1 | 2.8 | 3.3 |
| 14.10 | 0.0006 | 0.5 | 0.4 | 0.7 | 0.8 | 1.0 | 1.2 |
| 14.91 | 0.0002 | 0.2 | 0.2 | 0.3 | 0.3 | 0.3 | 0.4 |
| 16.04 | 0.0007 | 0.7 | 0.6 | 0.9 | 0.9 | 1.1 | 1.4 |
| 17.51 | 0.0015 | 1.5 | 1.2 | 1.7 | 1.8 | 2.0 | 2.7 |
| 17.97 | 0.0010 | 1.0 | 0.8 | 1.1 | 1.2 | 1.3 | 1.8 |
| 18.65 | 0.0007 | 0.7 | 0.6 | 0.8 | 0.9 | 0.9 | 1.2 |
| 19.25 | 0.0006 | 0.6 | 0.5 | 0.7 | 0.7 | 0.7 | 1.0 |
| 19.63 | 0.0001 | 0.1 | 0.1 | 0.1 | 0.1 | 0.1 | 0.2 |
| 19.78 | 0.0034 | 3.6 | 2.8 | 3.8 | 4.0 | 4.1 | 5.8 |
| 20.22 | 0.0025 | 2.7 | 2.1 | 2.8 | 3.0 | 3.0 | 4.3 |
| 20.77 | 0.0006 | 0.6 | 0.5 | 0.7 | 0.7 | 0.7 | 1.0 |
| 21.76 | 0.0009 | 1.0 | 0.8 | 1.0 | 1.0 | 1.0 | 1.4 |
| 22.75 | 0.0032 | 3.6 | 2.9 | 3.5 | 3.7 | 3.5 | 5.1 |
| 23.74 | 0.0003 | 0.4 | 0.3 | 0.3 | 0.4 | 0.3 | 0.5 |
| 24.40 | 0.0002 | 0.2 | 0.2 | 0.2 | 0.2 | 0.2 | 0.3 |
| 25.01 | 0.0058 | 6.6 | 5.3 | 6.3 | 6.6 | 5.9 | 8.8 |
| 27.36 | 0.0044 | 5.1 | 4.1 | 4.8 | 5.0 | 4.3 | 6.3 |
| 27.50 | 0.0004 | 0.5 | 0.4 | 0.5 | 0.5 | 0.4 | 0.6 |
| 28.76 | 0.0171 | 20.1 | 16.4 | 18.7 | 19.2 | 16.4 | 24.0 |
| 29.39 | 0.0018 | 2.1 | 1.7 | 2.0 | 2.0 | 1.7 | 2.5 |
| 29.93 | 0.0010 | 1.2 | 1.0 | 1.1 | 1.1 | 1.0 | 1.4 |
| 30.99 | 0.0302 | 36.0 | 29.5 | 33.4 | 33.6 | 28.8 | 41.0 |
| 32.03 | 0.0100 | 12.0 | 9.8 | 11.1 | 11.1 | 9.5 | 13.4 |
| 32.42 | 0.0160 | 19.2 | 15.8 | 17.8 | 17.7 | 15.3 | 21.3 |
| 33.85 | 0.0022 | 2.7 | 2.2 | 2.5 | 2.5 | 2.1 | 2.9 |
| 34.67 | 0.0010 | 1.2 | 1.0 | 1.1 | 1.1 | 0.9 | 1.3 |
| 35.71 | 0.0019 | 2.4 | 2.0 | 2.2 | 2.2 | 1.9 | 2.5 |
| 36.08 | 0.0070 | 8.7 | 7.2 | 8.1 | 7.8 | 6.8 | 9.0 |
| 49.88 | 0.0038 | 5.1 | 4.3 | 4.8 | 4.4 | 4.1 | 4.6 |
| 54.45 | 0.0016 | 2.1 | 1.8 | 2.0 | 1.8 | 1.7 | 1.8 |
| 57.85 | 0.0005 | 0.7 | 0.6 | 0.7 | 0.6 | 0.6 | 0.6 |
| 58.72 | 0.0003 | 0.4 | 0.3 | 0.3 | 0.3 | 0.3 | 0.3 |
| 59.78 | 0.0002 | 0.2 | 0.2 | 0.2 | 0.2 | 0.2 | 0.2 |
| 60.42 | 0.0003 | 0.4 | 0.4 | 0.4 | 0.4 | 0.3 | 0.4 |
| 62.90 | 0.0001 | 0.2 | 0.2 | 0.2 | 0.2 | 0.2 | 0.2 |
| 63.28 | 0.0001 | 0.2 | 0.2 | 0.2 | 0.2 | 0.2 | 0.2 |
| 64.19 | 0.0003 | 0.4 | 0.3 | 0.4 | 0.3 | 0.3 | 0.3 |
| 73.00 | 0.0314 | 44.0 | 38.4 | 43.0 | 38.1 | 38.8 | 37.1 |
| 75.14 | 0.1336 | 188.1 | 164.4 | 184.1 | 163.2 | 166.8 | 158.2 |
| 76.31 | 0.0115 | 16.2 | 14.2 | 15.9 | 14.1 | 14.4 | 13.6 |
| 78.11 | 0.0018 | 2.5 | 2.2 | 2.5 | 2.2 | 2.2 | 2.1 |
| 78.71 | 0.0005 | 0.7 | 0.6 | 0.6 | 0.6 | 0.6 | 0.5 |
| Sum | 0.3083 | 402.7 | 343.3 | 395.1 | 367.7 | 363.8 | 402.3 |

Both edges move into the gap, so its shift is minus their sum. A band isn't parabolic over the whole sphere, so the sum is repeated with every mass halved and doubled, and the larger change is its error bar.

| T (K) | Shift of the gap (meV) | With the masses halved | Doubled | Error bar |
| --- | --- | --- | --- | --- |
| 0 | −746.0 | −631.4 | −847.0 | 114.5 |
| 300 | −762.7 | −683.6 | −817.7 | 79.1 |
| 600 | −766.1 | −765.9 | −726.4 | 39.7 |

Fröhlich's coupling constant, the sum of s e²k/2ħω averaged over directions, is 17.90 for holes and 12.21 for electrons with these masses. Thermally averaged masses and one effective phonon would give other constants.

### Thermal expansion

The supercells keep the static lattice. In the calculation of compression and biaxial strain, VASP's relaxations under pressure changed this polymorph's gap by dE/d ln V = −2.88 eV. The calculation of thermal expansion and heat capacity works to first order in the phonons' Grüneisen tensors, in the structure search's learned potential, which isn't PET-MAD. It gave the volume's expansion coefficient, averaged over the orderings that it covers, in 10⁻⁶/K, as 4.7 at 100 K, 12.6 at 200 K, 16.5 at 300 K, 18.5 at 400 K and 20.1 at 600 K. That is joined by straight lines from zero at 0 K and integrated. This leaves out the expansion by zero-point motion, and takes the cell to swell in the shape in which it shrinks under pressure.

| T (K) | ΔV/V | Shift of the gap (meV) |
| --- | --- | --- |
| 300 | 0.00255 | −2.88 eV × 0.00255 = −7.4 |
| 600 | 0.00817 | −2.88 eV × 0.00817 = −23.5 |

### Error bars and the sum

The sampling error is the standard error over the patterns. The error from the choice of levels is the difference from the wide groups' mean shifts, of −315.7 meV at 0 K, −588.6 meV at 300 K and −1050.3 meV at 600 K. The error from the size is the difference between the two supercells' wide groups at 300 K, |−588.6 − (−530.4)| = 58.2 meV, or that difference's standard error of 32.3 meV if it is more. It includes the smaller supercell's sampling noise and its coarser sum over the electrons' wave vectors, and tests no direction in which the two are equally long. At another temperature it is multiplied by the ratio of the wide groups' shifts, capped at 2. The error from the amplitudes is the shift times |1/√r − 1| at 0 K, and times |1/r − 1| above.

| T (K) | Sampling (meV) | Choice of levels (meV) | Supercell's size, by the wider groups (meV) | Amplitudes (meV) | In quadrature (meV) | DFT's restoring work over the harmonic one |
| --- | --- | --- | --- | --- | --- | --- |
| 0 | 15.4 | 97.4 | 31.2 | 34.5 | 109.1 | 1.19 |
| 300 | 18.6 | 169.0 | 58.2 | 164.0 | 243.3 | 1.28 |
| 600 | 29.3 | 224.1 | 103.9 | 355.1 | 433.6 | 1.39 |

The parts add up as follows, and their bars in quadrature.

| T (K) | In the supercell (meV) | By longer polar waves (meV) | By expansion (meV) | In all (meV) | In all, as a share of the gap at rest (%) |
| --- | --- | --- | --- | --- | --- |
| 0 | −413 ± 109 | −746 ± 115 | 0 | −1159 ± 158 | −14.7 ± 2.0 |
| 300 | −758 ± 243 | −763 ± 79 | −7 | −1528 ± 256 | −19.4 ± 3.3 |
| 600 | −1274 ± 434 | −766 ± 40 | −24 | −2064 ± 435 | −26.2 ± 5.5 |
| 300, by classical dynamics | −521 ± 158 | −763 ± 79 | −7 | −1291 ± 176 | −16.4 ± 2.2 |

Between 300 and 600 K the slope is (−2064 − (−1528))/300 = −1.787 meV/K. The patterns' own slopes in the supercell are −1.795, −1.705 and −1.668 meV/K, with a standard error of 0.038. The errors from the levels, the size and the amplitudes change between those temperatures by 0.184, 0.152 and 0.637 meV/K, and all four in quadrature give ±0.681 meV/K.

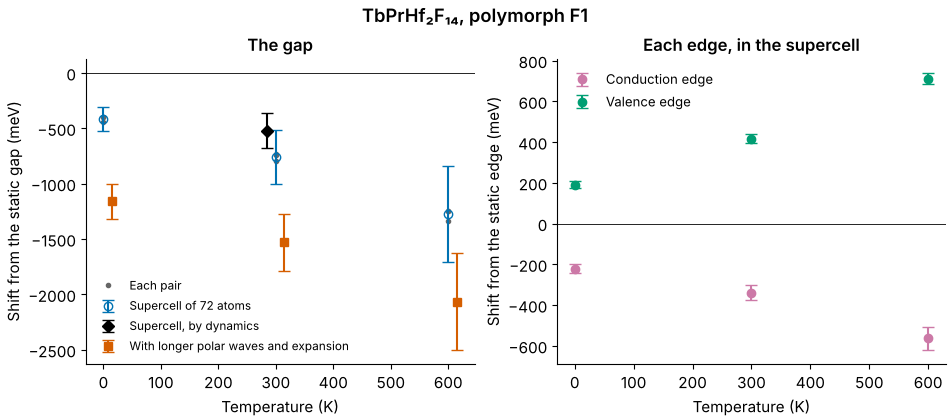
The gap's shift from its value with the atoms at rest, with its error bars (left), and each edge's shift in the main supercell, with its standard error (right). Points of one temperature are set a little apart. The diamond is measured from the potential's own structure at rest.

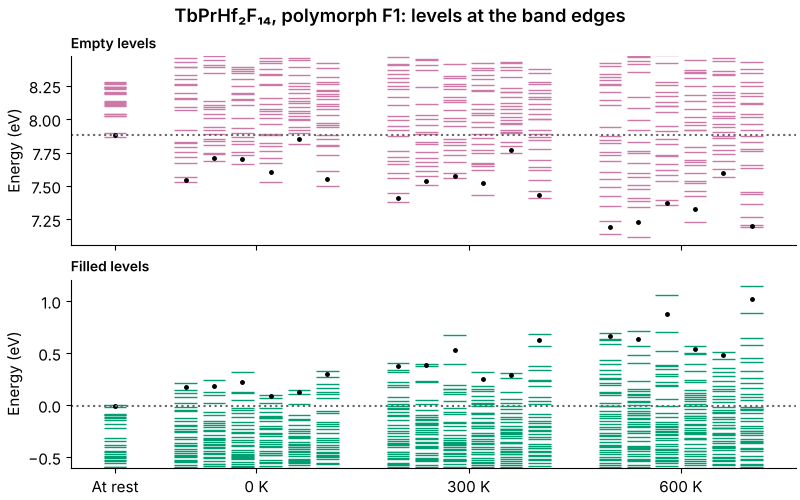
The levels at each band edge's wave vector in the main supercell, at rest and in each displaced arrangement that is used, measured from the highest filled level at rest. Black dots are the means that stand for the edges, and the dotted lines are those at rest.

### Limits

No bar covers the functional's error in the coupling, or the error of the expansion's part. Self-trapping and spin–orbit coupling are left out. Each edge is followed at one wave vector, and another may pass it.

The valence edge lies among many close levels, so its outermost ones pick out whichever sites the displacements favour. Reversal doesn't cancel that, and it grows with the supercell. Its wider group moves by +94, +248 and +487 meV, which that edge's standard errors don't cover, and the error from the choice of levels is one-sided, towards a smaller shift.

The phonons are those of the potential's own structure, whose atoms lie up to 0.13 Å from DFT's.

At 300 and 600 K DFT's restoring work is over 1.25 times the harmonic one. The amplitudes' error is then one-sided, towards a smaller shift.

The row by dynamics has 8 snapshots of the potential's anharmonic motion, in which DFT's energy above rest is 1.19 times the potential's and atoms lie up to 0.59 Å from their sites. It is measured from the potential's own structure, whose gap is 7.947 eV and on which DFT's root mean square force is 0.32 eV/Å, so its edges need not be the same states. Its bar covers that gap's difference from DFT's structure's, sampling and the choice of levels. It lacks the supercell's zero-point motion, so it can't be set against the row at 0 K.

Fröhlich's coupling constant is 17.9 for holes and 12.2 for electrons, from the masses at the very edges and summed over all polar phonons (thermally averaged masses and one effective phonon would give other values). The longer polar waves are taken only to lowest order, which no bar covers.

The longer polar waves' part is for a free electron and a free hole, and would be smaller for a bound pair. Its bar is from halving and doubling the masses.

The expansion by zero-point motion is left out.

Of the two rows at 300 K the harmonic one is the main result, as it has the zero-point motion, and the one by dynamics is a check on it.

### Wall time and hardware

Phonons by finite displacements in PET-MAD, supercells of 72 and 36 atoms: 106 s of wall time on 16 virtual x86-64 CPUs (AMD EPYC), loading included
VASP, r²SCAN+rVV10, self-consistent supercell of 72 atoms: 5 min of wall time in one run, on 60 virtual x86-64 CPUs of shared hosts
VASP, r²SCAN+rVV10, self-consistent supercell of 72 atoms: a median of 10.5 min of wall time each (8 to 18 over 18 runs, to the nearest minute), on 16 virtual x86-64 CPUs of shared hosts
VASP, r²SCAN+rVV10, self-consistent supercell of 36 atoms: a median of 3 min of wall time each (2 to 4 over 5 runs, to the nearest minute), on 16 virtual x86-64 CPUs of shared hosts
VASP, r²SCAN+rVV10, snapshot of the dynamics in a supercell of 72 atoms: a median of 12 min of wall time each (7 to 13 over 9 runs, to the nearest minute), on 16 virtual x86-64 CPUs of shared hosts
Molecular dynamics in PET-MAD, 72 atoms, 3800 steps: 1224 s of wall time on 16 virtual x86-64 CPUs (AMD EPYC), loading included
The supercells ran on VASP 6.6.1, in the patched build r9

## Absorption with the atoms in motion, of TbPrHf2F14 in polymorph F1

Structure: F1-2 (P-1), 36 atoms, which stands for 68% of the polymorph's weight at 300 K; these results are for that ordering alone
4f electrons kept in the core: Pr and Tb

Displacing a supercell's atoms lets light drive transitions that the static crystal forbids, by momentum or by symmetry, and it shifts and smears the allowed ones. So the independent-particle spectrum of the main supercell of 72 atoms, from the calculation of the gap against temperature, is compared at rest and as displaced for 300 K. Each is VASP's, in r²SCAN+rVV10 at the held density, on a 3×3×2 mesh of 9 distinct wave vectors, with Gaussians of 0.1 eV. It is used up to 10.12 eV, within which the empty bands cover every transition. The density comes from one wave vector and the mesh need not have the crystal's symmetry, so directions that should be alike can differ a little.

### At rest

The least gap on the mesh is 7.8853 eV. VASP printed these diagonal components:

```
  frequency dependent IMAGINARY DIELECTRIC FUNCTION (independent particle, no local field effects) density-density
     E(ev)      X         Y         Z
    6.500000    0.000000    0.000000    0.000000
    6.600000    0.000000    0.000000    0.000000
    6.700000    0.000000    0.000000    0.000000
    6.800000    0.000000    0.000000    0.000000
    6.900000    0.000000    0.000000    0.000000
    7.000000    0.000000    0.000000    0.000000
    7.100000    0.000000    0.000000    0.000000
    7.200000    0.000000    0.000000    0.000000
    7.300000    0.000000    0.000000    0.000000
    7.400000    0.000000    0.000000    0.000000
    7.500000    0.000000    0.000000    0.000000
    7.600000    0.000000    0.000000    0.000000
    7.700000    0.000035    0.000033    0.000027
    7.800000    0.001060    0.000883    0.001200
    7.900000    0.010160    0.006116    0.016597
    8.000000    0.044395    0.020691    0.092613
    8.100000    0.112507    0.060736    0.251339
    8.200000    0.188566    0.129660    0.388857
    8.300000    0.234665    0.230252    0.493557
    8.400000    0.242281    0.347447    0.465452
    8.500000    0.298472    0.517448    0.449766
    8.600000    0.535244    0.888775    0.688334
    8.700000    1.105565    1.591423    0.951682
    8.800000    1.936097    2.374939    1.177254
    8.900000    2.638286    3.111935    1.871430
    9.000000    3.176512    3.893516    2.984512
    9.100000    3.335700    4.229692    3.796480
    9.200000    3.363736    3.865785    3.773550
    9.300000    2.948262    3.472177    3.404244
    9.400000    2.692674    3.024855    3.138228
    9.500000    2.828547    2.622863    3.132294
    9.600000    2.853858    2.193219    3.088727
    9.700000    2.395094    2.097037    2.705018
    9.800000    2.101852    2.016531    2.253184
    9.900000    1.972394    1.672730    1.791377
   10.000000    1.797712    1.528825    1.528920
   10.100000    1.668097    1.556463    1.393570
```

### At 300 K, pattern 1, forward

The least gap on the mesh is 6.9752 eV. VASP printed these diagonal components:

```
  frequency dependent IMAGINARY DIELECTRIC FUNCTION (independent particle, no local field effects) density-density
     E(ev)      X         Y         Z
    6.500000    0.000000    0.000000    0.000000
    6.600000    0.000000    0.000000    0.000000
    6.700000    0.000000    0.000000    0.000000
    6.800000    0.000029    0.000006    0.000045
    6.900000    0.001214    0.000259    0.002294
    7.000000    0.010648    0.002886    0.020964
    7.100000    0.022084    0.010020    0.040461
    7.200000    0.020035    0.022278    0.036167
    7.300000    0.028863    0.036730    0.057867
    7.400000    0.058502    0.044715    0.115154
    7.500000    0.078377    0.064360    0.151905
    7.600000    0.098251    0.085431    0.136349
    7.700000    0.130413    0.131066    0.181598
    7.800000    0.166903    0.185252    0.263355
    7.900000    0.249025    0.260082    0.255447
    8.000000    0.435990    0.393978    0.333270
    8.100000    0.632861    0.602835    0.496501
    8.200000    0.815544    0.939327    0.758436
    8.300000    0.931957    1.228795    0.976060
    8.400000    0.979251    1.396042    1.032505
    8.500000    1.184673    1.601681    1.181352
    8.600000    1.564653    1.917421    1.514801
    8.700000    1.898208    2.238961    1.875344
    8.800000    2.249452    2.470587    2.205084
    8.900000    2.498016    2.633661    2.620147
    9.000000    2.583847    2.834685    2.897545
    9.100000    2.522887    2.927008    2.868661
    9.200000    2.321964    2.821495    2.748312
    9.300000    2.158101    2.486679    2.621568
    9.400000    2.155709    2.259616    2.454184
    9.500000    2.178253    2.146482    2.305470
    9.600000    2.135819    2.023390    2.189851
    9.700000    2.146830    2.073096    2.125494
    9.800000    2.043144    1.999902    1.992882
    9.900000    1.934501    1.906370    1.859053
   10.000000    1.847255    1.845593    1.732171
   10.100000    1.784012    1.887413    1.589948
```

### At 300 K, pattern 1, reversed

The least gap on the mesh is 7.1112 eV. VASP printed these diagonal components:

```
  frequency dependent IMAGINARY DIELECTRIC FUNCTION (independent particle, no local field effects) density-density
     E(ev)      X         Y         Z
    6.500000    0.000000    0.000000    0.000000
    6.600000    0.000000    0.000000    0.000000
    6.700000    0.000000    0.000000    0.000000
    6.800000    0.000000    0.000000    0.000000
    6.900000    0.000007    0.000004    0.000009
    7.000000    0.000285    0.000146    0.000549
    7.100000    0.002728    0.001508    0.007259
    7.200000    0.011187    0.008331    0.025374
    7.300000    0.028995    0.029169    0.052781
    7.400000    0.033757    0.038413    0.053183
    7.500000    0.042546    0.039460    0.059023
    7.600000    0.126256    0.063804    0.172923
    7.700000    0.217341    0.132044    0.199026
    7.800000    0.382563    0.244504    0.184437
    7.900000    0.494687    0.356474    0.224773
    8.000000    0.463471    0.458232    0.292955
    8.100000    0.509503    0.615729    0.370803
    8.200000    0.618556    0.821414    0.476617
    8.300000    0.723068    0.987396    0.636769
    8.400000    0.913975    1.251512    0.935874
    8.500000    1.129111    1.564863    1.280648
    8.600000    1.254068    1.912780    1.449478
    8.700000    1.487640    2.268844    1.632633
    8.800000    1.773071    2.499324    1.910851
    8.900000    1.966294    2.506306    2.001250
    9.000000    2.154044    2.459153    2.002129
    9.100000    2.403772    2.364079    2.237953
    9.200000    2.608807    2.354209    2.619131
    9.300000    2.683100    2.402335    2.954342
    9.400000    2.563560    2.422880    2.963484
    9.500000    2.497368    2.416166    2.680141
    9.600000    2.407331    2.327152    2.410958
    9.700000    2.309281    2.207372    2.160195
    9.800000    2.195226    1.997806    1.948850
    9.900000    2.022965    1.866072    1.800939
   10.000000    1.900294    1.819801    1.676217
   10.100000    1.877165    1.792087    1.621384
```

### At 300 K, pattern 2, forward

The least gap on the mesh is 6.8809 eV. VASP printed these diagonal components:

```
  frequency dependent IMAGINARY DIELECTRIC FUNCTION (independent particle, no local field effects) density-density
     E(ev)      X         Y         Z
    6.500000    0.000000    0.000000    0.000000
    6.600000    0.000000    0.000000    0.000000
    6.700000    0.000005    0.000019    0.000007
    6.800000    0.000100    0.000299    0.000187
    6.900000    0.000392    0.000853    0.001733
    7.000000    0.001056    0.001757    0.007124
    7.100000    0.004884    0.004647    0.011507
    7.200000    0.008840    0.006748    0.016823
    7.300000    0.017454    0.010660    0.045065
    7.400000    0.026397    0.021921    0.062676
    7.500000    0.033884    0.039504    0.069995
    7.600000    0.059152    0.082231    0.122461
    7.700000    0.091781    0.099843    0.183700
    7.800000    0.143333    0.103815    0.246240
    7.900000    0.245953    0.203966    0.375211
    8.000000    0.339207    0.384891    0.513508
    8.100000    0.417013    0.568041    0.556354
    8.200000    0.524058    0.762143    0.563630
    8.300000    0.625322    0.944827    0.681460
    8.400000    0.816350    1.071490    0.911931
    8.500000    1.087844    1.199391    1.068913
    8.600000    1.323011    1.589474    1.350251
    8.700000    1.516567    1.953102    1.766609
    8.800000    1.756359    2.237927    1.979394
    8.900000    1.998735    2.516032    2.105030
    9.000000    2.268221    2.631381    2.267001
    9.100000    2.491409    2.682552    2.511414
    9.200000    2.622073    2.602060    2.791668
    9.300000    2.636950    2.500978    2.996028
    9.400000    2.516986    2.427881    2.970193
    9.500000    2.365371    2.354527    2.606706
    9.600000    2.309460    2.182692    2.255038
    9.700000    2.255801    1.994928    2.030941
    9.800000    2.145439    1.882843    1.891257
    9.900000    2.071512    1.840083    1.824440
   10.000000    1.983686    1.822335    1.827310
   10.100000    1.932260    1.850390    1.827982
```

### At 300 K, pattern 2, reversed

The least gap on the mesh is 7.1099 eV. VASP printed these diagonal components:

```
  frequency dependent IMAGINARY DIELECTRIC FUNCTION (independent particle, no local field effects) density-density
     E(ev)      X         Y         Z
    6.500000    0.000000    0.000000    0.000000
    6.600000    0.000000    0.000000    0.000000
    6.700000    0.000000    0.000000    0.000000
    6.800000    0.000000    0.000000    0.000000
    6.900000    0.000011    0.000000    0.000020
    7.000000    0.000326    0.000016    0.000582
    7.100000    0.001590    0.000215    0.002503
    7.200000    0.003709    0.003095    0.004521
    7.300000    0.007777    0.014447    0.017594
    7.400000    0.015961    0.028338    0.041477
    7.500000    0.035244    0.070741    0.090693
    7.600000    0.070406    0.135085    0.167207
    7.700000    0.141088    0.186277    0.212652
    7.800000    0.234732    0.273269    0.299470
    7.900000    0.300628    0.374406    0.351071
    8.000000    0.398791    0.502051    0.452405
    8.100000    0.591148    0.674561    0.592598
    8.200000    0.804233    0.852324    0.718052
    8.300000    0.974634    1.067372    0.863407
    8.400000    1.145300    1.430712    1.034540
    8.500000    1.317246    1.728923    1.165075
    8.600000    1.524768    1.908138    1.345196
    8.700000    1.789695    2.247018    1.659387
    8.800000    2.083740    2.483925    2.048853
    8.900000    2.332074    2.670333    2.330729
    9.000000    2.460401    2.751371    2.598223
    9.100000    2.594610    2.731071    2.943264
    9.200000    2.663779    2.749069    3.108254
    9.300000    2.569475    2.618541    2.882652
    9.400000    2.349358    2.424898    2.487048
    9.500000    2.236043    2.266172    2.180196
    9.600000    2.200775    2.065126    2.012565
    9.700000    2.176633    1.971672    1.917196
    9.800000    2.121997    1.852553    1.838901
    9.900000    1.992201    1.743155    1.732427
   10.000000    1.867524    1.717222    1.659825
   10.100000    1.806688    1.727257    1.571668
```

### The onset and the weight

VASP's data file has the same curves more finely. Averaged over the three directions, over steps of 0.02 eV, and over each pair of arrangements, they are:

```
E (eV), at rest, pattern 1, pattern 2
6.78 0.0000 0.0000 0.0001
6.80 0.0000 0.0000 0.0001
6.82 0.0000 0.0000 0.0001
6.84 0.0000 0.0001 0.0002
6.86 0.0000 0.0002 0.0003
6.88 0.0000 0.0003 0.0004
6.90 0.0000 0.0006 0.0005
6.92 0.0000 0.0011 0.0007
6.94 0.0000 0.0019 0.0009
6.96 0.0000 0.0029 0.0011
6.98 0.0000 0.0043 0.0014
7.00 0.0000 0.0059 0.0018
7.02 0.0000 0.0077 0.0022
7.04 0.0000 0.0095 0.0027
7.06 0.0000 0.0112 0.0032
7.08 0.0000 0.0127 0.0037
7.10 0.0000 0.0140 0.0042
7.12 0.0000 0.0151 0.0047
7.14 0.0000 0.0161 0.0052
7.16 0.0000 0.0172 0.0057
7.18 0.0000 0.0187 0.0064
7.20 0.0000 0.0206 0.0073
7.22 0.0000 0.0231 0.0087
7.24 0.0000 0.0263 0.0105
7.26 0.0000 0.0302 0.0129
7.28 0.0000 0.0345 0.0158
7.30 0.0000 0.0391 0.0188
7.32 0.0000 0.0436 0.0219
7.34 0.0000 0.0478 0.0249
7.36 0.0000 0.0515 0.0276
7.38 0.0000 0.0546 0.0302
7.40 0.0000 0.0573 0.0328
7.42 0.0000 0.0597 0.0358
7.44 0.0000 0.0622 0.0394
7.46 0.0000 0.0650 0.0439
7.48 0.0000 0.0684 0.0497
7.50 0.0000 0.0727 0.0568
7.52 0.0000 0.0783 0.0652
7.54 0.0000 0.0853 0.0748
7.56 0.0000 0.0938 0.0852
7.58 0.0000 0.1035 0.0957
7.60 0.0000 0.1138 0.1061
7.62 0.0000 0.1243 0.1159
7.64 0.0000 0.1346 0.1251
7.66 0.0000 0.1445 0.1341
7.68 0.0000 0.1546 0.1431
7.70 0.0000 0.1653 0.1526
7.72 0.0001 0.1774 0.1631
7.74 0.0001 0.1910 0.1748
7.76 0.0003 0.2060 0.1877
7.78 0.0006 0.2219 0.2018
7.80 0.0011 0.2378 0.2169
7.82 0.0018 0.2531 0.2329
7.84 0.0030 0.2674 0.2499
7.86 0.0048 0.2807 0.2681
7.88 0.0074 0.2936 0.2876
7.90 0.0110 0.3068 0.3086
7.92 0.0159 0.3210 0.3312
7.94 0.0223 0.3368 0.3550
7.96 0.0305 0.3546 0.3799
7.98 0.0405 0.3745 0.4056
8.00 0.0527 0.3964 0.4318
8.02 0.0670 0.4203 0.4583
8.04 0.0834 0.4461 0.4851
8.06 0.1016 0.4741 0.5121
8.08 0.1212 0.5047 0.5393
8.10 0.1415 0.5382 0.5666
8.12 0.1619 0.5747 0.5941
8.14 0.1817 0.6139 0.6217
8.16 0.2005 0.6551 0.6492
8.18 0.2184 0.6969 0.6766
8.20 0.2357 0.7382 0.7041
8.22 0.2528 0.7778 0.7320
8.24 0.2701 0.8150 0.7608
8.26 0.2875 0.8497 0.7913
8.28 0.3042 0.8824 0.8241
8.30 0.3193 0.9140 0.8597
8.32 0.3317 0.9453 0.8982
8.34 0.3406 0.9774 0.9393
8.36 0.3461 1.0110 0.9820
8.38 0.3493 1.0467 1.0254
8.40 0.3518 1.0851 1.0683
8.42 0.3558 1.1266 1.1097
8.44 0.3634 1.1715 1.1493
8.46 0.3762 1.2197 1.1871
8.48 0.3955 1.2707 1.2240
8.50 0.4224 1.3238 1.2614
8.52 0.4581 1.3781 1.3010
8.54 0.5034 1.4332 1.3446
8.56 0.5595 1.4888 1.3934
8.58 0.6266 1.5451 1.4477
8.60 0.7047 1.6023 1.5070
8.62 0.7929 1.6605 1.5699
8.64 0.8897 1.7197 1.6345
8.66 0.9936 1.7796 1.6988
8.68 1.1029 1.8399 1.7615
8.70 1.2164 1.9002 1.8219
8.72 1.3333 1.9602 1.8802
8.74 1.4531 2.0194 1.9367
8.76 1.5756 2.0771 1.9918
8.78 1.7010 2.1325 2.0457
8.80 1.8297 2.1845 2.0983
8.82 1.9621 2.2318 2.1489
8.84 2.0987 2.2739 2.1973
8.86 2.2403 2.3106 2.2430
8.88 2.3875 2.3425 2.2856
8.90 2.5409 2.3708 2.3253
8.92 2.7008 2.3966 2.3623
8.94 2.8659 2.4211 2.3971
8.96 3.0329 2.4447 2.4305
8.98 3.1967 2.4673 2.4633
9.00 3.3504 2.4884 2.4961
9.02 3.4872 2.5075 2.5293
9.04 3.6014 2.5237 2.5628
9.06 3.6895 2.5367 2.5960
9.08 3.7505 2.5466 2.6283
9.10 3.7858 2.5540 2.6589
9.12 3.7978 2.5597 2.6868
9.14 3.7893 2.5648 2.7113
9.16 3.7631 2.5698 2.7316
9.18 3.7216 2.5748 2.7466
9.20 3.6670 2.5789 2.7558
9.22 3.6013 2.5809 2.7583
9.24 3.5267 2.5796 2.7538
9.26 3.4455 2.5741 2.7424
9.28 3.3605 2.5643 2.7243
9.30 3.2751 2.5509 2.7005
9.32 3.1928 2.5350 2.6718
9.34 3.1170 2.5180 2.6394
9.36 3.0509 2.5013 2.6043
9.38 2.9959 2.4853 2.5674
9.40 2.9526 2.4699 2.5294
9.42 2.9203 2.4543 2.4906
9.44 2.8975 2.4374 2.4515
9.46 2.8820 2.4180 2.4122
9.48 2.8710 2.3957 2.3732
9.50 2.8611 2.3705 2.3349
9.52 2.8486 2.3437 2.2977
9.54 2.8297 2.3167 2.2623
9.56 2.8013 2.2912 2.2292
9.58 2.7618 2.2685 2.1988
9.60 2.7114 2.2493 2.1711
9.62 2.6521 2.2331 2.1458
9.64 2.5877 2.2188 2.1224
9.66 2.5220 2.2047 2.1003
9.68 2.4585 2.1890 2.0789
9.70 2.3993 2.1701 2.0579
9.72 2.3444 2.1474 2.0371
9.74 2.2918 2.1210 2.0164
9.76 2.2391 2.0917 1.9959
9.78 2.1834 2.0608 1.9756
9.80 2.1236 2.0297 1.9555
9.82 2.0600 1.9996 1.9359
9.84 1.9945 1.9713 1.9169
9.86 1.9299 1.9451 1.8990
9.88 1.8687 1.9209 1.8824
9.90 1.8125 1.8984 1.8674
9.92 1.7623 1.8771 1.8540
9.94 1.7179 1.8569 1.8421
9.96 1.6792 1.8377 1.8314
9.98 1.6463 1.8198 1.8218
10.00 1.6188 1.8037 1.8130
10.02 1.5967 1.7898 1.8052
10.04 1.5790 1.7784 1.7984
10.06 1.5647 1.7696 1.7929
10.08 1.5519 1.7632 1.7888
```

Each is summed from zero, a row standing for 0.01 eV on either side, and the table gives the photon energy by which the area reaches each value. Areas are used since the mesh leaves spikes in the curve itself.

| Area under ε₂ from zero (eV) | Reached at rest by (eV) | At 300 K, pattern 1 (eV) | At 300 K, pattern 2 (eV) | Shift (meV) |
| --- | --- | --- | --- | --- |
| 0.01 | 8.079 | 7.386 | 7.515 | −629 ± 64 |
| 0.03 | 8.193 | 7.631 | 7.699 | −528 ± 34 |
| 0.1 | 8.418 | 7.939 | 7.973 | −462 ± 17 |
| 0.3 | 8.716 | 8.283 | 8.297 | −426 ± 7 |
| 1 | 9.016 | 8.772 | 8.793 | −234 ± 10 |
| 3 | 9.634 | 9.590 | 9.594 | −42 ± 2 |

The area in each window, in eV, shows how the motion changes the absorption there.

| Window (eV) | At rest | At 300 K |
| --- | --- | --- |
| 6.5 to 7.0 | 0.0000 | 0.0002 ± 0.0001 |
| 7.0 to 7.5 | 0.0000 | 0.0129 ± 0.0040 |
| 7.5 to 8.0 | 0.0033 | 0.1036 ± 0.0015 |
| 8.0 to 8.5 | 0.1279 | 0.4082 ± 0.0041 |
| 8.5 to 9.0 | 0.8131 | 0.9805 ± 0.0172 |
| 9.0 to 9.5 | 1.6850 | 1.2845 ± 0.0243 |
| 9.5 to 10.0 | 1.1293 | 1.0272 ± 0.0158 |

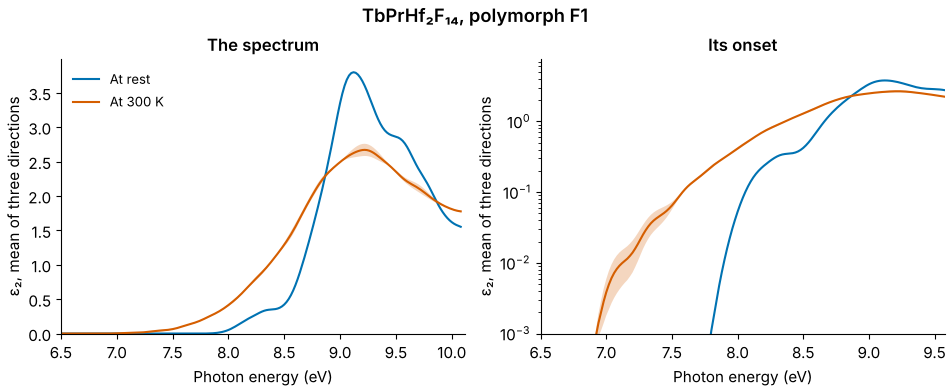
The imaginary part of the permittivity in a supercell of 72 atoms, at rest and displaced as at 300 K, on a linear and a logarithmic scale. The shading spans the two pairs of arrangements. Both curves have the same Gaussian smearing of 0.1 eV.

### Limits

The mesh's least gap at rest is 7.89 eV, against 7.87 eV at the wave vectors where the gap's shift is followed. A mesh this coarse can leave false peaks in either curve, and no finer one was tried.

The smallest areas can follow the smearing's tail and each arrangement's outermost levels, whose least gaps on the mesh are 6.98, 7.11, 6.88 and 7.11 eV. Those depend on the supercell's size, so these shifts aren't the gap's.

Electrons and holes don't interact, the gap is that of r²SCAN+rVV10, and spin–orbit coupling, thermal expansion and polar waves longer than the supercell are left out.

The bars are half the difference between two pairs of arrangements, and at least one in the last digit. They cover sampling alone, and two pairs can agree by chance.

The displacements are those of PET-MAD's harmonic phonons, and DFT's restoring work on them is 1.28 times the harmonic one.

### Wall time and hardware

VASP, r²SCAN+rVV10, self-consistent density and optical spectrum of a supercell of 72 atoms: 23 min of wall time in one run, on 60 virtual x86-64 CPUs of shared hosts, with one rank on each or on every other one
VASP, r²SCAN+rVV10, self-consistent density and optical spectrum of a supercell of 72 atoms: a median of 17.5 min of wall time each (15 to 24 over 4 runs, to the nearest minute), on 16 virtual x86-64 CPUs of shared hosts
The supercells ran on VASP 6.6.1, in the patched build r9

## Molecular dynamics of TbPrHf2F14, polymorph F1

Classical molecular dynamics in a learned interatomic potential, by velocity Verlet with stochastic rescaling of the velocities and of the cell, which sample the constant-temperature, constant-pressure ensemble. It asks whether the structure survives heat, where it melts, and how its atoms move. The nuclei are classical, which overstates the heat capacity and the expansion of light or stiffly bound atoms near room temperature, and understates their motion. The potential has no explicit electrons. The runs last tens of picoseconds in small boxes, so surviving them shows that nothing happens quickly, and says nothing of slow decomposition.

Polymorph F1 has several orderings. Those run were F1-2 (68%) and F1-1 (26%), with the shares that they stand for at 300 K, by which the averages are weighted. No run is long enough for the orderings to come to equilibrium, so each keeps the one that it began with unless atoms are seen to move.

### Ordering F1-2

#### The box

Relaxed again in the learned potential, the cell has 36 atoms, with a = 5.677, b = 9.126 and c = 11.337 Å, α = 72.9°, β = 89.9° and γ = 89.9°. Its volume is 15.590 Å³ per atom, 1.2% more than in r²SCAN+rVV10. This is the smallest cell with its shortest edges, and all directions below refer to it.

| Atom | Element | x | y | z |
| --- | --- | --- | --- | --- |
| 1 | F | 0.9586 | 0.1296 | 0.0839 |
| 2 | F | 0.5857 | 0.1939 | 0.2671 |
| 3 | F | 0.7356 | 0.4153 | 0.0542 |
| 4 | F | 0.9501 | 0.3195 | 0.4583 |
| 5 | F | 0.9036 | 0.7014 | 0.7683 |
| 6 | F | 0.4508 | 0.3655 | 0.4217 |
| 7 | F | 0.4535 | 0.1688 | 0.0482 |
| 8 | F | 0.2267 | 0.3774 | 0.6394 |
| 9 | F | 0.2644 | 0.5847 | 0.9458 |
| 10 | F | 0.0237 | 0.3682 | 0.8616 |
| 11 | F | 0.9763 | 0.6318 | 0.1384 |
| 12 | F | 0.5469 | 0.4082 | 0.8285 |
| 13 | F | 0.4531 | 0.5918 | 0.1715 |
| 14 | F | 0.7349 | 0.1141 | 0.8610 |
| 15 | F | 0.0499 | 0.6805 | 0.5417 |
| 16 | F | 0.4143 | 0.8061 | 0.7329 |
| 17 | F | 0.7591 | 0.9188 | 0.5578 |
| 18 | F | 0.0414 | 0.8704 | 0.9161 |
| 19 | F | 0.0964 | 0.2986 | 0.2317 |
| 20 | F | 0.5465 | 0.8312 | 0.9518 |
| 21 | F | 0.5492 | 0.6345 | 0.5783 |
| 22 | F | 0.2651 | 0.8859 | 0.1390 |
| 23 | F | 0.2409 | 0.0812 | 0.4422 |
| 24 | F | 0.9590 | 0.9216 | 0.3270 |
| 25 | F | 0.0410 | 0.0784 | 0.6730 |
| 26 | F | 0.4794 | 0.8770 | 0.3542 |
| 27 | F | 0.5206 | 0.1230 | 0.6458 |
| 28 | F | 0.7733 | 0.6226 | 0.3606 |
| 29 | Pr | 0.2433 | 0.5794 | 0.7346 |
| 30 | Pr | 0.7567 | 0.4206 | 0.2654 |
| 31 | Tb | 0.2587 | 0.0785 | 0.2343 |
| 32 | Tb | 0.7413 | 0.9215 | 0.7657 |
| 33 | Hf | 0.2542 | 0.7355 | 0.0421 |
| 34 | Hf | 0.7458 | 0.2645 | 0.9579 |
| 35 | Hf | 0.2435 | 0.2238 | 0.5459 |
| 36 | Hf | 0.7565 | 0.7762 | 0.4541 |

It was repeated 3×2×2 times, which gives 432 atoms and a box 17.0 Å wide at its narrowest. The time step was 2 fs, set by the lightest atom.

#### Heating until it flows

Three independent runs began at 100 K and were heated at 20 K/ps at zero pressure, with the cell free to change size and shape. The first run's table has every element. Each row is a mean over 2 ps. An element's order is the projection of its 20 strongest Bragg amplitudes on those of the crystal at rest, Re Σ F(hkl) F₀(hkl)* / Σ |F₀(hkl)|². Vibration lowers it gently, and melting takes it to 0. Its move is the mean squared shift, in Å², of its atoms' mean positions since two rows before. The order counts as lost from where its mean over the atoms stays under 0.25, which sliding layers or turning groups can bring about too. The box flows from where every element's move stays over 1.5 Å².

| T (K) | Enthalpy (meV/atom) | V (Å³/atom) | F order | Pr order | Tb order | Hf order | Mean order | F move | Pr move | Tb move | Hf move |
| --- | --- | --- | --- | --- | --- | --- | --- | --- | --- | --- | --- |
| 120 | 0.0 | 15.617 | 0.98 | 1.00 | 1.00 | 1.00 | 0.98 | 0.00 | 0.00 | 0.00 | 0.00 |
| 160 | 9.6 | 15.651 | 0.97 | 1.00 | 1.00 | 0.99 | 0.98 | 0.00 | 0.00 | 0.00 | 0.00 |
| 200 | 20.9 | 15.666 | 0.97 | 1.00 | 1.00 | 0.99 | 0.97 | 0.00 | 0.00 | 0.00 | 0.00 |
| 240 | 30.7 | 15.653 | 0.95 | 0.99 | 0.99 | 0.99 | 0.96 | 0.00 | 0.00 | 0.00 | 0.00 |
| 280 | 41.2 | 15.668 | 0.95 | 0.99 | 0.99 | 0.99 | 0.96 | 0.00 | 0.00 | 0.00 | 0.00 |
| 320 | 52.1 | 15.712 | 0.94 | 0.99 | 0.99 | 0.99 | 0.95 | 0.00 | 0.00 | 0.00 | 0.00 |
| 360 | 61.3 | 15.724 | 0.93 | 0.99 | 0.99 | 0.98 | 0.95 | 0.00 | 0.00 | 0.00 | 0.00 |
| 400 | 71.5 | 15.744 | 0.93 | 0.99 | 0.99 | 0.98 | 0.94 | 0.00 | 0.00 | 0.00 | 0.00 |
| 440 | 83.0 | 15.761 | 0.92 | 0.99 | 0.99 | 0.98 | 0.93 | 0.00 | 0.00 | 0.00 | 0.00 |
| 480 | 91.8 | 15.793 | 0.92 | 0.99 | 0.99 | 0.98 | 0.94 | 0.00 | 0.00 | 0.00 | 0.00 |
| 520 | 106.2 | 15.780 | 0.91 | 0.99 | 0.99 | 0.98 | 0.92 | 0.00 | 0.00 | 0.00 | 0.00 |
| 560 | 116.6 | 15.790 | 0.90 | 0.99 | 0.98 | 0.98 | 0.92 | 0.00 | 0.00 | 0.00 | 0.00 |
| 600 | 125.7 | 15.771 | 0.88 | 0.98 | 0.98 | 0.97 | 0.90 | 0.00 | 0.00 | 0.00 | 0.00 |
| 640 | 132.2 | 15.811 | 0.89 | 0.98 | 0.98 | 0.97 | 0.91 | 0.00 | 0.00 | 0.00 | 0.00 |
| 680 | 146.2 | 15.888 | 0.88 | 0.98 | 0.98 | 0.97 | 0.90 | 0.00 | 0.00 | 0.00 | 0.00 |
| 720 | 160.0 | 15.879 | 0.87 | 0.98 | 0.98 | 0.97 | 0.89 | 0.00 | 0.00 | 0.00 | 0.00 |
| 760 | 168.7 | 15.979 | 0.87 | 0.98 | 0.98 | 0.97 | 0.89 | 0.00 | 0.00 | 0.00 | 0.00 |
| 800 | 176.0 | 16.043 | 0.85 | 0.98 | 0.98 | 0.97 | 0.88 | 0.02 | 0.00 | 0.00 | 0.00 |
| 840 | 190.1 | 15.986 | 0.84 | 0.98 | 0.97 | 0.96 | 0.86 | 0.01 | 0.00 | 0.00 | 0.00 |
| 880 | 199.3 | 15.886 | 0.79 | 0.97 | 0.97 | 0.96 | 0.83 | 0.11 | 0.00 | 0.00 | 0.00 |
| 920 | 216.6 | 16.046 | 0.77 | 0.97 | 0.97 | 0.96 | 0.81 | 0.12 | 0.00 | 0.00 | 0.00 |
| 960 | 225.5 | 16.083 | 0.79 | 0.97 | 0.97 | 0.96 | 0.83 | 0.04 | 0.00 | 0.00 | 0.00 |
| 1000 | 238.5 | 16.048 | 0.77 | 0.97 | 0.96 | 0.95 | 0.81 | 0.08 | 0.00 | 0.00 | 0.00 |
| 1040 | 247.2 | 16.060 | 0.79 | 0.97 | 0.97 | 0.96 | 0.82 | 0.01 | 0.00 | 0.00 | 0.00 |
| 1080 | 262.3 | 16.173 | 0.76 | 0.97 | 0.96 | 0.96 | 0.81 | 0.02 | 0.00 | 0.00 | 0.00 |
| 1120 | 273.4 | 16.019 | 0.74 | 0.97 | 0.96 | 0.95 | 0.79 | 0.05 | 0.00 | 0.00 | 0.00 |
| 1160 | 277.4 | 16.041 | 0.75 | 0.96 | 0.96 | 0.95 | 0.79 | 0.06 | 0.00 | 0.00 | 0.00 |
| 1200 | 290.4 | 16.193 | 0.74 | 0.96 | 0.96 | 0.95 | 0.79 | 0.03 | 0.00 | 0.00 | 0.00 |
| 1240 | 308.5 | 16.048 | 0.71 | 0.96 | 0.95 | 0.94 | 0.76 | 0.05 | 0.01 | 0.00 | 0.00 |
| 1280 | 321.0 | 16.098 | 0.72 | 0.96 | 0.95 | 0.94 | 0.77 | 0.07 | 0.01 | 0.01 | 0.00 |
| 1320 | 322.3 | 16.050 | 0.70 | 0.95 | 0.95 | 0.94 | 0.75 | 0.12 | 0.01 | 0.00 | 0.01 |
| 1360 | 338.6 | 16.077 | 0.67 | 0.95 | 0.95 | 0.93 | 0.73 | 0.14 | 0.01 | 0.01 | 0.01 |
| 1400 | 345.6 | 16.128 | 0.69 | 0.95 | 0.94 | 0.93 | 0.74 | 0.03 | 0.00 | 0.00 | 0.00 |
| 1440 | 362.2 | 16.148 | 0.69 | 0.95 | 0.94 | 0.93 | 0.75 | 0.05 | 0.01 | 0.01 | 0.01 |
| 1480 | 374.8 | 16.268 | 0.68 | 0.95 | 0.94 | 0.93 | 0.74 | 0.03 | 0.00 | 0.01 | 0.01 |
| 1520 | 390.4 | 16.222 | 0.65 | 0.94 | 0.93 | 0.92 | 0.71 | 0.16 | 0.01 | 0.01 | 0.01 |
| 1560 | 400.4 | 16.269 | 0.66 | 0.94 | 0.93 | 0.92 | 0.72 | 0.22 | 0.01 | 0.01 | 0.01 |
| 1600 | 395.1 | 16.293 | 0.67 | 0.94 | 0.94 | 0.92 | 0.72 | 0.11 | 0.01 | 0.01 | 0.01 |
| 1640 | 415.7 | 16.106 | 0.64 | 0.94 | 0.94 | 0.92 | 0.71 | 0.06 | 0.01 | 0.01 | 0.01 |
| 1680 | 427.4 | 16.217 | 0.63 | 0.93 | 0.92 | 0.91 | 0.69 | 0.17 | 0.01 | 0.01 | 0.01 |
| 1720 | 448.5 | 16.396 | 0.61 | 0.92 | 0.92 | 0.90 | 0.68 | 0.34 | 0.01 | 0.01 | 0.01 |
| 1760 | 452.1 | 16.261 | 0.61 | 0.93 | 0.92 | 0.90 | 0.68 | 0.58 | 0.02 | 0.02 | 0.02 |
| 1800 | 466.8 | 16.267 | 0.57 | 0.91 | 0.91 | 0.89 | 0.65 | 0.83 | 0.02 | 0.02 | 0.02 |
| 1840 | 494.7 | 16.208 | 0.50 | 0.87 | 0.88 | 0.85 | 0.58 | 1.11 | 0.08 | 0.05 | 0.06 |
| 1880 | 536.6 | 16.019 | 0.37 | 0.79 | 0.79 | 0.78 | 0.46 | 2.61 | 0.19 | 0.18 | 0.15 |
| 1920 | 556.6 | 15.992 | 0.29 | 0.72 | 0.71 | 0.70 | 0.39 | 4.67 | 0.25 | 0.34 | 0.23 |
| 1960 | 568.0 | 15.988 | 0.13 | 0.58 | 0.56 | 0.50 | 0.22 | 5.64 | 0.69 | 0.76 | 0.65 |
| 2000 | 615.1 | 16.515 | 0.05 | 0.32 | 0.30 | 0.26 | 0.10 | 7.72 | 2.24 | 2.88 | 2.35 |
| 2040 | 641.1 | 17.080 | -0.01 | 0.12 | 0.14 | 0.08 | 0.02 | 10.94 | 4.98 | 4.89 | 4.93 |
| 2080 | 660.9 | 17.396 | 0.00 | 0.05 | 0.07 | 0.05 | 0.01 | 13.66 | 7.30 | 8.33 | 6.14 |
| 2120 | 693.3 | 17.757 | -0.01 | 0.07 | 0.04 | -0.02 | 0.00 | 14.65 | 7.20 | 8.79 | 7.68 |
| 2160 | 709.5 | 18.189 | 0.00 | 0.01 | 0.01 | -0.02 | 0.00 | 17.75 | 12.06 | 9.82 | 10.28 |
| 2200 | 723.4 | 18.657 | 0.00 | 0.04 | -0.03 | -0.02 | 0.00 | 19.34 | 13.44 | 11.28 | 8.95 |

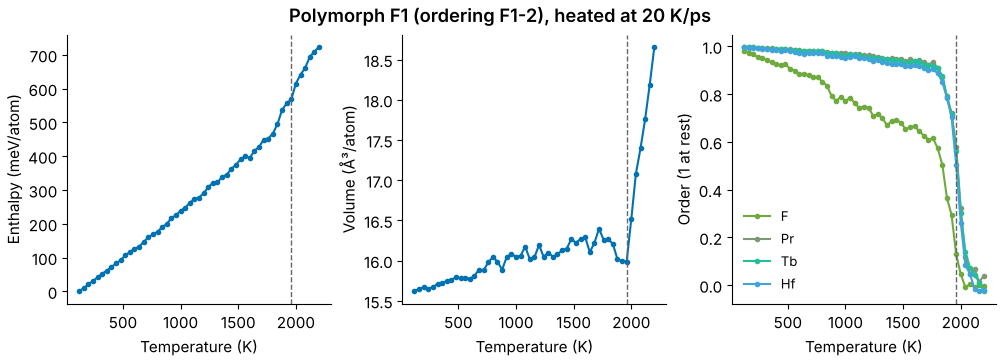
The enthalpy (from the first point), volume and each element's order as polymorph F1 (ordering F1-2) is heated at 20 K/ps in the learned potential. The dashed line, at 1960 K, is where the order's mean over the atoms falls under 0.25 for good.

Heated at 20 K/ps, the crystal lost its order at about 1960 K, and all its atoms flowed from about 2000 K. A perfect crystal with no surface superheats at this rate, so it would melt below where it flowed.

Another run, with the order's mean over the atoms, and the least move among the elements:

| T (K) | Enthalpy (meV/atom) | V (Å³/atom) | Mean order | Move |
| --- | --- | --- | --- | --- |
| 120 | 0.0 | 15.611 | 0.98 | 0.00 |
| 160 | 9.4 | 15.626 | 0.98 | 0.00 |
| 200 | 19.9 | 15.626 | 0.97 | 0.00 |
| 240 | 30.2 | 15.667 | 0.97 | 0.00 |
| 280 | 42.6 | 15.738 | 0.96 | 0.00 |
| 320 | 53.3 | 15.688 | 0.95 | 0.00 |
| 360 | 62.4 | 15.704 | 0.94 | 0.00 |
| 400 | 76.3 | 15.725 | 0.93 | 0.00 |
| 440 | 85.6 | 15.792 | 0.93 | 0.00 |
| 480 | 93.0 | 15.792 | 0.93 | 0.00 |
| 520 | 103.1 | 15.848 | 0.92 | 0.00 |
| 560 | 120.5 | 15.902 | 0.92 | 0.00 |
| 600 | 124.3 | 15.819 | 0.92 | 0.00 |
| 640 | 130.8 | 15.861 | 0.91 | 0.00 |
| 680 | 150.5 | 15.915 | 0.89 | 0.00 |
| 720 | 154.6 | 15.901 | 0.89 | 0.00 |
| 760 | 166.6 | 15.785 | 0.88 | 0.00 |
| 800 | 187.4 | 15.952 | 0.88 | 0.00 |
| 840 | 194.4 | 16.029 | 0.86 | 0.00 |
| 880 | 199.7 | 15.949 | 0.85 | 0.00 |
| 920 | 211.1 | 15.926 | 0.86 | 0.00 |
| 960 | 224.0 | 16.025 | 0.86 | 0.00 |
| 1000 | 225.7 | 16.140 | 0.84 | 0.00 |
| 1040 | 237.8 | 15.884 | 0.84 | 0.00 |
| 1080 | 259.9 | 16.085 | 0.82 | 0.00 |
| 1120 | 267.9 | 16.016 | 0.78 | 0.00 |
| 1160 | 285.8 | 16.135 | 0.78 | 0.00 |
| 1200 | 296.8 | 16.206 | 0.78 | 0.00 |
| 1240 | 303.9 | 16.082 | 0.78 | 0.00 |
| 1280 | 319.3 | 16.208 | 0.77 | 0.00 |
| 1320 | 318.7 | 16.034 | 0.76 | 0.00 |
| 1360 | 326.9 | 16.118 | 0.76 | 0.01 |
| 1400 | 348.7 | 16.195 | 0.74 | 0.01 |
| 1440 | 357.7 | 16.203 | 0.74 | 0.01 |
| 1480 | 373.8 | 16.109 | 0.73 | 0.01 |
| 1520 | 378.9 | 16.081 | 0.70 | 0.01 |
| 1560 | 404.0 | 16.094 | 0.68 | 0.01 |
| 1600 | 422.7 | 16.153 | 0.65 | 0.02 |
| 1640 | 428.3 | 16.217 | 0.67 | 0.02 |
| 1680 | 448.8 | 16.108 | 0.65 | 0.04 |
| 1720 | 456.0 | 16.140 | 0.63 | 0.02 |
| 1760 | 475.5 | 16.241 | 0.61 | 0.05 |
| 1800 | 511.4 | 16.122 | 0.49 | 0.17 |
| 1840 | 510.7 | 16.160 | 0.47 | 0.17 |
| 1880 | 522.8 | 16.147 | 0.47 | 0.24 |
| 1920 | 550.9 | 16.057 | 0.37 | 0.28 |
| 1960 | 565.9 | 15.901 | 0.30 | 0.46 |
| 2000 | 597.2 | 16.201 | 0.15 | 1.38 |
| 2040 | 649.1 | 16.915 | 0.05 | 2.95 |
| 2080 | 670.0 | 17.231 | 0.02 | 6.48 |
| 2120 | 679.6 | 17.113 | 0.01 | 7.37 |
| 2160 | 700.5 | 17.817 | 0.00 | 6.79 |
| 2200 | 712.7 | 18.227 | -0.01 | 7.44 |

Another run, with the order's mean over the atoms, and the least move among the elements:

| T (K) | Enthalpy (meV/atom) | V (Å³/atom) | Mean order | Move |
| --- | --- | --- | --- | --- |
| 120 | 0.0 | 15.608 | 0.98 | 0.00 |
| 160 | 11.4 | 15.596 | 0.97 | 0.00 |
| 200 | 20.4 | 15.622 | 0.97 | 0.00 |
| 240 | 31.1 | 15.657 | 0.96 | 0.00 |
| 280 | 41.4 | 15.701 | 0.96 | 0.00 |
| 320 | 53.6 | 15.750 | 0.95 | 0.00 |
| 360 | 63.2 | 15.756 | 0.95 | 0.00 |
| 400 | 71.7 | 15.724 | 0.94 | 0.00 |
| 440 | 81.7 | 15.723 | 0.94 | 0.00 |
| 480 | 95.2 | 15.804 | 0.93 | 0.00 |
| 520 | 104.4 | 15.757 | 0.92 | 0.00 |
| 560 | 116.9 | 15.777 | 0.91 | 0.00 |
| 600 | 125.7 | 15.781 | 0.91 | 0.00 |
| 640 | 135.3 | 15.783 | 0.90 | 0.00 |
| 680 | 140.9 | 15.845 | 0.90 | 0.00 |
| 720 | 158.7 | 15.853 | 0.89 | 0.00 |
| 760 | 172.2 | 15.926 | 0.88 | 0.00 |
| 800 | 182.7 | 15.796 | 0.88 | 0.00 |
| 840 | 191.5 | 15.921 | 0.87 | 0.00 |
| 880 | 201.1 | 15.891 | 0.87 | 0.00 |
| 920 | 213.5 | 16.072 | 0.85 | 0.00 |
| 960 | 225.4 | 15.931 | 0.83 | 0.00 |
| 1000 | 237.8 | 16.014 | 0.77 | 0.01 |
| 1040 | 246.4 | 15.987 | 0.78 | 0.00 |
| 1080 | 258.8 | 16.206 | 0.79 | 0.00 |
| 1120 | 267.1 | 16.097 | 0.79 | 0.00 |
| 1160 | 276.5 | 16.024 | 0.78 | 0.00 |
| 1200 | 281.6 | 16.178 | 0.79 | 0.00 |
| 1240 | 306.6 | 16.205 | 0.77 | 0.00 |
| 1280 | 321.9 | 16.134 | 0.76 | 0.00 |
| 1320 | 326.9 | 16.121 | 0.75 | 0.00 |
| 1360 | 327.8 | 16.181 | 0.76 | 0.00 |
| 1400 | 335.6 | 16.116 | 0.75 | 0.01 |
| 1440 | 354.6 | 16.292 | 0.74 | 0.01 |
| 1480 | 374.7 | 16.192 | 0.73 | 0.01 |
| 1520 | 383.7 | 16.252 | 0.74 | 0.01 |
| 1560 | 380.2 | 16.275 | 0.73 | 0.01 |
| 1600 | 412.7 | 16.240 | 0.71 | 0.01 |
| 1640 | 426.6 | 16.218 | 0.70 | 0.01 |
| 1680 | 427.6 | 16.149 | 0.67 | 0.01 |
| 1720 | 457.8 | 16.283 | 0.67 | 0.02 |
| 1760 | 467.8 | 16.097 | 0.59 | 0.05 |
| 1800 | 500.7 | 16.209 | 0.57 | 0.07 |
| 1840 | 504.0 | 16.045 | 0.50 | 0.10 |
| 1880 | 513.4 | 16.298 | 0.52 | 0.10 |
| 1920 | 539.1 | 16.153 | 0.44 | 0.14 |
| 1960 | 562.7 | 16.132 | 0.32 | 0.29 |
| 2000 | 599.9 | 16.721 | 0.17 | 1.09 |
| 2040 | 629.6 | 16.730 | 0.08 | 1.78 |
| 2080 | 665.0 | 17.490 | 0.03 | 4.94 |
| 2120 | 692.2 | 18.227 | 0.01 | 8.58 |
| 2160 | 718.4 | 18.384 | -0.01 | 10.68 |
| 2200 | 724.2 | 18.438 | 0.00 | 11.08 |
| 2240 | 752.2 | 18.504 | 0.00 | 11.59 |

Read in the same way, the runs give:

| Run | Order lost (K) | Flows (K) |
| --- | --- | --- |
| 1 | 1960 | 2000 |
| 2 | 2000 | 2040 |
| 3 | 2000 | 2040 |

Over 3 independent heating runs the order was lost at 1987 ± 20 K. That error is the runs' scatter, and leaves out the potential's own. It is the standard error of the mean, or half the step between rows if that is larger.

#### The crystal beside its own melt

A second copy of the box was melted, and cooled to 1440 K. That melt and the crystal were each followed there for 8 ps at zero pressure. The enthalpy is from the crystal at rest. Errors are from five blocks, and are doubled, since blocks so short are correlated.

|  | Enthalpy (meV/atom) | V (Å³/atom) |
| --- | --- | --- |
| Crystal | 392.0 ± 10.6 | 16.294 ± 0.074 |
| Melt | 501.0 ± 5.3 | 16.389 ± 0.149 |

So the heat of melting at that temperature is 501.0 − 392.0 = 109 ± 12 meV per atom, and the volume changes by 16.389/16.294 − 1 = 1%. A melt that is thick at that temperature may not have had time to settle, which those errors leave out.

A surface takes away the barrier to melting, so such a melt was stacked on a slab of the crystal 34.9 Å thick, cut across the b axis where that leaves the least dipole. That gave 1296 atoms, 53.4 Å long, with two interfaces of 400 Å². Copies settled for 4 ps at each temperature and then ran for 40 ps at zero pressure. Melting takes up heat and freezing gives it out, so the enthalpy shows which side grows. The table has it in meV per atom, from the mean of each run's first three values.

| Time (ps) | 1140 K | 1290 K | 1430 K | 1570 K | 1710 K | 1860 K |
| --- | --- | --- | --- | --- | --- | --- |
| 1 | -1.6 | 0.1 | 3.8 | -6.5 | 5.2 | -11.8 |
| 3 | 2.9 | 5.3 | -4.3 | 2.4 | -3.9 | 3.8 |
| 5 | -1.3 | -5.4 | 0.5 | 4.1 | -1.3 | 8.0 |
| 7 | -5.8 | -3.5 | -2.1 | -7.2 | 4.2 | 18.4 |
| 9 | -2.5 | -0.3 | -3.6 | -4.1 | 16.5 | 28.1 |
| 11 | -1.8 | 0.2 | -4.5 | 14.3 | 19.7 | 26.9 |
| 13 | -7.9 | -1.4 | 0.3 | 13.5 | 25.1 | 28.7 |
| 15 | -6.6 | -3.1 | -3.2 | 10.9 | 15.5 | 38.4 |
| 17 | -3.4 | -4.3 | 6.0 | 18.5 | 29.4 | 33.8 |
| 19 | 1.2 | -1.2 | 13.5 | 11.8 | 29.6 | 30.2 |
| 21 | -9.6 | -4.9 | 4.0 | 21.5 | 34.2 | 38.1 |
| 23 | -8.1 | -1.8 | 0.5 | 24.4 | 41.6 | 32.2 |
| 25 | -11.9 | -3.7 | 5.1 | 28.6 | 47.8 | 37.8 |
| 27 | -4.9 | -12.8 | 4.2 | 25.8 | 39.5 | 30.6 |
| 29 | -5.7 | -5.1 | 1.4 | 27.2 | 53.9 | 30.4 |
| 31 | -8.2 | -1.1 | -2.5 | 21.5 | 51.1 | 32.8 |
| 33 | -6.4 | 1.7 | -4.4 | 19.6 | 47.6 | 39.4 |
| 35 | -3.5 | -4.7 | -1.0 | 19.7 | 48.0 | 38.3 |
| 37 | -4.9 | -5.8 | 5.5 | 25.8 | 48.1 | 33.6 |
| 39 | -8.3 | -3.6 | 2.9 | 21.9 | 50.8 | 36.7 |

The mean of the last three values, over the heat of melting of 109 meV per atom, is the run's rise, which is about the share of the box that melted between those times. It misses what melted sooner, so it can be small in a hot run whose slab has gone. Its error is from the scatter between successive values, taken 1.6 times since they are correlated. The table also gives the share of each element's atoms in the slab that ended within 1.5 Å of where they began, and the share of the melt's atoms within 0.7 Å of the crystal's lattice, carried on beyond its faces, at the start and at the end. A run melts if its rise is over 6% and over twice its error. If instead no element kept 30% of its places, its slab counts as gone, by melting while it settled, provided that a colder run melted. Otherwise it has only left its places, as sliding would do too. It grows if half the melt ends on the lattice, or if the enthalpy fell by 6% and the share on the lattice rose by 10 points, since a cold melt also gives out heat by relaxing.

| T (K) | Rise (%) | F kept (%) | Pr kept (%) | Tb kept (%) | Hf kept (%) | Melt on the lattice (%) | Verdict |
| --- | --- | --- | --- | --- | --- | --- | --- |
| 1140 | -5 ± 4 | 83 | 90 | 100 | 100 | 8 to 17 | steady |
| 1290 | -4 ± 4 | 73 | 92 | 100 | 98 | 7 to 12 | steady |
| 1430 | 2 ± 4 | 51 | 90 | 98 | 97 | 7 to 11 | steady |
| 1570 | 21 ± 6 | 12 | 52 | 56 | 56 | 5 to 6 | melts |
| 1710 | 45 ± 6 | 2 | 4 | 4 | 6 | 3 to 5 | melts |
| 1860 | 33 ± 5 | 0 | 0 | 2 | 0 | 7 to 4 | melts |

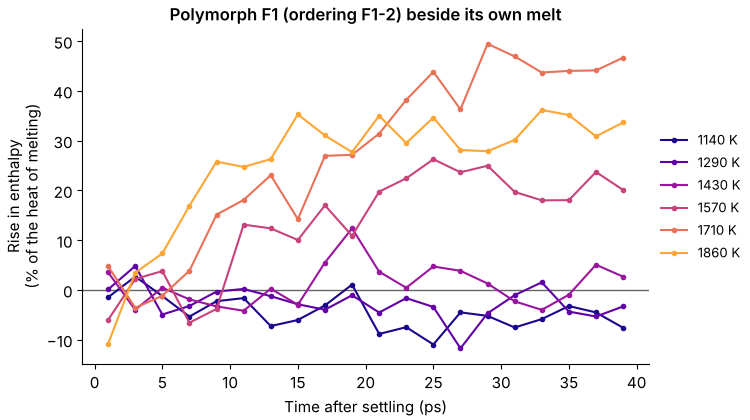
The enthalpy of a box of polymorph F1 (ordering F1-2) and its melt against time, at 6 temperatures, from each run's start and as a share of the heat of melting. A rising line is melting, and a falling one is growth or a relaxing melt. A level line is a slab that neither melts nor grows, or one that has already gone.

Beside its own melt it melted from 1570 K, and at 1430 K did not clearly melt in 40 ps. It was never seen to grow, so the melting point may be well below 1570 K, and below runs in which the slab stood. A complex crystal grows far more slowly than it melts, and a slab this thin can melt a little below the bulk. This is melting to a liquid of the same composition, and a real sample may first split into other compounds, which takes longer than any of these runs.

#### Runs at fixed temperatures

Independent runs began from the crystal at rest. Each settled for 10 ps and was measured for 20 ps at zero pressure, and then ran for 20 ps in its mean cell with a weak thermostat, so that the vibrations are undisturbed. The temperatures were chosen from the runs above. The enthalpy is measured from the crystal at rest, and errors are from five blocks.

| T set (K) | T found (K) | Enthalpy (meV/atom) | V (Å³/atom) | a (Å) | b (Å) | c (Å) | α (°) | β (°) | γ (°) |
| --- | --- | --- | --- | --- | --- | --- | --- | --- | --- |
| 300 | 299 | 77.8 ± 0.5 | 15.717 ± 0.015 | 5.732 ± 0.004 | 9.135 ± 0.008 | 11.326 ± 0.006 | 72.56 ± 0.06 | 89.97 ± 0.05 | 90.02 ± 0.06 |
| 600 | 598 | 157.0 ± 1.2 | 15.847 ± 0.027 | 5.775 ± 0.008 | 9.124 ± 0.006 | 11.367 ± 0.013 | 72.29 ± 0.03 | 90.02 ± 0.06 | 89.99 ± 0.08 |
| 875 | 877 | 232.5 ± 1.0 | 15.955 ± 0.021 | 5.822 ± 0.012 | 9.105 ± 0.006 | 11.404 ± 0.009 | 71.86 ± 0.14 | 89.88 ± 0.11 | 89.83 ± 0.13 |
| 1150 | 1154 | 309.4 ± 1.4 | 16.105 ± 0.023 | 5.816 ± 0.017 | 9.162 ± 0.028 | 11.438 ± 0.022 | 72.06 ± 0.17 | 89.88 ± 0.09 | 89.95 ± 0.09 |
| 1450 | 1446 | 392.6 ± 1.7 | 16.139 ± 0.018 | 5.841 ± 0.020 | 9.167 ± 0.017 | 11.436 ± 0.027 | 71.65 ± 0.20 | 90.28 ± 0.24 | 90.25 ± 0.22 |

A run that is still changing shows a drift. These are successive tenths of each measured stretch, as the enthalpy in meV per atom and V in Å³ per atom.

| Tenth | 300 K | 600 K | 875 K | 1150 K | 1450 K |
| --- | --- | --- | --- | --- | --- |
| 1 | 80.9, 15.738 | 155.3, 15.756 | 228.7, 15.947 | 305.2, 16.130 | 379.0, 16.196 |
| 2 | 78.6, 15.752 | 150.3, 15.778 | 235.1, 15.972 | 303.9, 16.126 | 400.4, 16.044 |
| 3 | 77.5, 15.693 | 156.4, 15.794 | 238.6, 15.977 | 305.0, 16.193 | 401.9, 16.135 |
| 4 | 77.3, 15.760 | 160.9, 15.832 | 232.3, 16.048 | 320.8, 16.130 | 391.7, 16.047 |
| 5 | 76.9, 15.758 | 160.9, 15.972 | 231.7, 15.922 | 311.0, 16.159 | 383.9, 16.141 |
| 6 | 76.2, 15.741 | 157.5, 15.879 | 235.8, 15.841 | 311.0, 16.102 | 391.1, 16.119 |
| 7 | 76.4, 15.663 | 154.2, 15.772 | 234.7, 16.009 | 312.8, 16.104 | 402.1, 16.231 |
| 8 | 78.5, 15.690 | 162.0, 15.960 | 229.9, 15.915 | 306.4, 16.041 | 387.6, 16.095 |
| 9 | 77.8, 15.703 | 155.8, 15.868 | 225.0, 16.003 | 302.5, 16.064 | 389.8, 16.181 |
| 10 | 77.5, 15.673 | 156.6, 15.857 | 233.5, 15.909 | 315.7, 16.003 | 399.0, 16.205 |

Straight lines were put through the runs at 300, 600, 875, 1150 and 1450 K. They take the two coldest runs, and further ones for as long as the framework stands, no element diffuses and the relaxed frame stays within 3 meV per atom of the coldest's (below). A line's slope is Σ (T − T̄) y / Σ (T − T̄)², where T is the temperature found and Σ (T − T̄)² = 812391 K². With y = ln V, the volume's expansion is 19.714/812391 = 24 ± 2 × 10⁻⁶/K. The same for a, b and c gives 16 ± 3, 4 ± 3 and 9 ± 2 × 10⁻⁶/K. With y the enthalpy in meV, the heat capacity is 222950/812391 = 0.2744 meV/K per atom, or 3.18 ± 0.03 k. The errors are from the blocks' errors, or from the points' scatter about the line where that is larger. These are means over that range with classical nuclei, and a classical harmonic crystal has exactly 3 k.

#### Whether it survives

The last frame of each run was relaxed at 0 K, cell and all. A crystal that only vibrated returns to its starting energy, one that gathered defects ends above it, and an end below it is a lower structure or distortion that this box can hold. The framework counts as standing if the order's mean over the atoms is over 0.2 and some element's is over 0.3.

| T (K) | F order | Pr order | Tb order | Hf order | Mean order | Relaxed energy (meV/atom) | Relaxed V (Å³/atom) | Atoms off their sites |
| --- | --- | --- | --- | --- | --- | --- | --- | --- |
| 300 | 0.94 | 0.99 | 0.99 | 0.99 | 0.95 | 0.0 | 15.592 | 0 |
| 600 | 0.89 | 0.98 | 0.98 | 0.98 | 0.91 | 0.0 | 15.590 | 0 |
| 875 | 0.78 | 0.97 | 0.97 | 0.96 | 0.82 | 0.0 | 15.589 | 0 |
| 1150 | 0.75 | 0.96 | 0.96 | 0.95 | 0.79 | 0.8 | 15.639 | 48 F |
| 1450 | 0.68 | 0.95 | 0.94 | 0.93 | 0.74 | 3.0 | 15.764 | 66 F |

The framework stood for 50 ps at 300, 600, 875, 1150 and 1450 K. Relaxed at 0 K, the last frame from 300, 600 and 875 K returned to the starting structure. That from 1450 K ended 3.0 meV per atom above the starting structure, with 66 atoms more than 0.7 Å from any starting site of their element, and 1150 K gave a higher state too. F changed place at 1450 K without travelling far, whether by hops, by groups that turn or by a part that slid.

#### Thermal motion

The atoms' paths were followed over the last 40 ps of each run.

The mean squared displacement of F, in Å²:

| Time (ps) | 300 K | 600 K | 875 K | 1150 K | 1450 K |
| --- | --- | --- | --- | --- | --- |
| 0.05 | 0.055 | 0.109 | 0.162 | 0.212 | 0.265 |
| 0.10 | 0.106 | 0.210 | 0.317 | 0.413 | 0.517 |
| 0.15 | 0.116 | 0.233 | 0.364 | 0.484 | 0.623 |
| 0.25 | 0.108 | 0.221 | 0.370 | 0.510 | 0.679 |
| 0.45 | 0.088 | 0.186 | 0.320 | 0.464 | 0.643 |
| 0.75 | 0.088 | 0.182 | 0.319 | 0.466 | 0.631 |
| 1.35 | 0.091 | 0.189 | 0.347 | 0.499 | 0.682 |
| 2.30 | 0.094 | 0.189 | 0.348 | 0.501 | 0.708 |
| 4.00 | 0.091 | 0.186 | 0.357 | 0.504 | 0.760 |
| 6.00 | 0.091 | 0.186 | 0.363 | 0.508 | 0.818 |
| 8.00 | 0.089 | 0.187 | 0.373 | 0.526 | 0.873 |
| 10.00 | 0.091 | 0.185 | 0.371 | 0.505 | 0.945 |
| 12.00 | 0.092 | 0.186 | 0.399 | 0.512 | 0.964 |
| 14.00 | 0.087 | 0.188 | 0.411 | 0.519 | 1.000 |
| 16.00 | 0.093 | 0.184 | 0.411 | 0.520 | 1.073 |

The mean squared displacement of Pr, in Å²:

| Time (ps) | 300 K | 600 K | 875 K | 1150 K | 1450 K |
| --- | --- | --- | --- | --- | --- |
| 0.05 | 0.011 | 0.022 | 0.033 | 0.043 | 0.054 |
| 0.10 | 0.027 | 0.054 | 0.082 | 0.111 | 0.144 |
| 0.15 | 0.034 | 0.071 | 0.108 | 0.149 | 0.201 |
| 0.25 | 0.038 | 0.080 | 0.123 | 0.171 | 0.239 |
| 0.45 | 0.031 | 0.067 | 0.114 | 0.163 | 0.246 |
| 0.75 | 0.026 | 0.054 | 0.088 | 0.127 | 0.184 |
| 1.35 | 0.030 | 0.063 | 0.107 | 0.150 | 0.217 |
| 2.30 | 0.030 | 0.060 | 0.100 | 0.144 | 0.205 |
| 4.00 | 0.029 | 0.057 | 0.096 | 0.148 | 0.213 |
| 6.00 | 0.031 | 0.060 | 0.098 | 0.145 | 0.207 |
| 8.00 | 0.027 | 0.062 | 0.101 | 0.149 | 0.204 |
| 10.00 | 0.029 | 0.057 | 0.094 | 0.135 | 0.200 |
| 12.00 | 0.032 | 0.061 | 0.102 | 0.145 | 0.193 |
| 14.00 | 0.030 | 0.064 | 0.102 | 0.143 | 0.201 |
| 16.00 | 0.028 | 0.055 | 0.098 | 0.149 | 0.220 |

The mean squared displacement of Tb, in Å²:

| Time (ps) | 300 K | 600 K | 875 K | 1150 K | 1450 K |
| --- | --- | --- | --- | --- | --- |
| 0.05 | 0.010 | 0.020 | 0.029 | 0.038 | 0.048 |
| 0.10 | 0.025 | 0.051 | 0.077 | 0.103 | 0.132 |
| 0.15 | 0.033 | 0.070 | 0.107 | 0.145 | 0.192 |
| 0.25 | 0.037 | 0.081 | 0.128 | 0.175 | 0.242 |
| 0.45 | 0.031 | 0.068 | 0.117 | 0.166 | 0.248 |
| 0.75 | 0.024 | 0.053 | 0.087 | 0.125 | 0.180 |
| 1.35 | 0.029 | 0.063 | 0.107 | 0.151 | 0.215 |
| 2.30 | 0.028 | 0.059 | 0.101 | 0.141 | 0.204 |
| 4.00 | 0.027 | 0.057 | 0.102 | 0.145 | 0.210 |
| 6.00 | 0.029 | 0.058 | 0.102 | 0.135 | 0.207 |
| 8.00 | 0.027 | 0.059 | 0.099 | 0.146 | 0.201 |
| 10.00 | 0.028 | 0.061 | 0.102 | 0.139 | 0.212 |
| 12.00 | 0.029 | 0.061 | 0.100 | 0.141 | 0.199 |
| 14.00 | 0.027 | 0.063 | 0.100 | 0.150 | 0.206 |
| 16.00 | 0.030 | 0.060 | 0.099 | 0.138 | 0.206 |

The mean squared displacement of Hf, in Å²:

| Time (ps) | 300 K | 600 K | 875 K | 1150 K | 1450 K |
| --- | --- | --- | --- | --- | --- |
| 0.05 | 0.008 | 0.016 | 0.024 | 0.032 | 0.040 |
| 0.10 | 0.022 | 0.045 | 0.068 | 0.089 | 0.114 |
| 0.15 | 0.034 | 0.069 | 0.106 | 0.140 | 0.184 |
| 0.25 | 0.042 | 0.089 | 0.140 | 0.192 | 0.265 |
| 0.45 | 0.029 | 0.062 | 0.107 | 0.149 | 0.225 |
| 0.75 | 0.026 | 0.053 | 0.087 | 0.123 | 0.179 |
| 1.35 | 0.030 | 0.062 | 0.106 | 0.148 | 0.210 |
| 2.30 | 0.028 | 0.058 | 0.098 | 0.138 | 0.198 |
| 4.00 | 0.028 | 0.056 | 0.098 | 0.142 | 0.200 |
| 6.00 | 0.028 | 0.060 | 0.103 | 0.136 | 0.198 |
| 8.00 | 0.026 | 0.061 | 0.104 | 0.143 | 0.191 |
| 10.00 | 0.028 | 0.060 | 0.097 | 0.132 | 0.200 |
| 12.00 | 0.030 | 0.060 | 0.103 | 0.138 | 0.192 |
| 14.00 | 0.027 | 0.060 | 0.097 | 0.144 | 0.202 |
| 16.00 | 0.030 | 0.058 | 0.101 | 0.136 | 0.201 |

U is the variance of an atom's position along one direction, for the atoms that kept to one site, with their mean position over each picosecond within 1 Å of it, and B = 8π²U is the thermal factor that diffraction would measure. Their errors are from the scatter among copies of one site, and from how far the run was off its temperature, and are doubled, since the copies don't move independently. The counts and the furthest move compare an atom's mean position in the last picosecond with that in the first, so they leave out vibration and fast turning. D is a sixth of the slope of the mean squared displacement, between a tenth and four tenths of the run. It is resolved if it's over three times its error, from resampling the atoms, and ten atoms went beyond 2 Å, or if it's over twice its error and five went beyond 6 Å. The element then diffuses if two went beyond 6 Å, and otherwise D is an upper limit. Short of that, it changes place if any atom went beyond 2 Å, and strays if over a quarter of its atoms didn't keep to one site. Otherwise it vibrates, off its site if half its atoms ended over 0.5 Å from any.

| T (K) | Element | Atoms | Kept one site | Median from a site (Å) | U (Å²) | B (Å²) | Over 2 Å | Over 6 Å | Furthest (Å) | D (cm²/s) | Verdict |
| --- | --- | --- | --- | --- | --- | --- | --- | --- | --- | --- | --- |
| 300 | F | 336 | 336 | 0.04 | 0.0153 ± 0.0002 | 1.21 ± 0.01 | 0 | 0 | 0.1 | not resolved | vibrates |
| 300 | Pr | 24 | 24 | 0.02 | 0.0049 ± 0.0001 | 0.39 ± 0.01 | 0 | 0 | 0.0 | not resolved | vibrates |
| 300 | Tb | 24 | 24 | 0.02 | 0.0047 ± 0.0001 | 0.37 ± 0.01 | 0 | 0 | 0.0 | not resolved | vibrates |
| 300 | Hf | 48 | 48 | 0.02 | 0.0048 ± 0.0001 | 0.38 ± 0.01 | 0 | 0 | 0.0 | not resolved | vibrates |
| 600 | F | 336 | 336 | 0.08 | 0.0316 ± 0.0002 | 2.49 ± 0.02 | 0 | 0 | 0.2 | not resolved | vibrates |
| 600 | Pr | 24 | 24 | 0.03 | 0.0103 ± 0.0002 | 0.81 ± 0.02 | 0 | 0 | 0.1 | not resolved | vibrates |
| 600 | Tb | 24 | 24 | 0.04 | 0.0102 ± 0.0002 | 0.81 ± 0.01 | 0 | 0 | 0.1 | not resolved | vibrates |
| 600 | Hf | 48 | 48 | 0.03 | 0.0101 ± 0.0002 | 0.79 ± 0.01 | 0 | 0 | 0.1 | not resolved | vibrates |
| 875 | F | 336 | 288 | 0.11 | 0.0581 ± 0.0004 | 4.59 ± 0.03 | 0 | 0 | 0.2 | not resolved | vibrates |
| 875 | Pr | 24 | 24 | 0.03 | 0.0168 ± 0.0004 | 1.33 ± 0.03 | 0 | 0 | 0.1 | not resolved | vibrates |
| 875 | Tb | 24 | 24 | 0.03 | 0.0170 ± 0.0004 | 1.34 ± 0.03 | 0 | 0 | 0.1 | not resolved | vibrates |
| 875 | Hf | 48 | 48 | 0.03 | 0.0166 ± 0.0003 | 1.31 ± 0.02 | 0 | 0 | 0.1 | not resolved | vibrates |
| 1150 | F | 336 | 284 | 0.26 | 0.0732 ± 0.0007 | 5.78 ± 0.06 | 4 | 0 | 2.6 | not resolved | changes place |
| 1150 | Pr | 24 | 24 | 0.07 | 0.0236 ± 0.0006 | 1.86 ± 0.04 | 0 | 0 | 0.2 | not resolved | vibrates |
| 1150 | Tb | 24 | 24 | 0.08 | 0.0235 ± 0.0007 | 1.85 ± 0.05 | 0 | 0 | 0.2 | not resolved | vibrates |
| 1150 | Hf | 48 | 48 | 0.06 | 0.0228 ± 0.0005 | 1.80 ± 0.04 | 0 | 0 | 0.2 | not resolved | vibrates |
| 1450 | F | 336 | 257 | 0.34 | 0.0963 ± 0.0009 | 7.61 ± 0.07 | 41 | 1 | 6.7 | at most 4.15e-7 ± 7.24e-8 | changes place |
| 1450 | Pr | 24 | 24 | 0.07 | 0.0345 ± 0.0008 | 2.72 ± 0.06 | 0 | 0 | 0.3 | not resolved | vibrates |
| 1450 | Tb | 24 | 24 | 0.10 | 0.0343 ± 0.0009 | 2.71 ± 0.07 | 0 | 0 | 0.3 | not resolved | vibrates |
| 1450 | Hf | 48 | 48 | 0.08 | 0.0331 ± 0.0005 | 2.62 ± 0.04 | 0 | 0 | 0.3 | not resolved | vibrates |

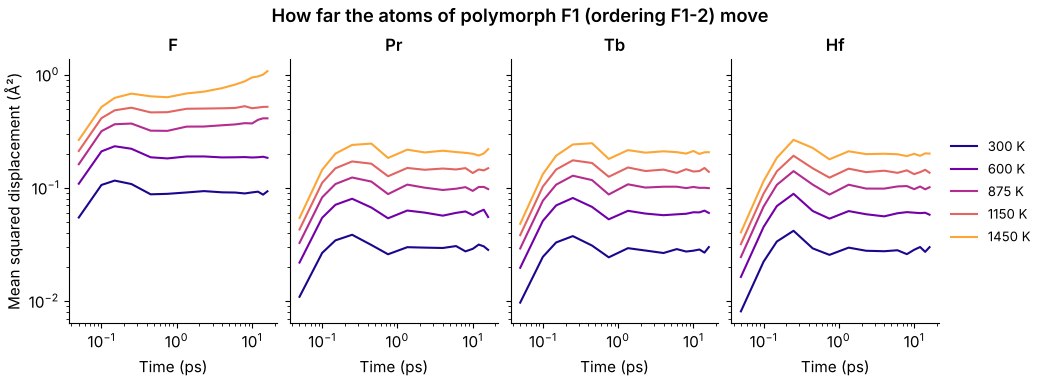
Each element's mean squared displacement against time in polymorph F1 (ordering F1-2), with no defects put in. A level line is bounded motion, such as vibration or a group's turning, and one that keeps rising is hopping, diffusion or the sliding of layers or chains.

#### Radial distributions

g(r) is the density of one element's atoms at a distance r from another's, over their mean density. It was gathered in the mean cell in steps of 0.05 Å, and is printed in steps of 0.1 Å from the first that isn't empty.

At 300 K:

| r (Å) | F–F | F–Pr | F–Tb | F–Hf | Pr–Pr | Pr–Tb | Pr–Hf | Tb–Tb | Tb–Hf | Hf–Hf |
| --- | --- | --- | --- | --- | --- | --- | --- | --- | --- | --- |
| 1.85 | 0 | 0 | 0 | 0.14 | 0 | 0 | 0 | 0 | 0 | 0 |
| 1.95 | 0 | 0 | 0 | 11.84 | 0 | 0 | 0 | 0 | 0 | 0 |
| 2.05 | 0 | 0 | 0.12 | 11.73 | 0 | 0 | 0 | 0 | 0 | 0 |
| 2.15 | 0 | 0.34 | 3.31 | 0.35 | 0 | 0 | 0 | 0 | 0 | 0 |
| 2.25 | 0 | 4.17 | 9.13 | 0 | 0 | 0 | 0 | 0 | 0 | 0 |
| 2.35 | 0.01 | 9.78 | 8.39 | 0 | 0 | 0 | 0 | 0 | 0 | 0 |
| 2.45 | 0.12 | 6.71 | 2.79 | 0 | 0 | 0 | 0 | 0 | 0 | 0 |
| 2.55 | 0.72 | 1.57 | 0.48 | 0 | 0 | 0 | 0 | 0 | 0 | 0 |
| 2.65 | 2.28 | 0.19 | 0.05 | 0 | 0 | 0 | 0 | 0 | 0 | 0 |
| 2.75 | 3.92 | 0.01 | 0 | 0 | 0 | 0 | 0 | 0 | 0 | 0 |
| 2.85 | 4.06 | 0 | 0 | 0 | 0 | 0 | 0 | 0 | 0 | 0 |
| 2.95 | 2.71 | 0 | 0 | 0 | 0 | 0 | 0 | 0 | 0 | 0 |
| 3.05 | 1.39 | 0 | 0 | 0 | 0 | 0 | 0 | 0 | 0 | 0 |
| 3.15 | 0.78 | 0 | 0 | 0.02 | 0 | 0 | 0 | 0 | 0 | 0 |
| 3.25 | 0.59 | 0 | 0 | 0.07 | 0 | 0 | 0 | 0 | 0 | 0 |
| 3.35 | 0.56 | 0 | 0 | 0.18 | 0 | 0 | 0 | 0 | 0 | 0 |
| 3.45 | 0.58 | 0 | 0 | 0.38 | 0 | 0 | 0 | 0 | 0 | 0 |
| 3.55 | 0.54 | 0 | 0 | 0.46 | 0 | 0 | 0 | 0 | 0 | 0 |
| 3.65 | 0.48 | 0.02 | 0.01 | 0.51 | 0 | 0 | 0 | 0 | 0 | 0 |
| 3.75 | 0.40 | 0.10 | 0.07 | 0.64 | 0 | 0 | 0 | 0 | 0 | 0 |
| 3.85 | 0.41 | 0.32 | 0.26 | 0.85 | 0 | 0 | 0.01 | 0 | 0 | 0 |
| 3.95 | 0.84 | 0.61 | 0.60 | 1.04 | 0 | 0 | 0.13 | 0 | 0.27 | 0 |
| 4.05 | 0.85 | 0.94 | 1.00 | 1.26 | 0 | 0.01 | 1.98 | 0 | 3.84 | 0 |
| 4.15 | 0.67 | 1.22 | 1.36 | 1.50 | 0 | 0.61 | 6.99 | 0 | 12.00 | 0 |
| 4.25 | 0.94 | 1.44 | 1.53 | 1.72 | 0 | 6.50 | 12.48 | 0 | 14.63 | 0 |
| 4.35 | 1.19 | 1.55 | 1.61 | 1.86 | 0 | 11.56 | 11.30 | 0 | 6.34 | 0 |
| 4.45 | 1.27 | 1.60 | 1.54 | 1.93 | 0 | 4.82 | 3.65 | 0 | 0.85 | 0 |
| 4.55 | 1.18 | 1.61 | 1.60 | 1.84 | 0 | 0.37 | 0.42 | 0 | 0.01 | 0 |
| 4.65 | 1.08 | 1.62 | 1.70 | 1.57 | 0 | 0.01 | 0.01 | 0 | 0 | 0 |
| 4.75 | 1.02 | 1.76 | 2.00 | 1.24 | 0 | 0 | 0 | 0 | 0 | 0 |
| 4.85 | 0.97 | 2.03 | 2.19 | 1.02 | 0 | 0 | 0 | 0 | 0 | 0 |
| 4.95 | 0.95 | 2.35 | 2.18 | 0.85 | 0 | 0 | 0 | 0 | 0 | 0 |
| 5.05 | 0.96 | 2.08 | 1.84 | 0.76 | 0 | 0 | 0 | 0 | 0 | 0.05 |
| 5.15 | 1.01 | 1.40 | 1.24 | 0.60 | 0 | 0 | 0 | 0 | 0 | 0.26 |
| 5.25 | 1.08 | 0.67 | 0.65 | 0.49 | 0 | 0 | 0.01 | 0 | 0 | 1.43 |
| 5.35 | 1.18 | 0.30 | 0.32 | 0.40 | 0 | 0 | 0.04 | 0 | 0 | 3.32 |
| 5.45 | 1.29 | 0.27 | 0.27 | 0.44 | 0.11 | 0 | 0.34 | 0.16 | 0.03 | 5.35 |
| 5.55 | 1.33 | 0.26 | 0.28 | 0.57 | 1.09 | 0 | 0.99 | 1.08 | 0.25 | 6.72 |
| 5.65 | 1.29 | 0.23 | 0.22 | 0.77 | 3.77 | 0 | 1.36 | 4.06 | 0.94 | 6.21 |
| 5.75 | 1.13 | 0.19 | 0.17 | 1.04 | 5.59 | 0.02 | 0.64 | 5.10 | 1.21 | 3.95 |
| 5.85 | 0.94 | 0.29 | 0.29 | 1.43 | 2.56 | 0.19 | 0.17 | 2.67 | 0.75 | 1.73 |
| 5.95 | 0.78 | 0.59 | 0.67 | 1.82 | 0.56 | 1.36 | 0.01 | 0.62 | 0.22 | 1.20 |

At 600 K:

| r (Å) | F–F | F–Pr | F–Tb | F–Hf | Pr–Pr | Pr–Tb | Pr–Hf | Tb–Tb | Tb–Hf | Hf–Hf |
| --- | --- | --- | --- | --- | --- | --- | --- | --- | --- | --- |
| 1.85 | 0 | 0 | 0 | 0.75 | 0 | 0 | 0 | 0 | 0 | 0 |
| 1.95 | 0 | 0 | 0.01 | 10.93 | 0 | 0 | 0 | 0 | 0 | 0 |
| 2.05 | 0 | 0.02 | 0.53 | 10.76 | 0 | 0 | 0 | 0 | 0 | 0 |
| 2.15 | 0 | 0.95 | 4.10 | 1.63 | 0 | 0 | 0 | 0 | 0 | 0 |
| 2.25 | 0.01 | 4.51 | 7.71 | 0.08 | 0 | 0 | 0 | 0 | 0 | 0 |
| 2.35 | 0.09 | 7.74 | 6.70 | 0 | 0 | 0 | 0 | 0 | 0 | 0 |
| 2.45 | 0.42 | 5.89 | 3.56 | 0 | 0 | 0 | 0 | 0 | 0 | 0 |
| 2.55 | 1.21 | 2.72 | 1.14 | 0 | 0 | 0 | 0 | 0 | 0 | 0 |
| 2.65 | 2.34 | 0.73 | 0.37 | 0 | 0 | 0 | 0 | 0 | 0 | 0 |
| 2.75 | 3.19 | 0.15 | 0.11 | 0 | 0 | 0 | 0 | 0 | 0 | 0 |
| 2.85 | 3.22 | 0.03 | 0.02 | 0 | 0 | 0 | 0 | 0 | 0 | 0 |
| 2.95 | 2.55 | 0.01 | 0.01 | 0.01 | 0 | 0 | 0 | 0 | 0 | 0 |
| 3.05 | 1.68 | 0 | 0 | 0.02 | 0 | 0 | 0 | 0 | 0 | 0 |
| 3.15 | 1.06 | 0 | 0 | 0.05 | 0 | 0 | 0 | 0 | 0 | 0 |
| 3.25 | 0.73 | 0 | 0 | 0.10 | 0 | 0 | 0 | 0 | 0 | 0 |
| 3.35 | 0.61 | 0 | 0 | 0.19 | 0 | 0 | 0 | 0 | 0 | 0 |
| 3.45 | 0.55 | 0 | 0 | 0.33 | 0 | 0 | 0 | 0 | 0 | 0 |
| 3.55 | 0.54 | 0.01 | 0.02 | 0.44 | 0 | 0 | 0 | 0 | 0 | 0 |
| 3.65 | 0.48 | 0.06 | 0.05 | 0.55 | 0 | 0 | 0 | 0 | 0 | 0 |
| 3.75 | 0.46 | 0.15 | 0.12 | 0.70 | 0 | 0 | 0 | 0 | 0.01 | 0 |
| 3.85 | 0.54 | 0.31 | 0.31 | 0.84 | 0 | 0 | 0.04 | 0 | 0.06 | 0 |
| 3.95 | 0.83 | 0.54 | 0.57 | 1.02 | 0 | 0.01 | 0.43 | 0 | 0.91 | 0 |
| 4.05 | 0.88 | 0.88 | 0.88 | 1.22 | 0 | 0.13 | 2.18 | 0 | 4.06 | 0 |
| 4.15 | 0.77 | 1.05 | 1.18 | 1.38 | 0 | 1.39 | 6.43 | 0 | 9.95 | 0 |
| 4.25 | 0.92 | 1.39 | 1.40 | 1.65 | 0 | 5.40 | 11.10 | 0 | 12.77 | 0 |
| 4.35 | 1.10 | 1.55 | 1.60 | 1.77 | 0 | 8.49 | 10.44 | 0 | 7.52 | 0 |
| 4.45 | 1.17 | 1.65 | 1.68 | 1.85 | 0 | 6.26 | 4.94 | 0 | 2.26 | 0 |
| 4.55 | 1.15 | 1.75 | 1.74 | 1.79 | 0 | 1.84 | 1.28 | 0 | 0.44 | 0 |
| 4.65 | 1.07 | 1.81 | 1.95 | 1.58 | 0 | 0.32 | 0.18 | 0 | 0.05 | 0 |
| 4.75 | 1.02 | 1.91 | 2.02 | 1.33 | 0 | 0.03 | 0.02 | 0 | 0 | 0 |
| 4.85 | 0.99 | 1.97 | 2.05 | 1.12 | 0 | 0 | 0 | 0 | 0 | 0 |
| 4.95 | 0.99 | 2.07 | 1.95 | 0.93 | 0 | 0 | 0 | 0 | 0 | 0.03 |
| 5.05 | 1.00 | 1.77 | 1.60 | 0.77 | 0 | 0 | 0 | 0 | 0 | 0.19 |
| 5.15 | 1.04 | 1.32 | 1.20 | 0.64 | 0.01 | 0 | 0 | 0 | 0 | 0.56 |
| 5.25 | 1.09 | 0.86 | 0.83 | 0.55 | 0 | 0 | 0.06 | 0 | 0 | 1.67 |
| 5.35 | 1.15 | 0.49 | 0.47 | 0.47 | 0.04 | 0 | 0.19 | 0.05 | 0.04 | 3.15 |
| 5.45 | 1.21 | 0.31 | 0.33 | 0.48 | 0.38 | 0 | 0.49 | 0.36 | 0.17 | 4.64 |
| 5.55 | 1.22 | 0.24 | 0.24 | 0.58 | 1.14 | 0.01 | 0.91 | 1.02 | 0.47 | 5.80 |
| 5.65 | 1.18 | 0.23 | 0.24 | 0.76 | 2.59 | 0.02 | 0.97 | 2.51 | 0.81 | 5.49 |
| 5.75 | 1.08 | 0.28 | 0.26 | 1.03 | 3.57 | 0.21 | 0.59 | 4.10 | 0.96 | 4.02 |
| 5.85 | 0.98 | 0.38 | 0.40 | 1.34 | 3.41 | 0.82 | 0.30 | 3.30 | 0.63 | 2.77 |
| 5.95 | 0.89 | 0.63 | 0.68 | 1.65 | 1.76 | 1.88 | 0.07 | 1.56 | 0.29 | 2.03 |

At 875 K:

| r (Å) | F–F | F–Pr | F–Tb | F–Hf | Pr–Pr | Pr–Tb | Pr–Hf | Tb–Tb | Tb–Hf | Hf–Hf |
| --- | --- | --- | --- | --- | --- | --- | --- | --- | --- | --- |
| 1.75 | 0 | 0 | 0 | 0.01 | 0 | 0 | 0 | 0 | 0 | 0 |
| 1.85 | 0 | 0 | 0 | 1.49 | 0 | 0 | 0 | 0 | 0 | 0 |
| 1.95 | 0 | 0.01 | 0.07 | 10.07 | 0 | 0 | 0 | 0 | 0 | 0 |
| 2.05 | 0 | 0.15 | 1.08 | 9.80 | 0 | 0 | 0 | 0 | 0 | 0 |
| 2.15 | 0.01 | 1.74 | 4.20 | 2.51 | 0 | 0 | 0 | 0 | 0 | 0 |
| 2.25 | 0.06 | 4.61 | 6.74 | 0.32 | 0 | 0 | 0 | 0 | 0 | 0 |
| 2.35 | 0.26 | 6.39 | 5.84 | 0.03 | 0 | 0 | 0 | 0 | 0 | 0 |
| 2.45 | 0.73 | 5.05 | 3.54 | 0 | 0 | 0 | 0 | 0 | 0 | 0 |
| 2.55 | 1.47 | 2.83 | 1.62 | 0 | 0 | 0 | 0 | 0 | 0 | 0 |
| 2.65 | 2.28 | 1.28 | 0.69 | 0 | 0 | 0 | 0 | 0 | 0 | 0 |
| 2.75 | 2.74 | 0.46 | 0.26 | 0 | 0 | 0 | 0 | 0 | 0 | 0 |
| 2.85 | 2.72 | 0.16 | 0.10 | 0.01 | 0 | 0 | 0 | 0 | 0 | 0 |
| 2.95 | 2.30 | 0.06 | 0.03 | 0.02 | 0 | 0 | 0 | 0 | 0 | 0 |
| 3.05 | 1.73 | 0.02 | 0.02 | 0.03 | 0 | 0 | 0 | 0 | 0 | 0 |
| 3.15 | 1.21 | 0.01 | 0.01 | 0.07 | 0 | 0 | 0 | 0 | 0 | 0 |
| 3.25 | 0.86 | 0.01 | 0.01 | 0.16 | 0 | 0 | 0 | 0 | 0 | 0 |
| 3.35 | 0.67 | 0.01 | 0 | 0.21 | 0 | 0 | 0 | 0 | 0 | 0 |
| 3.45 | 0.56 | 0.01 | 0.01 | 0.33 | 0 | 0 | 0 | 0 | 0 | 0 |
| 3.55 | 0.53 | 0.04 | 0.04 | 0.44 | 0 | 0 | 0 | 0 | 0 | 0 |
| 3.65 | 0.50 | 0.06 | 0.08 | 0.57 | 0 | 0 | 0 | 0 | 0.01 | 0 |
| 3.75 | 0.51 | 0.16 | 0.17 | 0.70 | 0 | 0 | 0.02 | 0 | 0.03 | 0 |
| 3.85 | 0.61 | 0.31 | 0.28 | 0.83 | 0 | 0.01 | 0.13 | 0 | 0.21 | 0 |
| 3.95 | 0.86 | 0.51 | 0.52 | 1.02 | 0 | 0.04 | 0.77 | 0 | 1.25 | 0 |
| 4.05 | 0.91 | 0.77 | 0.80 | 1.16 | 0 | 0.24 | 2.56 | 0 | 4.27 | 0 |
| 4.15 | 0.89 | 1.04 | 1.06 | 1.33 | 0 | 1.34 | 6.34 | 0 | 9.08 | 0 |
| 4.25 | 0.94 | 1.28 | 1.37 | 1.51 | 0 | 4.17 | 9.71 | 0 | 11.00 | 0 |
| 4.35 | 1.05 | 1.55 | 1.58 | 1.69 | 0 | 6.90 | 9.10 | 0 | 7.73 | 0 |
| 4.45 | 1.11 | 1.76 | 1.77 | 1.75 | 0 | 6.43 | 5.70 | 0 | 3.16 | 0 |
| 4.55 | 1.10 | 1.85 | 1.96 | 1.77 | 0 | 3.15 | 2.07 | 0 | 1.08 | 0 |
| 4.65 | 1.05 | 1.91 | 2.06 | 1.60 | 0 | 1.11 | 0.62 | 0 | 0.22 | 0 |
| 4.75 | 1.01 | 2.02 | 2.08 | 1.40 | 0 | 0.28 | 0.13 | 0 | 0.06 | 0 |
| 4.85 | 1.00 | 1.99 | 1.95 | 1.20 | 0 | 0.01 | 0.03 | 0 | 0.01 | 0.02 |
| 4.95 | 1.00 | 1.84 | 1.73 | 0.98 | 0 | 0.01 | 0 | 0 | 0 | 0.08 |
| 5.05 | 1.02 | 1.58 | 1.49 | 0.81 | 0 | 0 | 0.01 | 0 | 0 | 0.26 |
| 5.15 | 1.05 | 1.29 | 1.12 | 0.64 | 0 | 0 | 0.07 | 0 | 0.01 | 0.90 |
| 5.25 | 1.09 | 0.88 | 0.83 | 0.57 | 0.03 | 0 | 0.11 | 0.04 | 0.02 | 1.70 |
| 5.35 | 1.12 | 0.54 | 0.55 | 0.54 | 0.16 | 0 | 0.31 | 0.12 | 0.11 | 2.98 |
| 5.45 | 1.13 | 0.35 | 0.37 | 0.54 | 0.41 | 0 | 0.70 | 0.38 | 0.29 | 4.24 |
| 5.55 | 1.14 | 0.27 | 0.30 | 0.64 | 0.76 | 0.07 | 0.66 | 0.90 | 0.50 | 4.92 |
| 5.65 | 1.08 | 0.28 | 0.28 | 0.82 | 2.17 | 0.21 | 0.80 | 2.05 | 0.74 | 4.81 |
| 5.75 | 1.04 | 0.32 | 0.34 | 1.02 | 2.69 | 0.47 | 0.52 | 2.84 | 0.75 | 4.21 |
| 5.85 | 0.99 | 0.46 | 0.49 | 1.23 | 3.15 | 1.15 | 0.31 | 3.05 | 0.61 | 3.20 |
| 5.95 | 0.94 | 0.68 | 0.73 | 1.51 | 2.21 | 2.11 | 0.10 | 2.01 | 0.30 | 2.70 |

At 1150 K:

| r (Å) | F–F | F–Pr | F–Tb | F–Hf | Pr–Pr | Pr–Tb | Pr–Hf | Tb–Tb | Tb–Hf | Hf–Hf |
| --- | --- | --- | --- | --- | --- | --- | --- | --- | --- | --- |
| 1.75 | 0 | 0 | 0 | 0.04 | 0 | 0 | 0 | 0 | 0 | 0 |
| 1.85 | 0 | 0 | 0 | 1.99 | 0 | 0 | 0 | 0 | 0 | 0 |
| 1.95 | 0 | 0.01 | 0.19 | 9.46 | 0 | 0 | 0 | 0 | 0 | 0 |
| 2.05 | 0 | 0.31 | 1.41 | 8.99 | 0 | 0 | 0 | 0 | 0 | 0 |
| 2.15 | 0.02 | 1.94 | 4.12 | 3.20 | 0 | 0 | 0 | 0 | 0 | 0 |
| 2.25 | 0.12 | 4.49 | 5.89 | 0.58 | 0 | 0 | 0 | 0 | 0 | 0 |
| 2.35 | 0.38 | 5.60 | 5.30 | 0.08 | 0 | 0 | 0 | 0 | 0 | 0 |
| 2.45 | 0.87 | 4.74 | 3.55 | 0.02 | 0 | 0 | 0 | 0 | 0 | 0 |
| 2.55 | 1.60 | 2.91 | 1.81 | 0.01 | 0 | 0 | 0 | 0 | 0 | 0 |
| 2.65 | 2.14 | 1.51 | 1.00 | 0 | 0 | 0 | 0 | 0 | 0 | 0 |
| 2.75 | 2.48 | 0.69 | 0.44 | 0.02 | 0 | 0 | 0 | 0 | 0 | 0 |
| 2.85 | 2.47 | 0.32 | 0.21 | 0.02 | 0 | 0 | 0 | 0 | 0 | 0 |
| 2.95 | 2.15 | 0.13 | 0.11 | 0.03 | 0 | 0 | 0 | 0 | 0 | 0 |
| 3.05 | 1.70 | 0.06 | 0.04 | 0.05 | 0 | 0 | 0 | 0 | 0 | 0 |
| 3.15 | 1.25 | 0.03 | 0.03 | 0.09 | 0 | 0 | 0 | 0 | 0 | 0 |
| 3.25 | 0.95 | 0.02 | 0.02 | 0.14 | 0 | 0 | 0 | 0 | 0 | 0 |
| 3.35 | 0.74 | 0.02 | 0.01 | 0.21 | 0 | 0 | 0 | 0 | 0 | 0 |
| 3.45 | 0.61 | 0.04 | 0.03 | 0.31 | 0 | 0 | 0 | 0 | 0 | 0 |
| 3.55 | 0.55 | 0.05 | 0.05 | 0.43 | 0 | 0 | 0 | 0 | 0 | 0 |
| 3.65 | 0.53 | 0.10 | 0.10 | 0.55 | 0 | 0 | 0.04 | 0 | 0.03 | 0 |
| 3.75 | 0.55 | 0.18 | 0.21 | 0.65 | 0 | 0 | 0.05 | 0 | 0.06 | 0 |
| 3.85 | 0.66 | 0.33 | 0.33 | 0.82 | 0 | 0.01 | 0.23 | 0 | 0.43 | 0 |
| 3.95 | 0.88 | 0.51 | 0.56 | 1.00 | 0 | 0.06 | 0.77 | 0 | 1.39 | 0 |
| 4.05 | 0.94 | 0.75 | 0.78 | 1.14 | 0 | 0.33 | 2.87 | 0 | 4.69 | 0 |
| 4.15 | 0.88 | 0.99 | 1.02 | 1.37 | 0 | 1.23 | 5.71 | 0 | 8.06 | 0 |
| 4.25 | 0.94 | 1.28 | 1.28 | 1.51 | 0 | 3.59 | 8.88 | 0 | 9.51 | 0 |
| 4.35 | 1.01 | 1.49 | 1.53 | 1.61 | 0 | 6.28 | 8.61 | 0 | 7.35 | 0 |
| 4.45 | 1.07 | 1.68 | 1.80 | 1.71 | 0 | 5.98 | 5.80 | 0 | 3.99 | 0 |
| 4.55 | 1.10 | 1.83 | 1.85 | 1.69 | 0 | 3.89 | 2.90 | 0 | 1.67 | 0 |
| 4.65 | 1.06 | 1.91 | 1.97 | 1.55 | 0 | 1.69 | 0.97 | 0 | 0.72 | 0.01 |
| 4.75 | 1.02 | 2.00 | 1.96 | 1.44 | 0 | 0.55 | 0.34 | 0 | 0.21 | 0 |
| 4.85 | 1.00 | 1.95 | 1.92 | 1.20 | 0 | 0.08 | 0.10 | 0 | 0.08 | 0.07 |
| 4.95 | 1.00 | 1.73 | 1.77 | 0.99 | 0 | 0.02 | 0.04 | 0 | 0.02 | 0.11 |
| 5.05 | 1.01 | 1.57 | 1.47 | 0.84 | 0 | 0 | 0.02 | 0.01 | 0 | 0.38 |
| 5.15 | 1.04 | 1.23 | 1.16 | 0.71 | 0 | 0 | 0.09 | 0.04 | 0.02 | 0.88 |
| 5.25 | 1.08 | 0.92 | 0.93 | 0.61 | 0.14 | 0 | 0.14 | 0.03 | 0.04 | 1.53 |
| 5.35 | 1.12 | 0.66 | 0.64 | 0.61 | 0.24 | 0.01 | 0.27 | 0.30 | 0.13 | 2.92 |
| 5.45 | 1.12 | 0.47 | 0.46 | 0.61 | 0.50 | 0.03 | 0.44 | 0.54 | 0.24 | 4.00 |
| 5.55 | 1.10 | 0.39 | 0.35 | 0.69 | 1.28 | 0.12 | 0.60 | 1.25 | 0.37 | 4.82 |
| 5.65 | 1.08 | 0.34 | 0.33 | 0.84 | 2.01 | 0.23 | 0.65 | 1.74 | 0.59 | 4.83 |
| 5.75 | 1.02 | 0.37 | 0.39 | 1.01 | 2.48 | 0.52 | 0.57 | 2.71 | 0.64 | 4.13 |
| 5.85 | 0.97 | 0.50 | 0.53 | 1.22 | 2.49 | 1.09 | 0.40 | 2.72 | 0.66 | 3.21 |
| 5.95 | 0.94 | 0.71 | 0.74 | 1.39 | 2.13 | 1.59 | 0.26 | 2.04 | 0.37 | 2.64 |

At 1450 K:

| r (Å) | F–F | F–Pr | F–Tb | F–Hf | Pr–Pr | Pr–Tb | Pr–Hf | Tb–Tb | Tb–Hf | Hf–Hf |
| --- | --- | --- | --- | --- | --- | --- | --- | --- | --- | --- |
| 1.75 | 0 | 0 | 0 | 0.11 | 0 | 0 | 0 | 0 | 0 | 0 |
| 1.85 | 0 | 0 | 0 | 2.58 | 0 | 0 | 0 | 0 | 0 | 0 |
| 1.95 | 0 | 0.04 | 0.23 | 8.67 | 0 | 0 | 0 | 0 | 0 | 0 |
| 2.05 | 0.01 | 0.46 | 1.66 | 8.22 | 0 | 0 | 0 | 0 | 0 | 0 |
| 2.15 | 0.04 | 2.21 | 4.39 | 3.49 | 0 | 0 | 0 | 0 | 0 | 0 |
| 2.25 | 0.20 | 4.29 | 5.39 | 0.98 | 0 | 0 | 0 | 0 | 0 | 0 |
| 2.35 | 0.53 | 5.00 | 4.68 | 0.23 | 0 | 0 | 0 | 0 | 0 | 0 |
| 2.45 | 1.03 | 4.16 | 3.35 | 0.05 | 0 | 0 | 0 | 0 | 0 | 0 |
| 2.55 | 1.60 | 2.89 | 1.88 | 0.02 | 0 | 0 | 0 | 0 | 0 | 0 |
| 2.65 | 2.06 | 1.66 | 1.04 | 0.01 | 0 | 0 | 0 | 0 | 0 | 0 |
| 2.75 | 2.29 | 0.88 | 0.59 | 0.02 | 0 | 0 | 0 | 0 | 0 | 0 |
| 2.85 | 2.24 | 0.49 | 0.37 | 0.03 | 0 | 0 | 0 | 0 | 0 | 0 |
| 2.95 | 1.99 | 0.22 | 0.17 | 0.05 | 0 | 0 | 0 | 0 | 0 | 0 |
| 3.05 | 1.66 | 0.12 | 0.10 | 0.06 | 0 | 0 | 0 | 0 | 0 | 0 |
| 3.15 | 1.31 | 0.08 | 0.08 | 0.10 | 0 | 0 | 0 | 0 | 0 | 0 |
| 3.25 | 1.01 | 0.06 | 0.04 | 0.14 | 0 | 0 | 0 | 0 | 0 | 0 |
| 3.35 | 0.79 | 0.06 | 0.05 | 0.23 | 0 | 0 | 0 | 0 | 0 | 0 |
| 3.45 | 0.69 | 0.06 | 0.06 | 0.36 | 0 | 0 | 0 | 0 | 0.02 | 0 |
| 3.55 | 0.61 | 0.09 | 0.10 | 0.41 | 0 | 0 | 0.02 | 0 | 0.02 | 0 |
| 3.65 | 0.56 | 0.16 | 0.17 | 0.59 | 0 | 0 | 0.03 | 0 | 0.07 | 0 |
| 3.75 | 0.59 | 0.23 | 0.23 | 0.67 | 0 | 0.01 | 0.12 | 0 | 0.20 | 0 |
| 3.85 | 0.72 | 0.39 | 0.41 | 0.84 | 0 | 0.01 | 0.36 | 0 | 0.78 | 0 |
| 3.95 | 0.86 | 0.56 | 0.58 | 0.98 | 0 | 0.15 | 1.38 | 0 | 1.87 | 0 |
| 4.05 | 0.94 | 0.80 | 0.79 | 1.17 | 0 | 0.33 | 3.10 | 0 | 4.79 | 0 |
| 4.15 | 0.92 | 0.98 | 1.05 | 1.31 | 0 | 1.48 | 5.59 | 0 | 7.65 | 0 |
| 4.25 | 0.94 | 1.26 | 1.27 | 1.47 | 0 | 3.85 | 7.46 | 0 | 8.26 | 0 |
| 4.35 | 0.97 | 1.46 | 1.53 | 1.58 | 0 | 5.13 | 8.06 | 0 | 6.73 | 0 |
| 4.45 | 1.02 | 1.60 | 1.75 | 1.61 | 0 | 5.09 | 5.51 | 0 | 4.11 | 0 |
| 4.55 | 1.06 | 1.72 | 1.80 | 1.63 | 0 | 4.23 | 3.22 | 0 | 2.26 | 0 |
| 4.65 | 1.03 | 1.85 | 1.90 | 1.51 | 0 | 1.95 | 1.48 | 0 | 0.89 | 0.03 |
| 4.75 | 1.01 | 1.90 | 1.91 | 1.34 | 0 | 0.86 | 0.62 | 0 | 0.38 | 0.03 |
| 4.85 | 1.02 | 1.88 | 1.87 | 1.23 | 0.02 | 0.31 | 0.25 | 0 | 0.16 | 0.10 |
| 4.95 | 1.02 | 1.67 | 1.61 | 1.02 | 0 | 0.09 | 0.12 | 0 | 0.07 | 0.23 |
| 5.05 | 1.03 | 1.48 | 1.41 | 0.89 | 0.01 | 0.04 | 0.09 | 0.02 | 0.03 | 0.58 |
| 5.15 | 1.06 | 1.28 | 1.18 | 0.77 | 0.10 | 0.03 | 0.10 | 0.04 | 0.03 | 1.01 |
| 5.25 | 1.06 | 0.96 | 0.93 | 0.69 | 0.21 | 0.04 | 0.22 | 0.15 | 0.08 | 1.94 |
| 5.35 | 1.09 | 0.72 | 0.69 | 0.66 | 0.22 | 0.05 | 0.34 | 0.38 | 0.18 | 2.83 |
| 5.45 | 1.10 | 0.54 | 0.51 | 0.68 | 0.71 | 0.17 | 0.48 | 0.66 | 0.24 | 3.58 |
| 5.55 | 1.08 | 0.47 | 0.46 | 0.75 | 1.06 | 0.24 | 0.51 | 1.30 | 0.43 | 4.22 |
| 5.65 | 1.05 | 0.41 | 0.38 | 0.84 | 1.64 | 0.46 | 0.54 | 1.67 | 0.52 | 4.30 |
| 5.75 | 1.01 | 0.44 | 0.47 | 1.01 | 2.03 | 0.77 | 0.54 | 1.76 | 0.55 | 3.92 |
| 5.85 | 0.99 | 0.57 | 0.59 | 1.16 | 2.57 | 1.18 | 0.34 | 2.37 | 0.47 | 3.47 |
| 5.95 | 0.95 | 0.74 | 0.80 | 1.30 | 2.22 | 1.75 | 0.24 | 2.33 | 0.44 | 2.69 |

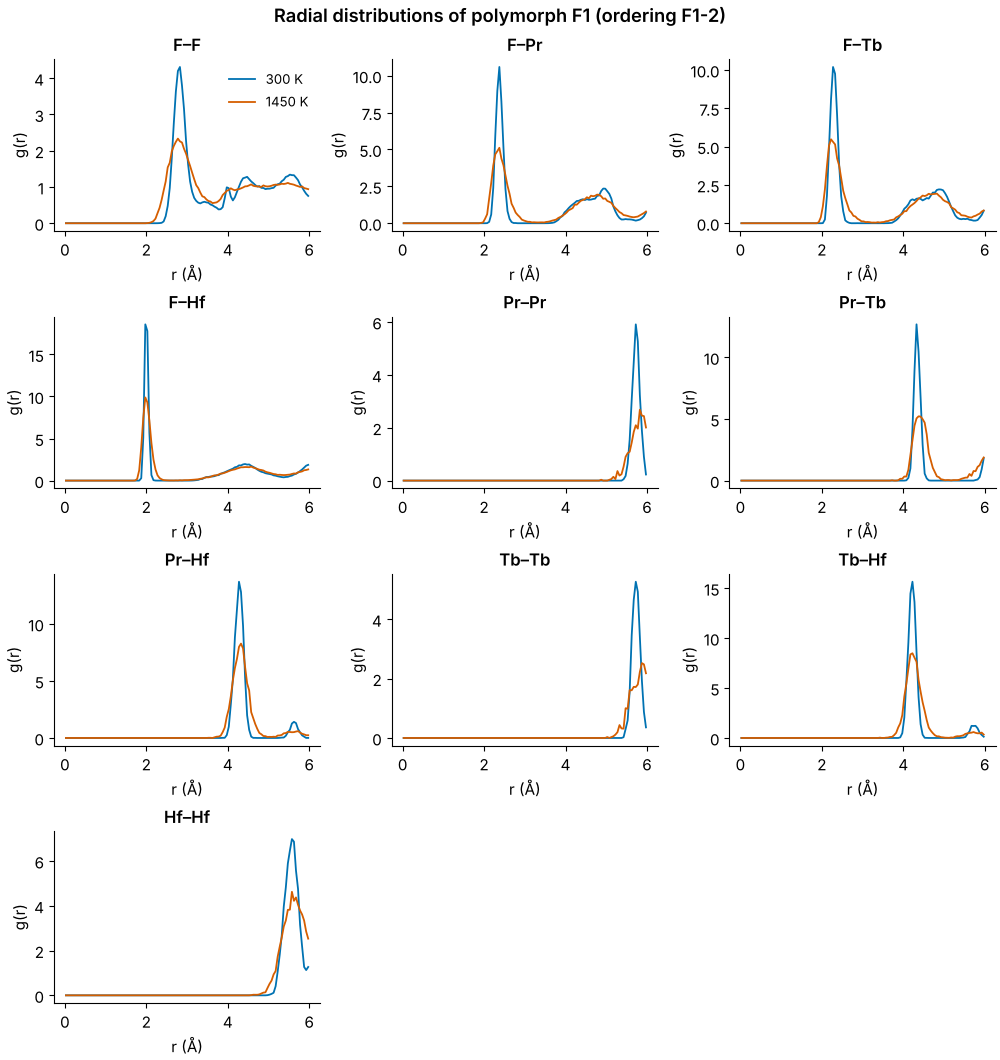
The radial distribution of each pair of elements in polymorph F1 (ordering F1-2), at 300 and 1450 K.

The number of neighbours is the integral of 4πr²ρ g(r) out to the minimum after the first peak, on the finer steps. A peak under 0.8 doesn't count, and a pair is left out unless g(r), smoothed, then falls to under 1 and under 0.6 of the peak within the range gathered.

| T (K) | Pair | Peak (Å) | Height | Minimum (Å) | Of the second round the first | Of the first round the second |
| --- | --- | --- | --- | --- | --- | --- |
| 300 | F–F | 2.83 | 4.3 | 3.80 | 10.37 | 10.37 |
| 600 | F–F | 2.83 | 3.3 | 3.75 | 10.08 | 10.08 |
| 875 | F–F | 2.78 | 2.8 | 3.70 | 9.74 | 9.74 |
| 1150 | F–F | 2.78 | 2.5 | 3.70 | 9.64 | 9.64 |
| 1450 | F–F | 2.78 | 2.3 | 3.70 | 9.65 | 9.65 |
| 300 | F–Pr | 2.38 | 10.6 | 2.95 | 0.57 | 8.00 |
| 600 | F–Pr | 2.38 | 7.8 | 3.25 | 0.57 | 8.00 |
| 875 | F–Pr | 2.33 | 6.4 | 3.20 | 0.57 | 8.00 |
| 1150 | F–Pr | 2.38 | 5.7 | 3.35 | 0.57 | 8.01 |
| 1450 | F–Pr | 2.38 | 5.1 | 3.40 | 0.57 | 8.04 |
| 300 | F–Tb | 2.27 | 10.2 | 3.05 | 0.57 | 8.00 |
| 600 | F–Tb | 2.27 | 8.1 | 3.20 | 0.57 | 8.00 |
| 875 | F–Tb | 2.27 | 6.9 | 3.35 | 0.57 | 8.00 |
| 1150 | F–Tb | 2.23 | 5.9 | 3.35 | 0.57 | 8.00 |
| 1450 | F–Tb | 2.23 | 5.5 | 3.35 | 0.57 | 8.00 |
| 300 | F–Hf | 1.98 | 18.6 | 2.40 | 0.86 | 6.00 |
| 600 | F–Hf | 1.98 | 14.6 | 2.45 | 0.86 | 6.00 |
| 875 | F–Hf | 1.98 | 12.3 | 2.55 | 0.86 | 6.00 |
| 1150 | F–Hf | 1.98 | 11.2 | 2.65 | 0.86 | 6.00 |
| 1450 | F–Hf | 1.98 | 9.9 | 2.70 | 0.86 | 6.03 |
| 300 | Pr–Tb | 4.33 | 12.7 | 4.80 | 2.00 | 2.00 |
| 600 | Pr–Tb | 4.38 | 9.1 | 4.90 | 2.00 | 2.00 |
| 875 | Pr–Tb | 4.42 | 7.1 | 5.10 | 2.00 | 2.00 |
| 1150 | Pr–Tb | 4.38 | 7.2 | 5.10 | 2.00 | 2.00 |
| 1450 | Pr–Tb | 4.38 | 5.2 | 5.20 | 2.00 | 2.00 |
| 300 | Pr–Hf | 4.28 | 13.7 | 4.85 | 6.00 | 3.00 |
| 600 | Pr–Hf | 4.28 | 11.6 | 4.95 | 6.00 | 3.00 |
| 875 | Pr–Hf | 4.33 | 10.5 | 5.00 | 6.00 | 3.00 |
| 1150 | Pr–Hf | 4.28 | 9.2 | 5.05 | 6.00 | 3.00 |
| 1450 | Pr–Hf | 4.33 | 8.3 | 5.10 | 6.02 | 3.01 |
| 300 | Tb–Hf | 4.23 | 15.6 | 4.75 | 6.00 | 3.00 |
| 600 | Tb–Hf | 4.23 | 13.2 | 4.85 | 6.00 | 3.00 |
| 875 | Tb–Hf | 4.28 | 11.1 | 5.05 | 6.00 | 3.00 |
| 1150 | Tb–Hf | 4.23 | 9.7 | 5.05 | 6.00 | 3.00 |
| 1450 | Tb–Hf | 4.23 | 8.5 | 5.15 | 6.00 | 3.00 |

#### Vibrational spectra

Each element's spectrum is the power of the Fourier transform of its velocities, in overlapping windows of 4 ps, with the frequencies corrected for the time step. For comparison the 1296 harmonic modes of the same box were found at 0 K by finite displacements, up to 19.5 THz, and none is imaginary beyond 0.3i THz. The difference between the two is from expansion and anharmonic motion.

The spectrum of F in 1/THz, smoothed by a Gaussian of σ = 0.15 THz, up to 22.4 THz and without the empty rows:

| THz | Harmonic | 300 K | 600 K | 875 K | 1150 K | 1450 K |
| --- | --- | --- | --- | --- | --- | --- |
| 0.12 | 0.002 | 0.000 | 0.000 | 0.001 | 0.001 | 0.001 |
| 0.38 | 0.000 | 0.000 | 0.000 | 0.002 | 0.002 | 0.003 |
| 0.62 | 0.000 | 0.001 | 0.001 | 0.003 | 0.005 | 0.006 |
| 0.88 | 0.002 | 0.003 | 0.004 | 0.008 | 0.011 | 0.013 |
| 1.12 | 0.009 | 0.008 | 0.012 | 0.017 | 0.021 | 0.023 |
| 1.38 | 0.016 | 0.017 | 0.022 | 0.028 | 0.031 | 0.034 |
| 1.62 | 0.029 | 0.031 | 0.033 | 0.038 | 0.042 | 0.046 |
| 1.88 | 0.049 | 0.047 | 0.044 | 0.050 | 0.055 | 0.058 |
| 2.12 | 0.060 | 0.059 | 0.056 | 0.063 | 0.066 | 0.067 |
| 2.38 | 0.066 | 0.072 | 0.070 | 0.076 | 0.074 | 0.074 |
| 2.62 | 0.078 | 0.086 | 0.082 | 0.084 | 0.080 | 0.081 |
| 2.88 | 0.090 | 0.093 | 0.089 | 0.087 | 0.084 | 0.083 |
| 3.12 | 0.086 | 0.088 | 0.091 | 0.086 | 0.085 | 0.084 |
| 3.38 | 0.080 | 0.084 | 0.092 | 0.085 | 0.087 | 0.089 |
| 3.62 | 0.095 | 0.092 | 0.095 | 0.090 | 0.090 | 0.094 |
| 3.88 | 0.114 | 0.100 | 0.099 | 0.097 | 0.094 | 0.096 |
| 4.12 | 0.103 | 0.104 | 0.102 | 0.104 | 0.101 | 0.098 |
| 4.38 | 0.111 | 0.110 | 0.105 | 0.108 | 0.106 | 0.100 |
| 4.62 | 0.115 | 0.116 | 0.112 | 0.112 | 0.107 | 0.099 |
| 4.88 | 0.123 | 0.124 | 0.117 | 0.112 | 0.105 | 0.096 |
| 5.12 | 0.128 | 0.120 | 0.112 | 0.105 | 0.099 | 0.093 |
| 5.38 | 0.114 | 0.101 | 0.102 | 0.094 | 0.091 | 0.088 |
| 5.62 | 0.084 | 0.081 | 0.091 | 0.085 | 0.084 | 0.084 |
| 5.88 | 0.068 | 0.070 | 0.083 | 0.080 | 0.081 | 0.082 |
| 6.12 | 0.061 | 0.076 | 0.082 | 0.082 | 0.083 | 0.083 |
| 6.38 | 0.089 | 0.091 | 0.085 | 0.086 | 0.085 | 0.085 |
| 6.62 | 0.102 | 0.099 | 0.088 | 0.087 | 0.087 | 0.086 |
| 6.88 | 0.102 | 0.095 | 0.090 | 0.087 | 0.086 | 0.085 |
| 7.12 | 0.095 | 0.086 | 0.090 | 0.085 | 0.084 | 0.082 |
| 7.38 | 0.086 | 0.086 | 0.089 | 0.084 | 0.083 | 0.081 |
| 7.62 | 0.083 | 0.087 | 0.088 | 0.082 | 0.083 | 0.080 |
| 7.88 | 0.093 | 0.093 | 0.090 | 0.083 | 0.084 | 0.079 |
| 8.12 | 0.121 | 0.103 | 0.090 | 0.082 | 0.083 | 0.078 |
| 8.38 | 0.108 | 0.097 | 0.085 | 0.079 | 0.076 | 0.074 |
| 8.62 | 0.097 | 0.081 | 0.074 | 0.070 | 0.068 | 0.068 |
| 8.88 | 0.071 | 0.063 | 0.060 | 0.059 | 0.060 | 0.061 |
| 9.12 | 0.015 | 0.037 | 0.043 | 0.049 | 0.051 | 0.054 |
| 9.38 | 0.000 | 0.017 | 0.028 | 0.037 | 0.042 | 0.046 |
| 9.62 | 0.000 | 0.010 | 0.019 | 0.027 | 0.033 | 0.039 |
| 9.88 | 0.000 | 0.008 | 0.015 | 0.021 | 0.027 | 0.034 |
| 10.12 | 0.000 | 0.007 | 0.013 | 0.019 | 0.024 | 0.030 |
| 10.38 | 0.000 | 0.007 | 0.013 | 0.018 | 0.023 | 0.028 |
| 10.62 | 0.000 | 0.008 | 0.015 | 0.018 | 0.022 | 0.027 |
| 10.88 | 0.002 | 0.012 | 0.017 | 0.019 | 0.023 | 0.027 |
| 11.12 | 0.018 | 0.018 | 0.020 | 0.021 | 0.024 | 0.028 |
| 11.38 | 0.017 | 0.025 | 0.023 | 0.023 | 0.026 | 0.029 |
| 11.62 | 0.039 | 0.027 | 0.025 | 0.025 | 0.028 | 0.030 |
| 11.88 | 0.017 | 0.027 | 0.026 | 0.025 | 0.029 | 0.032 |
| 12.12 | 0.029 | 0.028 | 0.026 | 0.027 | 0.030 | 0.034 |
| 12.38 | 0.039 | 0.025 | 0.024 | 0.028 | 0.032 | 0.036 |
| 12.62 | 0.017 | 0.017 | 0.022 | 0.030 | 0.035 | 0.040 |
| 12.88 | 0.003 | 0.013 | 0.022 | 0.032 | 0.040 | 0.045 |
| 13.12 | 0.000 | 0.013 | 0.026 | 0.040 | 0.050 | 0.051 |
| 13.38 | 0.000 | 0.020 | 0.041 | 0.053 | 0.059 | 0.056 |
| 13.62 | 0.005 | 0.048 | 0.065 | 0.070 | 0.065 | 0.057 |
| 13.88 | 0.065 | 0.087 | 0.083 | 0.079 | 0.067 | 0.056 |
| 14.12 | 0.129 | 0.102 | 0.088 | 0.078 | 0.064 | 0.051 |
| 14.38 | 0.110 | 0.097 | 0.088 | 0.071 | 0.056 | 0.045 |
| 14.62 | 0.086 | 0.096 | 0.080 | 0.059 | 0.045 | 0.039 |
| 14.88 | 0.111 | 0.089 | 0.060 | 0.044 | 0.036 | 0.033 |
| 15.12 | 0.131 | 0.062 | 0.038 | 0.032 | 0.029 | 0.029 |
| 15.38 | 0.065 | 0.031 | 0.023 | 0.024 | 0.024 | 0.027 |
| 15.62 | 0.007 | 0.014 | 0.016 | 0.020 | 0.021 | 0.025 |
| 15.88 | 0.000 | 0.008 | 0.013 | 0.018 | 0.020 | 0.024 |
| 16.12 | 0.000 | 0.007 | 0.012 | 0.017 | 0.020 | 0.023 |
| 16.38 | 0.000 | 0.007 | 0.013 | 0.019 | 0.021 | 0.023 |
| 16.62 | 0.000 | 0.009 | 0.016 | 0.021 | 0.023 | 0.023 |
| 16.88 | 0.000 | 0.013 | 0.022 | 0.023 | 0.024 | 0.024 |
| 17.12 | 0.001 | 0.022 | 0.028 | 0.026 | 0.025 | 0.025 |
| 17.38 | 0.019 | 0.034 | 0.030 | 0.026 | 0.026 | 0.024 |
| 17.62 | 0.058 | 0.037 | 0.028 | 0.024 | 0.026 | 0.025 |
| 17.88 | 0.067 | 0.029 | 0.025 | 0.025 | 0.026 | 0.027 |
| 18.12 | 0.026 | 0.021 | 0.025 | 0.028 | 0.027 | 0.027 |
| 18.38 | 0.002 | 0.022 | 0.030 | 0.031 | 0.028 | 0.025 |
| 18.62 | 0.005 | 0.036 | 0.036 | 0.032 | 0.026 | 0.022 |
| 18.88 | 0.058 | 0.048 | 0.035 | 0.028 | 0.022 | 0.019 |
| 19.12 | 0.086 | 0.039 | 0.026 | 0.021 | 0.017 | 0.016 |
| 19.38 | 0.035 | 0.021 | 0.017 | 0.015 | 0.013 | 0.013 |
| 19.62 | 0.005 | 0.010 | 0.010 | 0.010 | 0.010 | 0.010 |
| 19.88 | 0.000 | 0.005 | 0.007 | 0.008 | 0.008 | 0.009 |
| 20.12 | 0.000 | 0.003 | 0.005 | 0.006 | 0.007 | 0.007 |
| 20.38 | 0.000 | 0.002 | 0.004 | 0.005 | 0.006 | 0.006 |
| 20.62 | 0.000 | 0.002 | 0.003 | 0.004 | 0.005 | 0.005 |
| 20.88 | 0.000 | 0.002 | 0.002 | 0.003 | 0.004 | 0.004 |
| 21.12 | 0.000 | 0.001 | 0.002 | 0.003 | 0.003 | 0.004 |
| 21.38 | 0.000 | 0.001 | 0.002 | 0.003 | 0.003 | 0.004 |
| 21.62 | 0.000 | 0.001 | 0.002 | 0.002 | 0.003 | 0.003 |
| 21.88 | 0.000 | 0.001 | 0.001 | 0.002 | 0.002 | 0.003 |
| 22.12 | 0.000 | 0.001 | 0.001 | 0.002 | 0.002 | 0.003 |
| 22.38 | 0.000 | 0.001 | 0.001 | 0.001 | 0.002 | 0.002 |

The spectrum of Pr in 1/THz, smoothed by a Gaussian of σ = 0.15 THz, up to 22.4 THz and without the empty rows:

| THz | Harmonic | 300 K | 600 K | 875 K | 1150 K | 1450 K |
| --- | --- | --- | --- | --- | --- | --- |
| 0.12 | 0.013 | 0.000 | 0.000 | 0.000 | 0.001 | 0.001 |
| 0.38 | 0.001 | 0.000 | 0.001 | 0.002 | 0.002 | 0.004 |
| 0.62 | 0.001 | 0.003 | 0.004 | 0.009 | 0.010 | 0.016 |
| 0.88 | 0.016 | 0.018 | 0.023 | 0.035 | 0.039 | 0.053 |
| 1.12 | 0.067 | 0.054 | 0.068 | 0.079 | 0.093 | 0.108 |
| 1.38 | 0.102 | 0.097 | 0.114 | 0.111 | 0.138 | 0.147 |
| 1.62 | 0.126 | 0.129 | 0.142 | 0.126 | 0.154 | 0.169 |
| 1.88 | 0.143 | 0.143 | 0.152 | 0.137 | 0.155 | 0.171 |
| 2.12 | 0.152 | 0.141 | 0.149 | 0.138 | 0.142 | 0.152 |
| 2.38 | 0.148 | 0.147 | 0.144 | 0.135 | 0.128 | 0.139 |
| 2.62 | 0.145 | 0.154 | 0.137 | 0.132 | 0.124 | 0.142 |
| 2.88 | 0.149 | 0.149 | 0.133 | 0.132 | 0.134 | 0.156 |
| 3.12 | 0.146 | 0.138 | 0.143 | 0.136 | 0.156 | 0.176 |
| 3.38 | 0.143 | 0.136 | 0.162 | 0.156 | 0.184 | 0.207 |
| 3.62 | 0.155 | 0.158 | 0.184 | 0.197 | 0.216 | 0.240 |
| 3.88 | 0.184 | 0.199 | 0.218 | 0.231 | 0.241 | 0.254 |
| 4.12 | 0.202 | 0.241 | 0.242 | 0.243 | 0.245 | 0.241 |
| 4.38 | 0.226 | 0.242 | 0.223 | 0.235 | 0.232 | 0.208 |
| 4.62 | 0.184 | 0.204 | 0.189 | 0.217 | 0.208 | 0.173 |
| 4.88 | 0.141 | 0.170 | 0.170 | 0.196 | 0.179 | 0.154 |
| 5.12 | 0.144 | 0.149 | 0.153 | 0.175 | 0.153 | 0.137 |
| 5.38 | 0.139 | 0.126 | 0.135 | 0.148 | 0.127 | 0.115 |
| 5.62 | 0.087 | 0.106 | 0.123 | 0.123 | 0.106 | 0.092 |
| 5.88 | 0.082 | 0.100 | 0.114 | 0.105 | 0.090 | 0.073 |
| 6.12 | 0.081 | 0.104 | 0.099 | 0.089 | 0.076 | 0.061 |
| 6.38 | 0.098 | 0.106 | 0.084 | 0.075 | 0.065 | 0.054 |
| 6.62 | 0.110 | 0.096 | 0.071 | 0.064 | 0.055 | 0.049 |
| 6.88 | 0.103 | 0.077 | 0.062 | 0.056 | 0.048 | 0.045 |
| 7.12 | 0.080 | 0.062 | 0.058 | 0.051 | 0.046 | 0.043 |
| 7.38 | 0.069 | 0.059 | 0.055 | 0.048 | 0.046 | 0.040 |
| 7.62 | 0.067 | 0.059 | 0.055 | 0.046 | 0.046 | 0.039 |
| 7.88 | 0.066 | 0.066 | 0.057 | 0.050 | 0.048 | 0.037 |
| 8.12 | 0.092 | 0.074 | 0.060 | 0.052 | 0.048 | 0.035 |
| 8.38 | 0.101 | 0.070 | 0.055 | 0.045 | 0.040 | 0.033 |
| 8.62 | 0.092 | 0.055 | 0.042 | 0.035 | 0.031 | 0.029 |
| 8.88 | 0.055 | 0.036 | 0.029 | 0.026 | 0.023 | 0.024 |
| 9.12 | 0.012 | 0.019 | 0.019 | 0.019 | 0.018 | 0.019 |
| 9.38 | 0.000 | 0.010 | 0.012 | 0.014 | 0.014 | 0.015 |
| 9.62 | 0.000 | 0.006 | 0.009 | 0.011 | 0.012 | 0.012 |
| 9.88 | 0.000 | 0.004 | 0.007 | 0.008 | 0.010 | 0.010 |
| 10.12 | 0.000 | 0.003 | 0.006 | 0.007 | 0.008 | 0.009 |
| 10.38 | 0.000 | 0.003 | 0.005 | 0.006 | 0.007 | 0.008 |
| 10.62 | 0.000 | 0.003 | 0.005 | 0.006 | 0.006 | 0.007 |
| 10.88 | 0.000 | 0.004 | 0.005 | 0.005 | 0.006 | 0.006 |
| 11.12 | 0.004 | 0.005 | 0.005 | 0.005 | 0.006 | 0.006 |
| 11.38 | 0.004 | 0.006 | 0.005 | 0.005 | 0.005 | 0.005 |
| 11.62 | 0.009 | 0.007 | 0.005 | 0.005 | 0.005 | 0.005 |
| 11.88 | 0.004 | 0.006 | 0.005 | 0.005 | 0.005 | 0.005 |
| 12.12 | 0.007 | 0.006 | 0.005 | 0.005 | 0.005 | 0.004 |
| 12.38 | 0.009 | 0.005 | 0.004 | 0.005 | 0.004 | 0.004 |
| 12.62 | 0.004 | 0.003 | 0.003 | 0.004 | 0.004 | 0.004 |
| 12.88 | 0.001 | 0.002 | 0.002 | 0.003 | 0.003 | 0.003 |
| 13.12 | 0.000 | 0.001 | 0.002 | 0.003 | 0.003 | 0.003 |
| 13.38 | 0.000 | 0.001 | 0.002 | 0.002 | 0.003 | 0.003 |
| 13.62 | 0.000 | 0.001 | 0.001 | 0.002 | 0.002 | 0.002 |
| 13.88 | 0.000 | 0.001 | 0.001 | 0.002 | 0.002 | 0.002 |
| 14.12 | 0.001 | 0.001 | 0.001 | 0.002 | 0.002 | 0.002 |
| 14.38 | 0.001 | 0.001 | 0.001 | 0.002 | 0.002 | 0.002 |
| 14.62 | 0.001 | 0.001 | 0.001 | 0.001 | 0.002 | 0.002 |
| 14.88 | 0.001 | 0.001 | 0.001 | 0.001 | 0.001 | 0.002 |
| 15.12 | 0.001 | 0.001 | 0.001 | 0.001 | 0.001 | 0.002 |
| 15.38 | 0.000 | 0.000 | 0.001 | 0.001 | 0.001 | 0.002 |
| 15.62 | 0.000 | 0.000 | 0.001 | 0.001 | 0.001 | 0.002 |
| 15.88 | 0.000 | 0.000 | 0.001 | 0.001 | 0.001 | 0.002 |
| 16.12 | 0.000 | 0.000 | 0.001 | 0.001 | 0.001 | 0.002 |
| 16.38 | 0.000 | 0.000 | 0.001 | 0.001 | 0.002 | 0.002 |
| 16.62 | 0.000 | 0.000 | 0.001 | 0.001 | 0.002 | 0.002 |
| 16.88 | 0.000 | 0.001 | 0.001 | 0.002 | 0.002 | 0.002 |
| 17.12 | 0.000 | 0.001 | 0.002 | 0.002 | 0.002 | 0.002 |
| 17.38 | 0.002 | 0.002 | 0.002 | 0.002 | 0.002 | 0.002 |
| 17.62 | 0.004 | 0.002 | 0.002 | 0.002 | 0.002 | 0.002 |
| 17.88 | 0.002 | 0.001 | 0.001 | 0.002 | 0.002 | 0.002 |
| 18.12 | 0.001 | 0.001 | 0.001 | 0.002 | 0.002 | 0.002 |
| 18.38 | 0.000 | 0.001 | 0.001 | 0.002 | 0.002 | 0.001 |
| 18.62 | 0.000 | 0.001 | 0.002 | 0.002 | 0.001 | 0.001 |
| 18.88 | 0.002 | 0.002 | 0.002 | 0.001 | 0.001 | 0.001 |
| 19.12 | 0.003 | 0.002 | 0.001 | 0.001 | 0.001 | 0.001 |
| 19.38 | 0.001 | 0.001 | 0.001 | 0.001 | 0.001 | 0.001 |
| 19.62 | 0.000 | 0.000 | 0.001 | 0.001 | 0.001 | 0.001 |
| 19.88 | 0.000 | 0.000 | 0.000 | 0.000 | 0.001 | 0.001 |
| 20.12 | 0.000 | 0.000 | 0.000 | 0.000 | 0.000 | 0.001 |

The spectrum of Tb in 1/THz, smoothed by a Gaussian of σ = 0.15 THz, up to 22.4 THz and without the empty rows:

| THz | Harmonic | 300 K | 600 K | 875 K | 1150 K | 1450 K |
| --- | --- | --- | --- | --- | --- | --- |
| 0.12 | 0.014 | 0.000 | 0.000 | 0.001 | 0.001 | 0.001 |
| 0.38 | 0.001 | 0.000 | 0.001 | 0.002 | 0.003 | 0.005 |
| 0.62 | 0.001 | 0.004 | 0.005 | 0.011 | 0.012 | 0.020 |
| 0.88 | 0.019 | 0.021 | 0.026 | 0.042 | 0.047 | 0.064 |
| 1.12 | 0.076 | 0.063 | 0.081 | 0.098 | 0.109 | 0.130 |
| 1.38 | 0.121 | 0.109 | 0.138 | 0.144 | 0.156 | 0.179 |
| 1.62 | 0.148 | 0.145 | 0.172 | 0.168 | 0.178 | 0.195 |
| 1.88 | 0.172 | 0.160 | 0.174 | 0.174 | 0.183 | 0.185 |
| 2.12 | 0.148 | 0.151 | 0.164 | 0.160 | 0.170 | 0.169 |
| 2.38 | 0.162 | 0.170 | 0.167 | 0.155 | 0.161 | 0.160 |
| 2.62 | 0.185 | 0.187 | 0.166 | 0.155 | 0.161 | 0.163 |
| 2.88 | 0.162 | 0.176 | 0.162 | 0.153 | 0.163 | 0.180 |
| 3.12 | 0.155 | 0.169 | 0.164 | 0.161 | 0.179 | 0.197 |
| 3.38 | 0.150 | 0.168 | 0.176 | 0.180 | 0.207 | 0.205 |
| 3.62 | 0.167 | 0.182 | 0.198 | 0.204 | 0.222 | 0.213 |
| 3.88 | 0.203 | 0.200 | 0.215 | 0.213 | 0.221 | 0.212 |
| 4.12 | 0.189 | 0.211 | 0.215 | 0.211 | 0.214 | 0.199 |
| 4.38 | 0.193 | 0.208 | 0.199 | 0.202 | 0.198 | 0.189 |
| 4.62 | 0.175 | 0.183 | 0.177 | 0.192 | 0.178 | 0.169 |
| 4.88 | 0.139 | 0.161 | 0.158 | 0.180 | 0.154 | 0.142 |
| 5.12 | 0.147 | 0.146 | 0.135 | 0.155 | 0.128 | 0.119 |
| 5.38 | 0.119 | 0.118 | 0.114 | 0.127 | 0.109 | 0.102 |
| 5.62 | 0.082 | 0.096 | 0.109 | 0.106 | 0.097 | 0.085 |
| 5.88 | 0.089 | 0.093 | 0.107 | 0.091 | 0.081 | 0.071 |
| 6.12 | 0.081 | 0.099 | 0.093 | 0.077 | 0.066 | 0.060 |
| 6.38 | 0.100 | 0.099 | 0.073 | 0.063 | 0.057 | 0.053 |
| 6.62 | 0.108 | 0.084 | 0.057 | 0.053 | 0.047 | 0.048 |
| 6.88 | 0.091 | 0.066 | 0.051 | 0.047 | 0.043 | 0.043 |
| 7.12 | 0.065 | 0.053 | 0.048 | 0.043 | 0.042 | 0.039 |
| 7.38 | 0.054 | 0.049 | 0.046 | 0.042 | 0.040 | 0.038 |
| 7.62 | 0.054 | 0.050 | 0.050 | 0.044 | 0.039 | 0.037 |
| 7.88 | 0.065 | 0.057 | 0.055 | 0.047 | 0.041 | 0.036 |
| 8.12 | 0.086 | 0.065 | 0.054 | 0.046 | 0.041 | 0.033 |
| 8.38 | 0.080 | 0.058 | 0.046 | 0.039 | 0.036 | 0.030 |
| 8.62 | 0.064 | 0.040 | 0.034 | 0.030 | 0.028 | 0.026 |
| 8.88 | 0.039 | 0.026 | 0.023 | 0.021 | 0.020 | 0.021 |
| 9.12 | 0.008 | 0.016 | 0.015 | 0.015 | 0.015 | 0.017 |
| 9.38 | 0.000 | 0.009 | 0.010 | 0.012 | 0.012 | 0.013 |
| 9.62 | 0.000 | 0.005 | 0.008 | 0.010 | 0.010 | 0.011 |
| 9.88 | 0.000 | 0.004 | 0.006 | 0.008 | 0.008 | 0.009 |
| 10.12 | 0.000 | 0.003 | 0.005 | 0.007 | 0.007 | 0.009 |
| 10.38 | 0.000 | 0.003 | 0.005 | 0.006 | 0.006 | 0.008 |
| 10.62 | 0.000 | 0.003 | 0.005 | 0.006 | 0.006 | 0.007 |
| 10.88 | 0.001 | 0.004 | 0.005 | 0.006 | 0.006 | 0.007 |
| 11.12 | 0.006 | 0.006 | 0.006 | 0.006 | 0.006 | 0.006 |
| 11.38 | 0.006 | 0.008 | 0.006 | 0.006 | 0.006 | 0.006 |
| 11.62 | 0.013 | 0.008 | 0.007 | 0.006 | 0.006 | 0.005 |
| 11.88 | 0.006 | 0.008 | 0.006 | 0.006 | 0.005 | 0.005 |
| 12.12 | 0.008 | 0.008 | 0.006 | 0.005 | 0.004 | 0.005 |
| 12.38 | 0.011 | 0.006 | 0.005 | 0.005 | 0.004 | 0.004 |
| 12.62 | 0.005 | 0.004 | 0.004 | 0.004 | 0.004 | 0.004 |
| 12.88 | 0.001 | 0.002 | 0.003 | 0.003 | 0.003 | 0.003 |
| 13.12 | 0.000 | 0.001 | 0.002 | 0.003 | 0.003 | 0.003 |
| 13.38 | 0.000 | 0.001 | 0.002 | 0.003 | 0.003 | 0.003 |
| 13.62 | 0.000 | 0.001 | 0.002 | 0.002 | 0.003 | 0.003 |
| 13.88 | 0.000 | 0.001 | 0.002 | 0.002 | 0.002 | 0.002 |
| 14.12 | 0.001 | 0.001 | 0.002 | 0.002 | 0.002 | 0.002 |
| 14.38 | 0.001 | 0.001 | 0.001 | 0.002 | 0.002 | 0.002 |
| 14.62 | 0.001 | 0.001 | 0.001 | 0.001 | 0.002 | 0.002 |
| 14.88 | 0.001 | 0.001 | 0.001 | 0.001 | 0.002 | 0.002 |
| 15.12 | 0.001 | 0.001 | 0.001 | 0.001 | 0.001 | 0.002 |
| 15.38 | 0.000 | 0.000 | 0.001 | 0.001 | 0.001 | 0.002 |
| 15.62 | 0.000 | 0.000 | 0.001 | 0.001 | 0.001 | 0.002 |
| 15.88 | 0.000 | 0.000 | 0.001 | 0.001 | 0.001 | 0.002 |
| 16.12 | 0.000 | 0.000 | 0.001 | 0.001 | 0.001 | 0.002 |
| 16.38 | 0.000 | 0.000 | 0.001 | 0.001 | 0.001 | 0.002 |
| 16.62 | 0.000 | 0.000 | 0.001 | 0.001 | 0.002 | 0.002 |
| 16.88 | 0.000 | 0.001 | 0.001 | 0.001 | 0.002 | 0.002 |
| 17.12 | 0.000 | 0.001 | 0.002 | 0.002 | 0.002 | 0.002 |
| 17.38 | 0.002 | 0.002 | 0.002 | 0.002 | 0.002 | 0.002 |
| 17.62 | 0.004 | 0.002 | 0.002 | 0.002 | 0.002 | 0.002 |
| 17.88 | 0.003 | 0.002 | 0.001 | 0.002 | 0.002 | 0.002 |
| 18.12 | 0.001 | 0.001 | 0.001 | 0.002 | 0.002 | 0.002 |
| 18.38 | 0.000 | 0.001 | 0.001 | 0.002 | 0.002 | 0.002 |
| 18.62 | 0.000 | 0.001 | 0.001 | 0.002 | 0.001 | 0.001 |
| 18.88 | 0.002 | 0.002 | 0.001 | 0.001 | 0.001 | 0.001 |
| 19.12 | 0.003 | 0.002 | 0.001 | 0.001 | 0.001 | 0.001 |
| 19.38 | 0.001 | 0.001 | 0.001 | 0.001 | 0.001 | 0.001 |
| 19.62 | 0.000 | 0.000 | 0.001 | 0.001 | 0.001 | 0.001 |
| 19.88 | 0.000 | 0.000 | 0.000 | 0.000 | 0.001 | 0.001 |
| 20.12 | 0.000 | 0.000 | 0.000 | 0.000 | 0.001 | 0.001 |
| 20.38 | 0.000 | 0.000 | 0.000 | 0.000 | 0.000 | 0.001 |

The spectrum of Hf in 1/THz, smoothed by a Gaussian of σ = 0.15 THz, up to 22.4 THz and without the empty rows:

| THz | Harmonic | 300 K | 600 K | 875 K | 1150 K | 1450 K |
| --- | --- | --- | --- | --- | --- | --- |
| 0.12 | 0.016 | 0.000 | 0.000 | 0.000 | 0.001 | 0.001 |
| 0.38 | 0.001 | 0.000 | 0.001 | 0.002 | 0.003 | 0.005 |
| 0.62 | 0.002 | 0.004 | 0.005 | 0.011 | 0.012 | 0.020 |
| 0.88 | 0.020 | 0.022 | 0.029 | 0.044 | 0.048 | 0.067 |
| 1.12 | 0.084 | 0.069 | 0.087 | 0.104 | 0.118 | 0.136 |
| 1.38 | 0.132 | 0.124 | 0.152 | 0.153 | 0.180 | 0.196 |
| 1.62 | 0.176 | 0.180 | 0.208 | 0.189 | 0.225 | 0.248 |
| 1.88 | 0.251 | 0.232 | 0.242 | 0.226 | 0.256 | 0.277 |
| 2.12 | 0.250 | 0.246 | 0.241 | 0.251 | 0.260 | 0.269 |
| 2.38 | 0.235 | 0.250 | 0.238 | 0.267 | 0.259 | 0.252 |
| 2.62 | 0.235 | 0.259 | 0.240 | 0.261 | 0.247 | 0.225 |
| 2.88 | 0.223 | 0.240 | 0.219 | 0.221 | 0.198 | 0.181 |
| 3.12 | 0.181 | 0.185 | 0.174 | 0.168 | 0.148 | 0.143 |
| 3.38 | 0.130 | 0.135 | 0.139 | 0.133 | 0.126 | 0.122 |
| 3.62 | 0.112 | 0.124 | 0.128 | 0.116 | 0.112 | 0.108 |
| 3.88 | 0.132 | 0.125 | 0.125 | 0.107 | 0.099 | 0.095 |
| 4.12 | 0.127 | 0.122 | 0.117 | 0.101 | 0.089 | 0.083 |
| 4.38 | 0.124 | 0.110 | 0.098 | 0.089 | 0.081 | 0.073 |
| 4.62 | 0.094 | 0.089 | 0.079 | 0.078 | 0.074 | 0.065 |
| 4.88 | 0.072 | 0.074 | 0.070 | 0.071 | 0.069 | 0.061 |
| 5.12 | 0.060 | 0.064 | 0.065 | 0.066 | 0.064 | 0.060 |
| 5.38 | 0.056 | 0.056 | 0.060 | 0.061 | 0.061 | 0.061 |
| 5.62 | 0.047 | 0.048 | 0.057 | 0.057 | 0.063 | 0.064 |
| 5.88 | 0.035 | 0.047 | 0.060 | 0.059 | 0.067 | 0.067 |
| 6.12 | 0.051 | 0.063 | 0.071 | 0.069 | 0.074 | 0.072 |
| 6.38 | 0.089 | 0.089 | 0.082 | 0.080 | 0.078 | 0.075 |
| 6.62 | 0.111 | 0.101 | 0.084 | 0.081 | 0.074 | 0.072 |
| 6.88 | 0.096 | 0.086 | 0.074 | 0.072 | 0.066 | 0.064 |
| 7.12 | 0.065 | 0.062 | 0.061 | 0.061 | 0.058 | 0.055 |
| 7.38 | 0.049 | 0.051 | 0.052 | 0.051 | 0.050 | 0.048 |
| 7.62 | 0.045 | 0.045 | 0.046 | 0.045 | 0.044 | 0.043 |
| 7.88 | 0.042 | 0.042 | 0.044 | 0.041 | 0.041 | 0.038 |
| 8.12 | 0.049 | 0.042 | 0.040 | 0.037 | 0.037 | 0.034 |
| 8.38 | 0.042 | 0.036 | 0.032 | 0.030 | 0.030 | 0.030 |
| 8.62 | 0.035 | 0.025 | 0.023 | 0.023 | 0.022 | 0.024 |
| 8.88 | 0.020 | 0.016 | 0.016 | 0.018 | 0.017 | 0.020 |
| 9.12 | 0.003 | 0.009 | 0.011 | 0.013 | 0.014 | 0.016 |
| 9.38 | 0.000 | 0.006 | 0.008 | 0.010 | 0.012 | 0.013 |
| 9.62 | 0.000 | 0.004 | 0.007 | 0.009 | 0.011 | 0.012 |
| 9.88 | 0.000 | 0.004 | 0.006 | 0.008 | 0.010 | 0.010 |
| 10.12 | 0.000 | 0.003 | 0.005 | 0.007 | 0.009 | 0.010 |
| 10.38 | 0.000 | 0.003 | 0.005 | 0.007 | 0.008 | 0.010 |
| 10.62 | 0.000 | 0.003 | 0.005 | 0.007 | 0.008 | 0.010 |
| 10.88 | 0.000 | 0.003 | 0.005 | 0.007 | 0.008 | 0.010 |
| 11.12 | 0.000 | 0.003 | 0.005 | 0.007 | 0.009 | 0.010 |
| 11.38 | 0.000 | 0.004 | 0.006 | 0.008 | 0.009 | 0.011 |
| 11.62 | 0.002 | 0.004 | 0.006 | 0.008 | 0.010 | 0.011 |
| 11.88 | 0.001 | 0.005 | 0.007 | 0.009 | 0.011 | 0.012 |
| 12.12 | 0.004 | 0.006 | 0.008 | 0.010 | 0.012 | 0.014 |
| 12.38 | 0.005 | 0.006 | 0.008 | 0.011 | 0.014 | 0.016 |
| 12.62 | 0.002 | 0.005 | 0.009 | 0.013 | 0.016 | 0.019 |
| 12.88 | 0.000 | 0.005 | 0.011 | 0.016 | 0.021 | 0.023 |
| 13.12 | 0.000 | 0.007 | 0.016 | 0.023 | 0.028 | 0.026 |
| 13.38 | 0.000 | 0.014 | 0.028 | 0.033 | 0.034 | 0.028 |
| 13.62 | 0.005 | 0.038 | 0.047 | 0.045 | 0.037 | 0.028 |
| 13.88 | 0.058 | 0.070 | 0.059 | 0.049 | 0.035 | 0.026 |
| 14.12 | 0.114 | 0.078 | 0.054 | 0.042 | 0.030 | 0.023 |
| 14.38 | 0.092 | 0.062 | 0.042 | 0.031 | 0.024 | 0.019 |
| 14.62 | 0.058 | 0.040 | 0.029 | 0.022 | 0.018 | 0.016 |
| 14.88 | 0.036 | 0.024 | 0.018 | 0.015 | 0.014 | 0.013 |
| 15.12 | 0.019 | 0.013 | 0.011 | 0.011 | 0.011 | 0.012 |
| 15.38 | 0.008 | 0.007 | 0.007 | 0.009 | 0.009 | 0.011 |
| 15.62 | 0.001 | 0.004 | 0.005 | 0.007 | 0.008 | 0.010 |
| 15.88 | 0.000 | 0.003 | 0.005 | 0.007 | 0.008 | 0.009 |
| 16.12 | 0.000 | 0.002 | 0.005 | 0.007 | 0.008 | 0.009 |
| 16.38 | 0.000 | 0.003 | 0.005 | 0.008 | 0.008 | 0.009 |
| 16.62 | 0.000 | 0.004 | 0.007 | 0.008 | 0.009 | 0.008 |
| 16.88 | 0.000 | 0.006 | 0.010 | 0.009 | 0.009 | 0.008 |
| 17.12 | 0.001 | 0.011 | 0.012 | 0.010 | 0.009 | 0.008 |
| 17.38 | 0.010 | 0.016 | 0.012 | 0.009 | 0.008 | 0.007 |
| 17.62 | 0.027 | 0.017 | 0.010 | 0.008 | 0.007 | 0.006 |
| 17.88 | 0.030 | 0.012 | 0.008 | 0.007 | 0.006 | 0.005 |
| 18.12 | 0.015 | 0.007 | 0.005 | 0.005 | 0.005 | 0.005 |
| 18.38 | 0.002 | 0.004 | 0.004 | 0.004 | 0.004 | 0.004 |
| 18.62 | 0.000 | 0.002 | 0.003 | 0.003 | 0.003 | 0.003 |
| 18.88 | 0.000 | 0.002 | 0.002 | 0.003 | 0.003 | 0.003 |
| 19.12 | 0.000 | 0.001 | 0.002 | 0.002 | 0.002 | 0.003 |
| 19.38 | 0.000 | 0.001 | 0.001 | 0.002 | 0.002 | 0.002 |
| 19.62 | 0.000 | 0.001 | 0.001 | 0.002 | 0.002 | 0.002 |
| 19.88 | 0.000 | 0.001 | 0.001 | 0.001 | 0.001 | 0.002 |
| 20.12 | 0.000 | 0.000 | 0.001 | 0.001 | 0.001 | 0.001 |
| 20.38 | 0.000 | 0.000 | 0.001 | 0.001 | 0.001 | 0.001 |
| 20.62 | 0.000 | 0.000 | 0.001 | 0.001 | 0.001 | 0.001 |
| 20.88 | 0.000 | 0.000 | 0.001 | 0.001 | 0.001 | 0.001 |
| 21.12 | 0.000 | 0.000 | 0.001 | 0.001 | 0.001 | 0.001 |
| 21.38 | 0.000 | 0.000 | 0.000 | 0.001 | 0.001 | 0.001 |
| 21.62 | 0.000 | 0.000 | 0.000 | 0.001 | 0.001 | 0.001 |
| 21.88 | 0.000 | 0.000 | 0.000 | 0.001 | 0.001 | 0.001 |
| 22.12 | 0.000 | 0.000 | 0.000 | 0.000 | 0.001 | 0.001 |
| 22.38 | 0.000 | 0.000 | 0.000 | 0.000 | 0.000 | 0.001 |

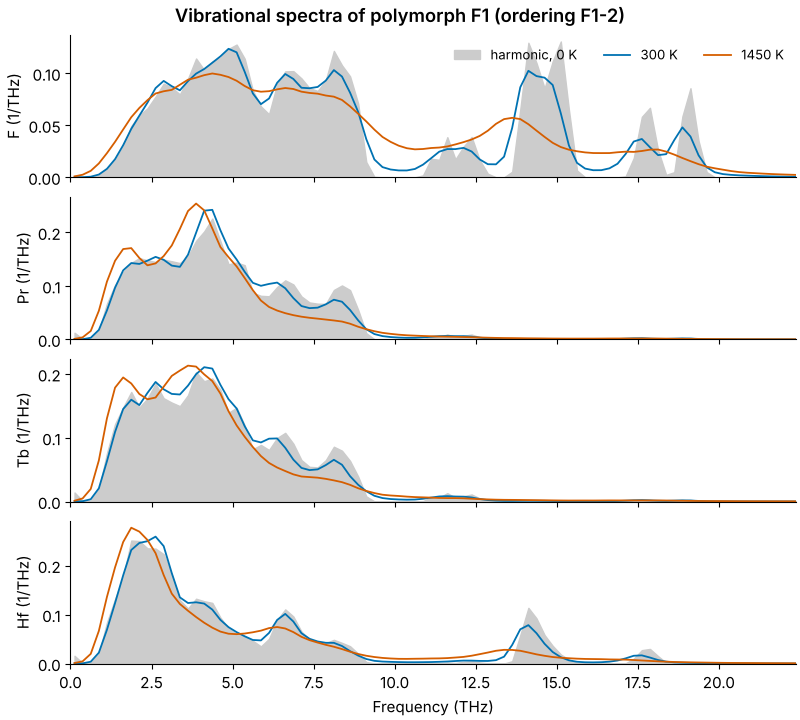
Each element's vibrational spectrum in polymorph F1 (ordering F1-2), from its velocities at 300 and 1450 K, over the harmonic spectrum of the same box at 0 K (grey). Each curve has an area of 1.

Each element's mean frequency is the first moment of its spectrum before smoothing, from 0.2 THz to a quarter above the highest harmonic mode. Broad tails count in it, so it can rise while the peaks fall. The table has it in THz, with the error from the scatter between parts of the run, and its change from the harmonic one.

| Element | Harmonic | 300 K | 600 K | 875 K | 1150 K | 1450 K |
| --- | --- | --- | --- | --- | --- | --- |
| F | 8.54 | 8.49 ± 0.05 (−0.5%) | 8.45 ± 0.05 (−1.0%) | 8.42 ± 0.07 (−1.4%) | 8.38 ± 0.03 (−1.9%) | 8.36 ± 0.03 (−2.0%) |
| Pr | 4.69 | 4.67 ± 0.05 (−0.5%) | 4.56 ± 0.03 (−2.7%) | 4.55 ± 0.04 (−2.9%) | 4.42 ± 0.03 (−5.8%) | 4.25 ± 0.02 (−9.3%) |
| Tb | 4.49 | 4.47 ± 0.05 (−0.4%) | 4.35 ± 0.03 (−3.1%) | 4.32 ± 0.04 (−3.9%) | 4.20 ± 0.03 (−6.4%) | 4.11 ± 0.02 (−8.6%) |
| Hf | 5.16 | 5.18 ± 0.09 (+0.5%) | 5.09 ± 0.06 (−1.3%) | 5.05 ± 0.10 (−2.0%) | 4.95 ± 0.03 (−4.0%) | 4.85 ± 0.03 (−5.9%) |

### Ordering F1-1

#### The box

Relaxed again in the learned potential, the cell has 36 atoms, with a = 5.667, b = 9.113 and c = 11.351 Å, α = 107.1°, β = 90.0° and γ = 90.0°. Its volume is 15.564 Å³ per atom, 1.1% more than in r²SCAN+rVV10. This is the smallest cell with its shortest edges, and all directions below refer to it.

| Atom | Element | x | y | z |
| --- | --- | --- | --- | --- |
| 1 | F | 0.7656 | 0.8785 | 0.1645 |
| 2 | F | 0.1407 | 0.9529 | 0.9836 |
| 3 | F | 0.9830 | 0.1670 | 0.1902 |
| 4 | F | 0.7716 | 0.0775 | 0.7998 |
| 5 | F | 0.8270 | 0.4402 | 0.4807 |
| 6 | F | 0.2656 | 0.1215 | 0.8355 |
| 7 | F | 0.2716 | 0.9225 | 0.2002 |
| 8 | F | 0.4947 | 0.1319 | 0.6148 |
| 9 | F | 0.4607 | 0.3329 | 0.3025 |
| 10 | F | 0.6959 | 0.1155 | 0.3860 |
| 11 | F | 0.7401 | 0.3702 | 0.1017 |
| 12 | F | 0.1731 | 0.1624 | 0.4187 |
| 13 | F | 0.2600 | 0.3327 | 0.0754 |
| 14 | F | 0.9947 | 0.8681 | 0.3852 |
| 15 | F | 0.6749 | 0.4267 | 0.7091 |
| 16 | F | 0.3270 | 0.5598 | 0.5193 |
| 17 | F | 0.9607 | 0.6671 | 0.6975 |
| 18 | F | 0.6761 | 0.6145 | 0.3269 |
| 19 | F | 0.6407 | 0.0471 | 0.0164 |
| 20 | F | 0.1749 | 0.5733 | 0.2909 |
| 21 | F | 0.1761 | 0.3855 | 0.6731 |
| 22 | F | 0.4555 | 0.6327 | 0.1078 |
| 23 | F | 0.4830 | 0.8330 | 0.8098 |
| 24 | F | 0.7600 | 0.6673 | 0.9246 |
| 25 | F | 0.6731 | 0.8376 | 0.5813 |
| 26 | F | 0.2401 | 0.6298 | 0.8983 |
| 27 | F | 0.1959 | 0.8845 | 0.6140 |
| 28 | F | 0.9555 | 0.3673 | 0.8922 |
| 29 | Pr | 0.4810 | 0.3280 | 0.5151 |
| 30 | Pr | 0.9810 | 0.6720 | 0.4849 |
| 31 | Tb | 0.9654 | 0.1693 | 0.9844 |
| 32 | Tb | 0.4654 | 0.8307 | 0.0156 |
| 33 | Hf | 0.4661 | 0.4780 | 0.2007 |
| 34 | Hf | 0.9766 | 0.0182 | 0.2885 |
| 35 | Hf | 0.4766 | 0.9818 | 0.7115 |
| 36 | Hf | 0.9661 | 0.5220 | 0.7993 |

It was repeated 3×2×2 times, which gives 432 atoms and a box 17.0 Å wide at its narrowest. The time step was 2 fs, set by the lightest atom.

#### Heating until it flows

Three independent runs began at 100 K and were heated at 20 K/ps at zero pressure, with the cell free to change size and shape. The first run's table has every element. Each row is a mean over 2 ps. An element's order is the projection of its 20 strongest Bragg amplitudes on those of the crystal at rest, Re Σ F(hkl) F₀(hkl)* / Σ |F₀(hkl)|². Vibration lowers it gently, and melting takes it to 0. Its move is the mean squared shift, in Å², of its atoms' mean positions since two rows before. The order counts as lost from where its mean over the atoms stays under 0.25, which sliding layers or turning groups can bring about too. The box flows from where every element's move stays over 1.5 Å².

| T (K) | Enthalpy (meV/atom) | V (Å³/atom) | F order | Pr order | Tb order | Hf order | Mean order | F move | Pr move | Tb move | Hf move |
| --- | --- | --- | --- | --- | --- | --- | --- | --- | --- | --- | --- |
| 120 | 0.0 | 15.583 | 0.98 | 1.00 | 1.00 | 1.00 | 0.98 | 0.00 | 0.00 | 0.00 | 0.00 |
| 160 | 9.3 | 15.594 | 0.97 | 1.00 | 1.00 | 1.00 | 0.98 | 0.00 | 0.00 | 0.00 | 0.00 |
| 200 | 20.1 | 15.631 | 0.97 | 1.00 | 1.00 | 0.99 | 0.97 | 0.00 | 0.00 | 0.00 | 0.00 |
| 240 | 31.1 | 15.589 | 0.95 | 0.99 | 0.99 | 0.99 | 0.96 | 0.00 | 0.00 | 0.00 | 0.00 |
| 280 | 40.8 | 15.641 | 0.95 | 0.99 | 0.99 | 0.99 | 0.96 | 0.00 | 0.00 | 0.00 | 0.00 |
| 320 | 50.1 | 15.655 | 0.94 | 0.99 | 0.99 | 0.99 | 0.95 | 0.00 | 0.00 | 0.00 | 0.00 |
| 360 | 62.5 | 15.640 | 0.93 | 0.99 | 0.99 | 0.99 | 0.94 | 0.00 | 0.00 | 0.00 | 0.00 |
| 400 | 72.1 | 15.716 | 0.93 | 0.99 | 0.99 | 0.98 | 0.94 | 0.00 | 0.00 | 0.00 | 0.00 |
| 440 | 83.8 | 15.798 | 0.92 | 0.99 | 0.99 | 0.98 | 0.94 | 0.00 | 0.00 | 0.00 | 0.00 |
| 480 | 93.3 | 15.781 | 0.92 | 0.99 | 0.99 | 0.98 | 0.93 | 0.00 | 0.00 | 0.00 | 0.00 |
| 520 | 107.6 | 15.817 | 0.91 | 0.99 | 0.99 | 0.98 | 0.92 | 0.00 | 0.00 | 0.00 | 0.00 |
| 560 | 118.1 | 15.822 | 0.90 | 0.99 | 0.99 | 0.98 | 0.92 | 0.00 | 0.00 | 0.00 | 0.00 |
| 600 | 124.8 | 15.738 | 0.89 | 0.98 | 0.98 | 0.98 | 0.91 | 0.00 | 0.00 | 0.00 | 0.00 |
| 640 | 135.1 | 15.789 | 0.88 | 0.98 | 0.98 | 0.97 | 0.90 | 0.00 | 0.00 | 0.00 | 0.00 |
| 680 | 141.5 | 15.920 | 0.88 | 0.98 | 0.98 | 0.97 | 0.90 | 0.00 | 0.00 | 0.00 | 0.00 |
| 720 | 158.4 | 15.829 | 0.86 | 0.98 | 0.98 | 0.97 | 0.89 | 0.00 | 0.00 | 0.00 | 0.00 |
| 760 | 169.1 | 15.874 | 0.86 | 0.98 | 0.98 | 0.97 | 0.88 | 0.00 | 0.00 | 0.00 | 0.00 |
| 800 | 180.1 | 15.930 | 0.85 | 0.97 | 0.98 | 0.97 | 0.87 | 0.00 | 0.00 | 0.00 | 0.00 |
| 840 | 184.2 | 15.868 | 0.85 | 0.98 | 0.98 | 0.97 | 0.88 | 0.00 | 0.00 | 0.00 | 0.00 |
| 880 | 199.3 | 15.849 | 0.83 | 0.98 | 0.98 | 0.96 | 0.86 | 0.00 | 0.00 | 0.00 | 0.00 |
| 920 | 213.1 | 15.902 | 0.82 | 0.97 | 0.98 | 0.96 | 0.85 | 0.01 | 0.00 | 0.00 | 0.00 |
| 960 | 226.2 | 16.006 | 0.77 | 0.97 | 0.97 | 0.96 | 0.81 | 0.14 | 0.00 | 0.00 | 0.00 |
| 1000 | 236.4 | 16.111 | 0.75 | 0.97 | 0.97 | 0.96 | 0.79 | 0.11 | 0.00 | 0.00 | 0.00 |
| 1040 | 243.2 | 16.008 | 0.74 | 0.97 | 0.97 | 0.96 | 0.79 | 0.04 | 0.00 | 0.00 | 0.00 |
| 1080 | 257.6 | 16.052 | 0.73 | 0.96 | 0.97 | 0.95 | 0.78 | 0.05 | 0.01 | 0.00 | 0.00 |
| 1120 | 272.2 | 16.002 | 0.72 | 0.96 | 0.96 | 0.95 | 0.78 | 0.06 | 0.01 | 0.00 | 0.00 |
| 1160 | 282.4 | 16.072 | 0.76 | 0.96 | 0.96 | 0.94 | 0.80 | 0.05 | 0.00 | 0.00 | 0.00 |
| 1200 | 294.3 | 16.191 | 0.72 | 0.96 | 0.96 | 0.94 | 0.77 | 0.06 | 0.01 | 0.00 | 0.00 |
| 1240 | 294.2 | 16.082 | 0.73 | 0.96 | 0.97 | 0.95 | 0.78 | 0.02 | 0.00 | 0.00 | 0.00 |
| 1280 | 314.3 | 16.115 | 0.73 | 0.95 | 0.96 | 0.94 | 0.78 | 0.03 | 0.00 | 0.00 | 0.00 |
| 1320 | 327.5 | 16.053 | 0.69 | 0.95 | 0.96 | 0.94 | 0.75 | 0.05 | 0.01 | 0.00 | 0.00 |
| 1360 | 328.7 | 16.131 | 0.72 | 0.96 | 0.95 | 0.94 | 0.77 | 0.02 | 0.00 | 0.00 | 0.00 |
| 1400 | 348.7 | 16.136 | 0.67 | 0.95 | 0.95 | 0.93 | 0.73 | 0.05 | 0.01 | 0.01 | 0.01 |
| 1440 | 354.4 | 16.084 | 0.67 | 0.94 | 0.95 | 0.93 | 0.73 | 0.09 | 0.01 | 0.00 | 0.00 |
| 1480 | 380.8 | 16.074 | 0.64 | 0.94 | 0.95 | 0.93 | 0.70 | 0.12 | 0.01 | 0.01 | 0.01 |
| 1520 | 384.3 | 16.247 | 0.64 | 0.95 | 0.95 | 0.92 | 0.71 | 0.23 | 0.01 | 0.01 | 0.01 |
| 1560 | 397.3 | 16.124 | 0.62 | 0.93 | 0.95 | 0.93 | 0.69 | 0.15 | 0.01 | 0.01 | 0.01 |
| 1600 | 413.0 | 16.168 | 0.64 | 0.94 | 0.94 | 0.92 | 0.70 | 0.14 | 0.01 | 0.01 | 0.01 |
| 1640 | 425.5 | 16.174 | 0.60 | 0.92 | 0.93 | 0.91 | 0.67 | 0.39 | 0.02 | 0.02 | 0.02 |
| 1680 | 449.8 | 16.166 | 0.56 | 0.90 | 0.91 | 0.89 | 0.63 | 0.92 | 0.04 | 0.03 | 0.02 |
| 1720 | 441.7 | 16.192 | 0.58 | 0.92 | 0.91 | 0.89 | 0.65 | 0.99 | 0.03 | 0.03 | 0.02 |
| 1760 | 472.7 | 16.229 | 0.55 | 0.90 | 0.90 | 0.88 | 0.63 | 0.99 | 0.05 | 0.05 | 0.03 |
| 1800 | 473.1 | 16.031 | 0.52 | 0.90 | 0.89 | 0.88 | 0.60 | 0.86 | 0.04 | 0.06 | 0.03 |
| 1840 | 513.4 | 16.222 | 0.46 | 0.87 | 0.86 | 0.86 | 0.55 | 1.64 | 0.11 | 0.11 | 0.07 |
| 1880 | 518.7 | 16.189 | 0.42 | 0.83 | 0.86 | 0.82 | 0.51 | 2.72 | 0.12 | 0.15 | 0.11 |
| 1920 | 538.7 | 16.283 | 0.35 | 0.77 | 0.79 | 0.75 | 0.45 | 3.44 | 0.19 | 0.29 | 0.20 |
| 1960 | 555.8 | 16.145 | 0.33 | 0.77 | 0.79 | 0.74 | 0.43 | 3.97 | 0.23 | 0.19 | 0.23 |
| 2000 | 595.0 | 16.314 | 0.19 | 0.62 | 0.64 | 0.55 | 0.28 | 5.06 | 0.53 | 0.74 | 0.71 |
| 2040 | 635.7 | 16.886 | 0.03 | 0.29 | 0.37 | 0.25 | 0.09 | 8.38 | 2.98 | 2.31 | 1.89 |
| 2080 | 660.5 | 17.759 | 0.00 | 0.08 | 0.18 | 0.10 | 0.03 | 12.44 | 8.35 | 5.67 | 4.93 |
| 2120 | 704.2 | 18.430 | -0.02 | 0.11 | 0.07 | 0.02 | 0.00 | 16.50 | 16.42 | 12.07 | 9.23 |
| 2160 | 721.5 | 18.206 | 0.01 | 0.08 | -0.01 | 0.01 | 0.01 | 17.68 | 11.88 | 10.51 | 11.18 |
| 2200 | 732.3 | 17.832 | 0.02 | 0.02 | 0.01 | 0.00 | 0.02 | 22.82 | 12.15 | 11.96 | 13.82 |
| 2240 | 720.7 | 17.604 | 0.00 | 0.01 | 0.01 | 0.01 | 0.00 | 24.62 | 14.78 | 12.65 | 13.59 |

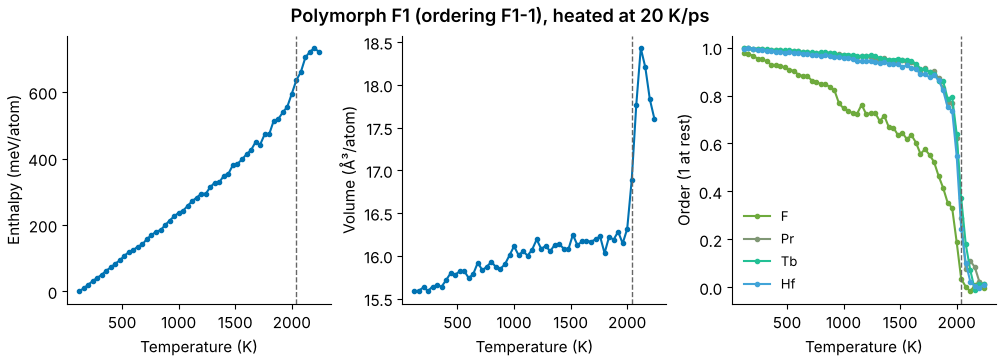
The enthalpy (from the first point), volume and each element's order as polymorph F1 (ordering F1-1) is heated at 20 K/ps in the learned potential. The dashed line, at 2040 K, is where the order's mean over the atoms falls under 0.25 for good.

Heated at 20 K/ps, the crystal lost its order at about 2040 K and flowed from there. A perfect crystal with no surface superheats at this rate, so it would melt below where it flowed.

Another run, with the order's mean over the atoms, and the least move among the elements:

| T (K) | Enthalpy (meV/atom) | V (Å³/atom) | Mean order | Move |
| --- | --- | --- | --- | --- |
| 120 | 0.0 | 15.595 | 0.98 | 0.00 |
| 160 | 10.5 | 15.587 | 0.98 | 0.00 |
| 200 | 20.7 | 15.669 | 0.97 | 0.00 |
| 240 | 32.9 | 15.635 | 0.97 | 0.00 |
| 280 | 40.8 | 15.633 | 0.96 | 0.00 |
| 320 | 50.6 | 15.713 | 0.96 | 0.00 |
| 360 | 59.9 | 15.673 | 0.95 | 0.00 |
| 400 | 70.4 | 15.707 | 0.95 | 0.00 |
| 440 | 85.5 | 15.713 | 0.94 | 0.00 |
| 480 | 98.6 | 15.715 | 0.93 | 0.00 |
| 520 | 104.1 | 15.770 | 0.93 | 0.00 |
| 560 | 111.5 | 15.808 | 0.93 | 0.00 |
| 600 | 123.7 | 15.738 | 0.91 | 0.00 |
| 640 | 134.0 | 15.813 | 0.91 | 0.00 |
| 680 | 146.1 | 15.912 | 0.90 | 0.00 |
| 720 | 159.7 | 15.759 | 0.89 | 0.00 |
| 760 | 162.6 | 15.922 | 0.89 | 0.00 |
| 800 | 179.7 | 15.916 | 0.88 | 0.00 |
| 840 | 187.7 | 15.906 | 0.87 | 0.00 |
| 880 | 197.3 | 15.873 | 0.86 | 0.00 |
| 920 | 207.6 | 15.998 | 0.87 | 0.00 |
| 960 | 219.5 | 15.831 | 0.84 | 0.00 |
| 1000 | 231.3 | 16.075 | 0.84 | 0.00 |
| 1040 | 246.6 | 16.039 | 0.81 | 0.00 |
| 1080 | 257.5 | 16.018 | 0.79 | 0.00 |
| 1120 | 274.2 | 16.050 | 0.79 | 0.00 |
| 1160 | 279.8 | 16.045 | 0.76 | 0.00 |
| 1200 | 287.1 | 16.085 | 0.78 | 0.00 |
| 1240 | 297.3 | 16.081 | 0.79 | 0.00 |
| 1280 | 320.5 | 16.090 | 0.75 | 0.00 |
| 1320 | 335.4 | 16.176 | 0.74 | 0.00 |
| 1360 | 322.7 | 16.088 | 0.76 | 0.00 |
| 1400 | 336.7 | 16.088 | 0.73 | 0.00 |
| 1440 | 355.4 | 16.144 | 0.74 | 0.00 |
| 1480 | 363.6 | 16.120 | 0.75 | 0.01 |
| 1520 | 378.2 | 16.052 | 0.71 | 0.00 |
| 1560 | 401.3 | 16.122 | 0.69 | 0.01 |
| 1600 | 401.5 | 16.079 | 0.70 | 0.01 |
| 1640 | 417.8 | 16.267 | 0.68 | 0.02 |
| 1680 | 430.2 | 16.153 | 0.65 | 0.02 |
| 1720 | 449.8 | 16.123 | 0.65 | 0.02 |
| 1760 | 484.0 | 16.051 | 0.58 | 0.05 |
| 1800 | 499.6 | 16.117 | 0.56 | 0.05 |
| 1840 | 516.4 | 16.118 | 0.54 | 0.10 |
| 1880 | 551.7 | 15.928 | 0.46 | 0.14 |
| 1920 | 564.1 | 15.998 | 0.30 | 0.55 |
| 1960 | 589.5 | 16.221 | 0.21 | 0.82 |
| 2000 | 616.0 | 16.516 | 0.08 | 2.03 |
| 2040 | 638.2 | 17.117 | 0.04 | 4.24 |
| 2080 | 660.6 | 17.618 | 0.01 | 5.40 |
| 2120 | 699.6 | 17.766 | 0.01 | 5.70 |
| 2160 | 714.7 | 18.152 | 0.00 | 6.68 |
| 2200 | 735.1 | 18.597 | 0.01 | 11.88 |

Another run, with the order's mean over the atoms, and the least move among the elements:

| T (K) | Enthalpy (meV/atom) | V (Å³/atom) | Mean order | Move |
| --- | --- | --- | --- | --- |
| 120 | 0.0 | 15.621 | 0.98 | 0.00 |
| 160 | 9.5 | 15.625 | 0.98 | 0.00 |
| 200 | 20.1 | 15.608 | 0.97 | 0.00 |
| 240 | 31.7 | 15.596 | 0.96 | 0.00 |
| 280 | 43.2 | 15.651 | 0.96 | 0.00 |
| 320 | 50.8 | 15.642 | 0.95 | 0.00 |
| 360 | 63.8 | 15.674 | 0.95 | 0.00 |
| 400 | 75.1 | 15.681 | 0.94 | 0.00 |
| 440 | 83.2 | 15.763 | 0.94 | 0.00 |
| 480 | 94.0 | 15.673 | 0.93 | 0.00 |
| 520 | 104.5 | 15.759 | 0.92 | 0.00 |
| 560 | 119.5 | 15.813 | 0.91 | 0.00 |
| 600 | 130.4 | 15.742 | 0.91 | 0.00 |
| 640 | 135.0 | 15.764 | 0.90 | 0.00 |
| 680 | 150.6 | 15.858 | 0.90 | 0.00 |
| 720 | 162.6 | 15.748 | 0.89 | 0.00 |
| 760 | 163.8 | 15.811 | 0.89 | 0.00 |
| 800 | 184.4 | 15.899 | 0.88 | 0.00 |
| 840 | 190.1 | 15.870 | 0.87 | 0.00 |
| 880 | 204.2 | 15.946 | 0.87 | 0.00 |
| 920 | 209.8 | 15.877 | 0.86 | 0.00 |
| 960 | 220.0 | 15.937 | 0.85 | 0.00 |
| 1000 | 237.1 | 16.029 | 0.82 | 0.00 |
| 1040 | 243.0 | 15.983 | 0.80 | 0.00 |
| 1080 | 259.8 | 16.077 | 0.78 | 0.00 |
| 1120 | 272.3 | 16.013 | 0.77 | 0.00 |
| 1160 | 280.6 | 16.112 | 0.76 | 0.00 |
| 1200 | 290.5 | 16.128 | 0.77 | 0.00 |
| 1240 | 304.6 | 16.163 | 0.77 | 0.00 |
| 1280 | 318.7 | 16.145 | 0.77 | 0.00 |
| 1320 | 314.1 | 16.047 | 0.76 | 0.00 |
| 1360 | 343.9 | 16.187 | 0.76 | 0.00 |
| 1400 | 344.7 | 16.224 | 0.74 | 0.01 |
| 1440 | 359.7 | 16.146 | 0.75 | 0.00 |
| 1480 | 360.5 | 16.053 | 0.73 | 0.01 |
| 1520 | 381.6 | 16.083 | 0.69 | 0.01 |
| 1560 | 385.0 | 16.133 | 0.73 | 0.00 |
| 1600 | 397.9 | 16.074 | 0.69 | 0.01 |
| 1640 | 426.8 | 16.132 | 0.66 | 0.01 |
| 1680 | 438.4 | 16.108 | 0.67 | 0.02 |
| 1720 | 449.2 | 16.217 | 0.64 | 0.03 |
| 1760 | 467.5 | 16.221 | 0.64 | 0.02 |
| 1800 | 481.0 | 16.201 | 0.61 | 0.05 |
| 1840 | 498.3 | 16.182 | 0.58 | 0.04 |
| 1880 | 517.4 | 16.163 | 0.52 | 0.12 |
| 1920 | 559.4 | 16.478 | 0.42 | 0.20 |
| 1960 | 577.0 | 16.435 | 0.28 | 0.69 |
| 2000 | 612.2 | 16.575 | 0.16 | 1.45 |
| 2040 | 663.1 | 17.022 | 0.08 | 2.70 |
| 2080 | 672.3 | 16.949 | 0.01 | 4.70 |
| 2120 | 682.5 | 17.506 | 0.01 | 6.04 |
| 2160 | 702.6 | 17.674 | 0.00 | 10.33 |
| 2200 | 708.6 | 17.976 | -0.01 | 13.29 |
| 2240 | 726.4 | 18.063 | 0.00 | 10.55 |

Read in the same way, the runs give:

| Run | Order lost (K) | Flows (K) |
| --- | --- | --- |
| 1 | 2040 | 2040 |
| 2 | 1960 | 2000 |
| 3 | 2000 | 2040 |

Over 3 independent heating runs the order was lost at 2000 ± 23 K. That error is the runs' scatter, and leaves out the potential's own. It is the standard error of the mean, or half the step between rows if that is larger.

#### The crystal beside its own melt

A second copy of the box was melted, and cooled to 1440 K. That melt and the crystal were each followed there for 8 ps at zero pressure. The enthalpy is from the crystal at rest. Errors are from five blocks, and are doubled, since blocks so short are correlated.

|  | Enthalpy (meV/atom) | V (Å³/atom) |
| --- | --- | --- |
| Crystal | 393.7 ± 8.6 | 16.115 ± 0.020 |
| Melt | 488.6 ± 9.4 | 16.355 ± 0.234 |

So the heat of melting at that temperature is 488.6 − 393.7 = 95 ± 13 meV per atom, and the volume changes by 16.355/16.115 − 1 = 1%. A melt that is thick at that temperature may not have had time to settle, which those errors leave out.

A surface takes away the barrier to melting, so such a melt was stacked on a slab of the crystal 35.1 Å thick, cut across the b axis where that leaves the least dipole. That gave 1296 atoms, 53.8 Å long, with two interfaces of 396 Å². Copies settled for 4 ps at each temperature and then ran for 40 ps at zero pressure. Melting takes up heat and freezing gives it out, so the enthalpy shows which side grows. The table has it in meV per atom, from the mean of each run's first three values.

| Time (ps) | 1160 K | 1310 K | 1460 K | 1600 K | 1750 K | 1890 K |
| --- | --- | --- | --- | --- | --- | --- |
| 1 | 6.3 | 1.5 | 0.1 | -3.8 | -8.4 | -11.0 |
| 3 | -1.4 | 2.6 | 2.9 | -1.2 | 1.7 | 5.1 |
| 5 | -5.0 | -4.1 | -3.0 | 5.0 | 6.7 | 5.9 |
| 7 | -8.7 | -1.9 | 2.9 | 3.5 | 12.3 | 22.3 |
| 9 | -4.7 | 1.5 | 3.5 | 4.5 | 6.8 | 19.8 |
| 11 | -8.1 | 0.4 | -3.6 | 8.5 | 26.8 | 12.7 |
| 13 | -4.2 | 0.5 | -4.4 | 0.7 | 25.7 | 29.8 |
| 15 | -2.8 | 0.3 | -8.4 | 4.8 | 15.7 | 28.8 |
| 17 | -11.3 | -4.2 | -0.2 | 15.1 | 31.0 | 24.0 |
| 19 | -16.4 | -5.7 | 0.5 | 10.3 | 33.7 | 30.0 |
| 21 | -7.3 | -1.5 | -1.4 | 7.8 | 43.4 | 13.7 |
| 23 | -5.3 | -6.4 | 6.9 | 13.6 | 33.0 | 26.3 |
| 25 | -4.7 | -4.1 | 0.8 | 16.2 | 46.0 | 25.6 |
| 27 | -6.5 | 2.0 | -1.5 | 29.1 | 47.3 | 18.7 |
| 29 | -2.1 | 0.5 | 2.1 | 46.8 | 41.9 | 29.8 |
| 31 | -8.6 | -3.4 | 7.3 | 43.6 | 41.3 | 23.4 |
| 33 | -3.1 | -3.8 | 7.1 | 39.2 | 43.0 | 19.1 |
| 35 | -9.7 | -1.7 | 1.6 | 33.4 | 38.0 | 24.2 |
| 37 | -4.1 | 0.5 | 4.1 | 42.8 | 38.5 | 34.9 |
| 39 | -11.8 | 1.2 | 10.3 | 36.4 | 42.1 | 28.0 |

The mean of the last three values, over the heat of melting of 95 meV per atom, is the run's rise, which is about the share of the box that melted between those times. It misses what melted sooner, so it can be small in a hot run whose slab has gone. Its error is from the scatter between successive values, taken 1.6 times since they are correlated. The table also gives the share of each element's atoms in the slab that ended within 1.5 Å of where they began, and the share of the melt's atoms within 0.7 Å of the crystal's lattice, carried on beyond its faces, at the start and at the end. A run melts if its rise is over 6% and over twice its error. If instead no element kept 30% of its places, its slab counts as gone, by melting while it settled, provided that a colder run melted. Otherwise it has only left its places, as sliding would do too. It grows if half the melt ends on the lattice, or if the enthalpy fell by 6% and the share on the lattice rose by 10 points, since a cold melt also gives out heat by relaxing.

| T (K) | Rise (%) | F kept (%) | Pr kept (%) | Tb kept (%) | Hf kept (%) | Melt on the lattice (%) | Verdict |
| --- | --- | --- | --- | --- | --- | --- | --- |
| 1160 | -9 ± 5 | 81 | 100 | 98 | 100 | 8 to 9 | steady |
| 1310 | 0 ± 3 | 67 | 100 | 92 | 98 | 8 to 10 | steady |
| 1460 | 6 ± 5 | 51 | 92 | 90 | 92 | 7 to 10 | steady |
| 1600 | 40 ± 7 | 3 | 8 | 17 | 12 | 6 to 8 | melts |
| 1750 | 42 ± 8 | 0 | 0 | 2 | 1 | 5 to 6 | melts |
| 1890 | 31 ± 9 | 0 | 0 | 0 | 2 | 5 to 7 | melts |

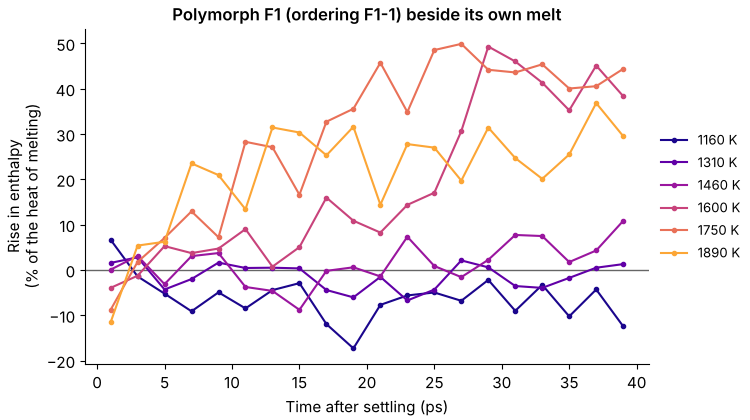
The enthalpy of a box of polymorph F1 (ordering F1-1) and its melt against time, at 6 temperatures, from each run's start and as a share of the heat of melting. A rising line is melting, and a falling one is growth or a relaxing melt. A level line is a slab that neither melts nor grows, or one that has already gone.

Beside its own melt it melted from 1600 K, and at 1460 K did not clearly melt in 40 ps. It was never seen to grow, so the melting point may be well below 1600 K, and below runs in which the slab stood. A complex crystal grows far more slowly than it melts, and a slab this thin can melt a little below the bulk. This is melting to a liquid of the same composition, and a real sample may first split into other compounds, which takes longer than any of these runs.

#### Runs at fixed temperatures

Independent runs began from the crystal at rest. Each settled for 10 ps and was measured for 20 ps at zero pressure, and then ran for 20 ps in its mean cell with a weak thermostat, so that the vibrations are undisturbed. The temperatures were chosen from the runs above. The enthalpy is measured from the crystal at rest, and errors are from five blocks.

| T set (K) | T found (K) | Enthalpy (meV/atom) | V (Å³/atom) | a (Å) | b (Å) | c (Å) | α (°) | β (°) | γ (°) |
| --- | --- | --- | --- | --- | --- | --- | --- | --- | --- |
| 300 | 303 | 78.9 ± 0.3 | 15.675 ± 0.016 | 5.702 ± 0.007 | 9.124 ± 0.013 | 11.359 ± 0.011 | 107.27 ± 0.05 | 90.04 ± 0.02 | 90.02 ± 0.02 |
| 600 | 602 | 158.1 ± 1.1 | 15.812 ± 0.023 | 5.761 ± 0.013 | 9.116 ± 0.016 | 11.374 ± 0.014 | 107.64 ± 0.16 | 90.03 ± 0.12 | 90.12 ± 0.16 |
| 900 | 896 | 237.5 ± 2.5 | 15.967 ± 0.022 | 5.798 ± 0.012 | 9.137 ± 0.010 | 11.395 ± 0.011 | 107.77 ± 0.13 | 90.09 ± 0.13 | 89.87 ± 0.10 |
| 1175 | 1164 | 312.1 ± 2.4 | 16.091 ± 0.024 | 5.847 ± 0.008 | 9.141 ± 0.014 | 11.409 ± 0.025 | 108.18 ± 0.08 | 90.46 ± 0.06 | 89.65 ± 0.03 |
| 1475 | 1464 | 397.5 ± 3.3 | 16.139 ± 0.013 | 5.855 ± 0.005 | 9.191 ± 0.023 | 11.377 ± 0.022 | 108.34 ± 0.14 | 90.18 ± 0.09 | 90.01 ± 0.11 |

A run that is still changing shows a drift. These are successive tenths of each measured stretch, as the enthalpy in meV per atom and V in Å³ per atom.

| Tenth | 300 K | 600 K | 900 K | 1175 K | 1475 K |
| --- | --- | --- | --- | --- | --- |
| 1 | 76.6, 15.656 | 154.1, 15.761 | 242.2, 15.988 | 313.6, 16.149 | 398.0, 16.160 |
| 2 | 78.8, 15.656 | 155.3, 15.784 | 240.1, 15.942 | 312.0, 16.132 | 394.5, 16.167 |
| 3 | 78.1, 15.676 | 157.0, 15.875 | 247.6, 16.009 | 325.3, 16.112 | 399.6, 16.153 |
| 4 | 81.3, 15.647 | 155.9, 15.836 | 237.6, 16.069 | 316.1, 16.182 | 381.5, 16.139 |
| 5 | 78.6, 15.756 | 157.5, 15.837 | 229.2, 15.920 | 308.8, 16.105 | 393.6, 16.070 |
| 6 | 79.4, 15.713 | 159.4, 15.812 | 227.6, 16.007 | 306.3, 16.003 | 395.4, 16.111 |
| 7 | 79.6, 15.647 | 160.3, 15.852 | 235.0, 15.903 | 308.6, 16.072 | 407.1, 16.142 |
| 8 | 79.2, 15.643 | 161.2, 15.873 | 239.9, 15.899 | 314.0, 16.100 | 412.5, 16.143 |
| 9 | 78.2, 15.676 | 158.4, 15.742 | 237.7, 15.936 | 316.1, 16.088 | 397.6, 16.182 |
| 10 | 79.0, 15.681 | 161.5, 15.748 | 237.7, 15.991 | 299.9, 15.967 | 394.8, 16.122 |

Straight lines were put through the runs at 300, 600, 900 and 1175 K. They take the two coldest runs, and further ones for as long as the framework stands, no element diffuses and the relaxed frame stays within 3 meV per atom of the coldest's (below). A line's slope is Σ (T − T̄) y / Σ (T − T̄)², where T is the temperature found and Σ (T − T̄)² = 414119 K². With y = ln V, the volume's expansion is 12.711/414119 = 31 ± 2 × 10⁻⁶/K. The same for a, b and c gives 28 ± 2, 3 ± 2 and 5 ± 2 × 10⁻⁶/K. With y the enthalpy in meV, the heat capacity is 112098/414119 = 0.2707 meV/K per atom, or 3.14 ± 0.03 k. The errors are from the blocks' errors, or from the points' scatter about the line where that is larger. These are means over that range with classical nuclei, and a classical harmonic crystal has exactly 3 k.

#### Whether it survives

The last frame of each run was relaxed at 0 K, cell and all. A crystal that only vibrated returns to its starting energy, one that gathered defects ends above it, and an end below it is a lower structure or distortion that this box can hold. The framework counts as standing if the order's mean over the atoms is over 0.2 and some element's is over 0.3.

| T (K) | F order | Pr order | Tb order | Hf order | Mean order | Relaxed energy (meV/atom) | Relaxed V (Å³/atom) | Atoms off their sites |
| --- | --- | --- | --- | --- | --- | --- | --- | --- |
| 300 | 0.95 | 0.99 | 0.99 | 0.99 | 0.96 | 0.0 | 15.568 | 0 |
| 600 | 0.90 | 0.99 | 0.98 | 0.98 | 0.91 | 0.0 | 15.566 | 0 |
| 900 | 0.73 | 0.97 | 0.97 | 0.96 | 0.78 | 0.0 | 15.566 | 111 F |
| 1175 | 0.76 | 0.96 | 0.97 | 0.95 | 0.80 | 2.9 | 15.718 | 12 F |
| 1475 | 0.63 | 0.93 | 0.93 | 0.92 | 0.70 | 9.5 | 15.657 | 68 F |

The framework stood for 50 ps at 300, 600, 900, 1175 and 1475 K. Relaxed at 0 K, the last frame from 300 and 600 K returned to the starting structure. That from 1475 K ended 9.5 meV per atom above the starting structure, with 68 atoms more than 0.7 Å from any starting site of their element, and 1175 K gave a higher state too. That from 900 K ended level with the starting structure, with 111 atoms more than 0.7 Å from any starting site of their element. F changed place at 1475 K without travelling far, whether by hops, by groups that turn or by a part that slid.

#### Thermal motion

The atoms' paths were followed over the last 40 ps of each run.

The mean squared displacement of F, in Å²:

| Time (ps) | 300 K | 600 K | 900 K | 1175 K | 1475 K |
| --- | --- | --- | --- | --- | --- |
| 0.05 | 0.055 | 0.109 | 0.165 | 0.218 | 0.271 |
| 0.10 | 0.105 | 0.209 | 0.321 | 0.426 | 0.528 |
| 0.15 | 0.114 | 0.233 | 0.368 | 0.502 | 0.639 |
| 0.25 | 0.106 | 0.224 | 0.369 | 0.526 | 0.701 |
| 0.45 | 0.088 | 0.189 | 0.321 | 0.481 | 0.671 |
| 0.75 | 0.088 | 0.184 | 0.316 | 0.474 | 0.674 |
| 1.35 | 0.091 | 0.195 | 0.338 | 0.508 | 0.729 |
| 2.30 | 0.090 | 0.194 | 0.346 | 0.515 | 0.773 |
| 4.00 | 0.088 | 0.192 | 0.349 | 0.512 | 0.854 |
| 6.00 | 0.092 | 0.192 | 0.335 | 0.521 | 0.948 |
| 8.00 | 0.091 | 0.191 | 0.348 | 0.523 | 1.024 |
| 10.00 | 0.090 | 0.193 | 0.337 | 0.521 | 1.128 |
| 12.00 | 0.091 | 0.191 | 0.328 | 0.520 | 1.234 |
| 14.00 | 0.091 | 0.197 | 0.336 | 0.517 | 1.264 |
| 16.00 | 0.088 | 0.193 | 0.355 | 0.513 | 1.327 |

The mean squared displacement of Pr, in Å²:

| Time (ps) | 300 K | 600 K | 900 K | 1175 K | 1475 K |
| --- | --- | --- | --- | --- | --- |
| 0.05 | 0.011 | 0.022 | 0.034 | 0.044 | 0.056 |
| 0.10 | 0.027 | 0.055 | 0.086 | 0.115 | 0.148 |
| 0.15 | 0.036 | 0.073 | 0.116 | 0.158 | 0.208 |
| 0.25 | 0.040 | 0.084 | 0.135 | 0.186 | 0.250 |
| 0.45 | 0.033 | 0.072 | 0.120 | 0.180 | 0.257 |
| 0.75 | 0.026 | 0.058 | 0.097 | 0.137 | 0.206 |
| 1.35 | 0.032 | 0.070 | 0.113 | 0.165 | 0.224 |
| 2.30 | 0.028 | 0.065 | 0.109 | 0.156 | 0.216 |
| 4.00 | 0.030 | 0.062 | 0.110 | 0.156 | 0.228 |
| 6.00 | 0.030 | 0.064 | 0.096 | 0.162 | 0.220 |
| 8.00 | 0.033 | 0.067 | 0.114 | 0.151 | 0.231 |
| 10.00 | 0.027 | 0.064 | 0.104 | 0.159 | 0.230 |
| 12.00 | 0.031 | 0.063 | 0.103 | 0.155 | 0.223 |
| 14.00 | 0.031 | 0.063 | 0.103 | 0.163 | 0.227 |
| 16.00 | 0.030 | 0.066 | 0.108 | 0.149 | 0.209 |

The mean squared displacement of Tb, in Å²:

| Time (ps) | 300 K | 600 K | 900 K | 1175 K | 1475 K |
| --- | --- | --- | --- | --- | --- |
| 0.05 | 0.010 | 0.020 | 0.030 | 0.040 | 0.049 |
| 0.10 | 0.025 | 0.051 | 0.079 | 0.108 | 0.134 |
| 0.15 | 0.032 | 0.069 | 0.107 | 0.150 | 0.193 |
| 0.25 | 0.036 | 0.080 | 0.126 | 0.176 | 0.237 |
| 0.45 | 0.030 | 0.072 | 0.117 | 0.171 | 0.247 |
| 0.75 | 0.025 | 0.053 | 0.087 | 0.128 | 0.196 |
| 1.35 | 0.030 | 0.066 | 0.108 | 0.155 | 0.213 |
| 2.30 | 0.026 | 0.061 | 0.101 | 0.146 | 0.211 |
| 4.00 | 0.025 | 0.061 | 0.100 | 0.145 | 0.223 |
| 6.00 | 0.029 | 0.059 | 0.092 | 0.149 | 0.221 |
| 8.00 | 0.027 | 0.065 | 0.106 | 0.151 | 0.224 |
| 10.00 | 0.027 | 0.066 | 0.098 | 0.147 | 0.231 |
| 12.00 | 0.027 | 0.057 | 0.090 | 0.148 | 0.228 |
| 14.00 | 0.029 | 0.060 | 0.099 | 0.145 | 0.233 |
| 16.00 | 0.026 | 0.063 | 0.106 | 0.145 | 0.217 |

The mean squared displacement of Hf, in Å²:

| Time (ps) | 300 K | 600 K | 900 K | 1175 K | 1475 K |
| --- | --- | --- | --- | --- | --- |
| 0.05 | 0.008 | 0.016 | 0.025 | 0.033 | 0.041 |
| 0.10 | 0.022 | 0.045 | 0.069 | 0.092 | 0.115 |
| 0.15 | 0.033 | 0.069 | 0.107 | 0.145 | 0.184 |
| 0.25 | 0.042 | 0.091 | 0.143 | 0.199 | 0.264 |
| 0.45 | 0.029 | 0.067 | 0.109 | 0.158 | 0.228 |
| 0.75 | 0.026 | 0.056 | 0.089 | 0.128 | 0.192 |
| 1.35 | 0.031 | 0.067 | 0.108 | 0.154 | 0.209 |
| 2.30 | 0.026 | 0.062 | 0.102 | 0.145 | 0.201 |
| 4.00 | 0.027 | 0.062 | 0.099 | 0.141 | 0.211 |
| 6.00 | 0.029 | 0.063 | 0.092 | 0.148 | 0.204 |
| 8.00 | 0.029 | 0.062 | 0.104 | 0.142 | 0.207 |
| 10.00 | 0.027 | 0.063 | 0.101 | 0.145 | 0.217 |
| 12.00 | 0.030 | 0.060 | 0.096 | 0.140 | 0.208 |
| 14.00 | 0.029 | 0.061 | 0.102 | 0.145 | 0.208 |
| 16.00 | 0.027 | 0.066 | 0.103 | 0.138 | 0.198 |

U is the variance of an atom's position along one direction, for the atoms that kept to one site, with their mean position over each picosecond within 1 Å of it, and B = 8π²U is the thermal factor that diffraction would measure. Their errors are from the scatter among copies of one site, and from how far the run was off its temperature, and are doubled, since the copies don't move independently. The counts and the furthest move compare an atom's mean position in the last picosecond with that in the first, so they leave out vibration and fast turning. D is a sixth of the slope of the mean squared displacement, between a tenth and four tenths of the run. It is resolved if it's over three times its error, from resampling the atoms, and ten atoms went beyond 2 Å, or if it's over twice its error and five went beyond 6 Å. The element then diffuses if two went beyond 6 Å, and otherwise D is an upper limit. Short of that, it changes place if any atom went beyond 2 Å, and strays if over a quarter of its atoms didn't keep to one site. Otherwise it vibrates, off its site if half its atoms ended over 0.5 Å from any.

| T (K) | Element | Atoms | Kept one site | Median from a site (Å) | U (Å²) | B (Å²) | Over 2 Å | Over 6 Å | Furthest (Å) | D (cm²/s) | Verdict |
| --- | --- | --- | --- | --- | --- | --- | --- | --- | --- | --- | --- |
| 300 | F | 336 | 336 | 0.04 | 0.0152 ± 0.0003 | 1.20 ± 0.03 | 0 | 0 | 0.1 | not resolved | vibrates |
| 300 | Pr | 24 | 24 | 0.02 | 0.0051 ± 0.0002 | 0.40 ± 0.01 | 0 | 0 | 0.0 | not resolved | vibrates |
| 300 | Tb | 24 | 24 | 0.02 | 0.0046 ± 0.0001 | 0.36 ± 0.01 | 0 | 0 | 0.0 | not resolved | vibrates |
| 300 | Hf | 48 | 48 | 0.02 | 0.0048 ± 0.0001 | 0.38 ± 0.01 | 0 | 0 | 0.0 | not resolved | vibrates |
| 600 | F | 336 | 336 | 0.08 | 0.0320 ± 0.0003 | 2.53 ± 0.02 | 0 | 0 | 0.3 | not resolved | vibrates |
| 600 | Pr | 24 | 24 | 0.02 | 0.0109 ± 0.0003 | 0.86 ± 0.03 | 0 | 0 | 0.1 | not resolved | vibrates |
| 600 | Tb | 24 | 24 | 0.03 | 0.0104 ± 0.0002 | 0.82 ± 0.02 | 0 | 0 | 0.1 | not resolved | vibrates |
| 600 | Hf | 48 | 48 | 0.03 | 0.0104 ± 0.0002 | 0.82 ± 0.02 | 0 | 0 | 0.1 | not resolved | vibrates |
| 900 | F | 336 | 288 | 0.50 | 0.0534 ± 0.0006 | 4.22 ± 0.05 | 0 | 0 | 0.5 | not resolved | vibrates |
| 900 | Pr | 24 | 24 | 0.10 | 0.0178 ± 0.0004 | 1.41 ± 0.03 | 0 | 0 | 0.1 | not resolved | vibrates |
| 900 | Tb | 24 | 24 | 0.07 | 0.0167 ± 0.0003 | 1.32 ± 0.03 | 0 | 0 | 0.1 | not resolved | vibrates |
| 900 | Hf | 48 | 48 | 0.07 | 0.0167 ± 0.0003 | 1.32 ± 0.03 | 0 | 0 | 0.1 | not resolved | vibrates |
| 1175 | F | 336 | 295 | 0.21 | 0.0769 ± 0.0015 | 6.07 ± 0.12 | 0 | 0 | 1.2 | not resolved | vibrates |
| 1175 | Pr | 24 | 24 | 0.07 | 0.0257 ± 0.0007 | 2.03 ± 0.06 | 0 | 0 | 0.1 | not resolved | vibrates |
| 1175 | Tb | 24 | 24 | 0.07 | 0.0240 ± 0.0007 | 1.90 ± 0.06 | 0 | 0 | 0.1 | not resolved | vibrates |
| 1175 | Hf | 48 | 48 | 0.05 | 0.0238 ± 0.0006 | 1.88 ± 0.05 | 0 | 0 | 0.1 | not resolved | vibrates |
| 1475 | F | 336 | 237 | 0.32 | 0.0992 ± 0.0018 | 7.83 ± 0.14 | 55 | 0 | 5.2 | at most 6.73e-7 ± 1.09e-7 | changes place |
| 1475 | Pr | 24 | 24 | 0.14 | 0.0372 ± 0.0014 | 2.94 ± 0.11 | 0 | 0 | 0.3 | not resolved | vibrates |
| 1475 | Tb | 24 | 24 | 0.10 | 0.0366 ± 0.0026 | 2.89 ± 0.20 | 0 | 0 | 0.6 | not resolved | vibrates |
| 1475 | Hf | 48 | 48 | 0.12 | 0.0344 ± 0.0011 | 2.72 ± 0.08 | 0 | 0 | 0.5 | not resolved | vibrates |

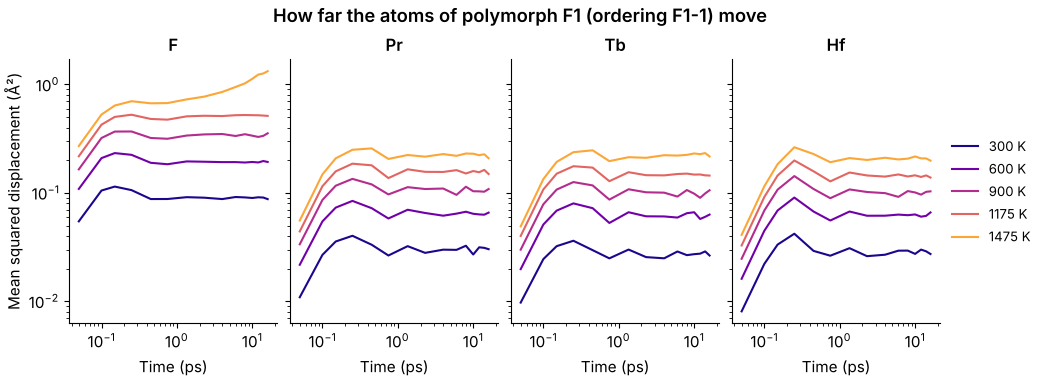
Each element's mean squared displacement against time in polymorph F1 (ordering F1-1), with no defects put in. A level line is bounded motion, such as vibration or a group's turning, and one that keeps rising is hopping, diffusion or the sliding of layers or chains.

#### Radial distributions

g(r) is the density of one element's atoms at a distance r from another's, over their mean density. It was gathered in the mean cell in steps of 0.05 Å, and is printed in steps of 0.1 Å from the first that isn't empty.

At 300 K:

| r (Å) | F–F | F–Pr | F–Tb | F–Hf | Pr–Pr | Pr–Tb | Pr–Hf | Tb–Tb | Tb–Hf | Hf–Hf |
| --- | --- | --- | --- | --- | --- | --- | --- | --- | --- | --- |
| 1.85 | 0 | 0 | 0 | 0.10 | 0 | 0 | 0 | 0 | 0 | 0 |
| 1.95 | 0 | 0 | 0 | 11.93 | 0 | 0 | 0 | 0 | 0 | 0 |
| 2.05 | 0 | 0 | 0.12 | 11.64 | 0 | 0 | 0 | 0 | 0 | 0 |
| 2.15 | 0 | 0.56 | 2.95 | 0.34 | 0 | 0 | 0 | 0 | 0 | 0 |
| 2.25 | 0 | 4.42 | 9.42 | 0 | 0 | 0 | 0 | 0 | 0 | 0 |
| 2.35 | 0.01 | 8.92 | 8.66 | 0 | 0 | 0 | 0 | 0 | 0 | 0 |
| 2.45 | 0.13 | 6.76 | 2.69 | 0 | 0 | 0 | 0 | 0 | 0 | 0 |
| 2.55 | 0.74 | 1.76 | 0.36 | 0 | 0 | 0 | 0 | 0 | 0 | 0 |
| 2.65 | 2.21 | 0.28 | 0.03 | 0 | 0 | 0 | 0 | 0 | 0 | 0 |
| 2.75 | 3.91 | 0.01 | 0 | 0 | 0 | 0 | 0 | 0 | 0 | 0 |
| 2.85 | 4.10 | 0 | 0 | 0 | 0 | 0 | 0 | 0 | 0 | 0 |
| 2.95 | 2.77 | 0 | 0 | 0 | 0 | 0 | 0 | 0 | 0 | 0 |
| 3.05 | 1.44 | 0 | 0 | 0 | 0 | 0 | 0 | 0 | 0 | 0 |
| 3.15 | 0.75 | 0 | 0 | 0.02 | 0 | 0 | 0 | 0 | 0 | 0 |
| 3.25 | 0.58 | 0 | 0 | 0.09 | 0 | 0 | 0 | 0 | 0 | 0 |
| 3.35 | 0.56 | 0 | 0 | 0.19 | 0 | 0 | 0 | 0 | 0 | 0 |
| 3.45 | 0.56 | 0 | 0 | 0.34 | 0 | 0 | 0 | 0 | 0 | 0 |
| 3.55 | 0.52 | 0.01 | 0 | 0.45 | 0 | 0 | 0 | 0 | 0 | 0 |
| 3.65 | 0.46 | 0.05 | 0.02 | 0.49 | 0 | 0 | 0 | 0 | 0 | 0 |
| 3.75 | 0.40 | 0.19 | 0.10 | 0.59 | 0 | 0 | 0 | 0 | 0 | 0 |
| 3.85 | 0.41 | 0.39 | 0.32 | 0.85 | 0 | 0 | 0 | 0 | 0.07 | 0 |
| 3.95 | 0.86 | 0.68 | 0.68 | 1.16 | 0 | 0 | 0 | 0 | 0.96 | 0 |
| 4.05 | 0.86 | 0.91 | 1.04 | 1.44 | 0 | 0 | 0.95 | 0.02 | 5.21 | 0 |
| 4.15 | 0.68 | 1.14 | 1.40 | 1.60 | 0.95 | 0 | 6.30 | 2.05 | 11.01 | 0 |
| 4.25 | 0.93 | 1.31 | 1.65 | 1.67 | 6.69 | 0 | 13.79 | 10.72 | 13.37 | 0 |
| 4.35 | 1.23 | 1.39 | 1.66 | 1.77 | 11.44 | 0 | 11.86 | 9.33 | 6.35 | 0 |
| 4.45 | 1.26 | 1.43 | 1.58 | 1.80 | 4.40 | 0 | 3.52 | 2.07 | 0.96 | 0 |
| 4.55 | 1.16 | 1.52 | 1.48 | 1.81 | 0.40 | 0 | 0.29 | 0.09 | 0.09 | 0 |
| 4.65 | 1.06 | 1.69 | 1.59 | 1.64 | 0 | 0 | 0 | 0 | 0 | 0 |
| 4.75 | 1.01 | 1.93 | 1.85 | 1.27 | 0 | 0 | 0 | 0 | 0 | 0 |
| 4.85 | 0.97 | 2.03 | 2.29 | 1.01 | 0 | 0 | 0 | 0 | 0 | 0 |
| 4.95 | 0.95 | 2.08 | 2.38 | 0.82 | 0 | 0 | 0 | 0 | 0 | 0 |
| 5.05 | 0.96 | 1.93 | 1.98 | 0.66 | 0 | 0 | 0 | 0 | 0 | 0 |
| 5.15 | 1.00 | 1.45 | 1.18 | 0.57 | 0 | 0 | 0 | 0 | 0 | 0.15 |
| 5.25 | 1.12 | 0.82 | 0.48 | 0.50 | 0 | 0 | 0 | 0 | 0 | 1.15 |
| 5.35 | 1.21 | 0.44 | 0.29 | 0.47 | 0.01 | 0 | 0 | 0 | 0.02 | 4.05 |
| 5.45 | 1.32 | 0.29 | 0.29 | 0.48 | 0.48 | 0 | 0.07 | 0.30 | 0.15 | 6.51 |
| 5.55 | 1.35 | 0.29 | 0.25 | 0.58 | 2.05 | 0 | 0.38 | 1.99 | 0.82 | 6.69 |
| 5.65 | 1.28 | 0.24 | 0.19 | 0.78 | 4.49 | 0 | 1.04 | 4.48 | 1.34 | 5.49 |
| 5.75 | 1.11 | 0.20 | 0.19 | 1.09 | 4.25 | 0.01 | 1.28 | 4.85 | 0.96 | 3.63 |
| 5.85 | 0.91 | 0.31 | 0.40 | 1.48 | 1.96 | 0.14 | 0.53 | 1.86 | 0.20 | 1.55 |
| 5.95 | 0.77 | 0.59 | 0.77 | 1.73 | 0.54 | 0.95 | 0.12 | 0.28 | 0.02 | 1.06 |

At 600 K:

| r (Å) | F–F | F–Pr | F–Tb | F–Hf | Pr–Pr | Pr–Tb | Pr–Hf | Tb–Tb | Tb–Hf | Hf–Hf |
| --- | --- | --- | --- | --- | --- | --- | --- | --- | --- | --- |
| 1.85 | 0 | 0 | 0 | 0.77 | 0 | 0 | 0 | 0 | 0 | 0 |
| 1.95 | 0 | 0 | 0.01 | 11.00 | 0 | 0 | 0 | 0 | 0 | 0 |
| 2.05 | 0 | 0.05 | 0.45 | 10.67 | 0 | 0 | 0 | 0 | 0 | 0 |
| 2.15 | 0 | 1.26 | 3.81 | 1.60 | 0 | 0 | 0 | 0 | 0 | 0 |
| 2.25 | 0.02 | 4.63 | 7.87 | 0.07 | 0 | 0 | 0 | 0 | 0 | 0 |
| 2.35 | 0.10 | 7.20 | 6.98 | 0 | 0 | 0 | 0 | 0 | 0 | 0 |
| 2.45 | 0.43 | 5.89 | 3.49 | 0 | 0 | 0 | 0 | 0 | 0 | 0 |
| 2.55 | 1.22 | 2.64 | 1.22 | 0 | 0 | 0 | 0 | 0 | 0 | 0 |
| 2.65 | 2.34 | 0.77 | 0.29 | 0 | 0 | 0 | 0 | 0 | 0 | 0 |
| 2.75 | 3.20 | 0.22 | 0.05 | 0 | 0 | 0 | 0 | 0 | 0 | 0 |
| 2.85 | 3.18 | 0.06 | 0.02 | 0 | 0 | 0 | 0 | 0 | 0 | 0 |
| 2.95 | 2.58 | 0.01 | 0 | 0.01 | 0 | 0 | 0 | 0 | 0 | 0 |
| 3.05 | 1.65 | 0 | 0 | 0.02 | 0 | 0 | 0 | 0 | 0 | 0 |
| 3.15 | 1.06 | 0 | 0 | 0.05 | 0 | 0 | 0 | 0 | 0 | 0 |
| 3.25 | 0.74 | 0 | 0 | 0.13 | 0 | 0 | 0 | 0 | 0 | 0 |
| 3.35 | 0.60 | 0 | 0 | 0.20 | 0 | 0 | 0 | 0 | 0 | 0 |
| 3.45 | 0.57 | 0.02 | 0 | 0.32 | 0 | 0 | 0 | 0 | 0 | 0 |
| 3.55 | 0.51 | 0.04 | 0.01 | 0.45 | 0 | 0 | 0 | 0 | 0 | 0 |
| 3.65 | 0.48 | 0.09 | 0.05 | 0.53 | 0 | 0 | 0 | 0 | 0 | 0 |
| 3.75 | 0.45 | 0.19 | 0.13 | 0.65 | 0 | 0 | 0 | 0 | 0.01 | 0 |
| 3.85 | 0.53 | 0.34 | 0.30 | 0.84 | 0 | 0 | 0.01 | 0 | 0.15 | 0 |
| 3.95 | 0.85 | 0.60 | 0.57 | 1.07 | 0 | 0 | 0.28 | 0.02 | 1.35 | 0 |
| 4.05 | 0.88 | 0.80 | 0.92 | 1.29 | 0.16 | 0 | 1.77 | 0.18 | 5.26 | 0 |
| 4.15 | 0.79 | 1.05 | 1.26 | 1.44 | 1.24 | 0 | 6.11 | 2.22 | 10.24 | 0 |
| 4.25 | 0.95 | 1.27 | 1.56 | 1.64 | 5.15 | 0 | 11.26 | 6.24 | 11.40 | 0 |
| 4.35 | 1.10 | 1.43 | 1.64 | 1.74 | 8.29 | 0 | 10.98 | 8.86 | 6.93 | 0 |
| 4.45 | 1.15 | 1.54 | 1.76 | 1.82 | 6.25 | 0 | 4.95 | 5.30 | 2.26 | 0 |
| 4.55 | 1.13 | 1.68 | 1.77 | 1.77 | 2.24 | 0 | 1.33 | 1.08 | 0.49 | 0 |
| 4.65 | 1.07 | 1.81 | 1.87 | 1.55 | 0.35 | 0 | 0.17 | 0.18 | 0.06 | 0 |
| 4.75 | 1.01 | 1.99 | 1.93 | 1.32 | 0.05 | 0 | 0.02 | 0 | 0.01 | 0 |
| 4.85 | 0.99 | 1.96 | 2.15 | 1.11 | 0 | 0 | 0 | 0 | 0 | 0 |
| 4.95 | 0.98 | 1.90 | 2.03 | 0.90 | 0 | 0 | 0 | 0 | 0 | 0.01 |
| 5.05 | 1.00 | 1.72 | 1.66 | 0.76 | 0 | 0 | 0 | 0 | 0 | 0.08 |
| 5.15 | 1.04 | 1.35 | 1.16 | 0.64 | 0.01 | 0 | 0 | 0 | 0 | 0.49 |
| 5.25 | 1.10 | 0.92 | 0.70 | 0.54 | 0.05 | 0 | 0.01 | 0 | 0.04 | 1.49 |
| 5.35 | 1.17 | 0.56 | 0.41 | 0.48 | 0.12 | 0 | 0.04 | 0.03 | 0.20 | 3.56 |
| 5.45 | 1.22 | 0.36 | 0.28 | 0.52 | 0.49 | 0 | 0.19 | 0.38 | 0.42 | 5.48 |
| 5.55 | 1.22 | 0.27 | 0.24 | 0.60 | 1.43 | 0 | 0.55 | 1.26 | 0.77 | 5.90 |
| 5.65 | 1.18 | 0.28 | 0.23 | 0.82 | 2.63 | 0.02 | 0.95 | 3.05 | 0.93 | 4.73 |
| 5.75 | 1.06 | 0.29 | 0.28 | 1.04 | 3.54 | 0.20 | 0.85 | 3.79 | 0.71 | 3.97 |
| 5.85 | 0.96 | 0.42 | 0.42 | 1.35 | 2.96 | 0.73 | 0.60 | 3.07 | 0.35 | 2.77 |
| 5.95 | 0.88 | 0.64 | 0.75 | 1.60 | 1.73 | 1.73 | 0.22 | 1.57 | 0.12 | 1.95 |

At 900 K:

| r (Å) | F–F | F–Pr | F–Tb | F–Hf | Pr–Pr | Pr–Tb | Pr–Hf | Tb–Tb | Tb–Hf | Hf–Hf |
| --- | --- | --- | --- | --- | --- | --- | --- | --- | --- | --- |
| 1.75 | 0 | 0 | 0 | 0.01 | 0 | 0 | 0 | 0 | 0 | 0 |
| 1.85 | 0 | 0 | 0 | 1.57 | 0 | 0 | 0 | 0 | 0 | 0 |
| 1.95 | 0 | 0 | 0.04 | 10.11 | 0 | 0 | 0 | 0 | 0 | 0 |
| 2.05 | 0 | 0.21 | 0.99 | 9.50 | 0 | 0 | 0 | 0 | 0 | 0 |
| 2.15 | 0.01 | 1.71 | 4.23 | 2.68 | 0 | 0 | 0 | 0 | 0 | 0 |
| 2.25 | 0.05 | 4.72 | 6.79 | 0.33 | 0 | 0 | 0 | 0 | 0 | 0 |
| 2.35 | 0.26 | 6.14 | 5.84 | 0.03 | 0 | 0 | 0 | 0 | 0 | 0 |
| 2.45 | 0.75 | 5.02 | 3.56 | 0 | 0 | 0 | 0 | 0 | 0 | 0 |
| 2.55 | 1.45 | 2.80 | 1.65 | 0 | 0 | 0 | 0 | 0 | 0 | 0 |
| 2.65 | 2.24 | 1.30 | 0.74 | 0 | 0 | 0 | 0 | 0 | 0 | 0 |
| 2.75 | 2.76 | 0.55 | 0.21 | 0.01 | 0 | 0 | 0 | 0 | 0 | 0 |
| 2.85 | 2.73 | 0.19 | 0.11 | 0.01 | 0 | 0 | 0 | 0 | 0 | 0 |
| 2.95 | 2.31 | 0.06 | 0.03 | 0.02 | 0 | 0 | 0 | 0 | 0 | 0 |
| 3.05 | 1.69 | 0.03 | 0.01 | 0.04 | 0 | 0 | 0 | 0 | 0 | 0 |
| 3.15 | 1.21 | 0.01 | 0 | 0.08 | 0 | 0 | 0 | 0 | 0 | 0 |
| 3.25 | 0.87 | 0.01 | 0 | 0.13 | 0 | 0 | 0 | 0 | 0 | 0 |
| 3.35 | 0.68 | 0.01 | 0 | 0.24 | 0 | 0 | 0 | 0 | 0 | 0 |
| 3.45 | 0.58 | 0.01 | 0.01 | 0.31 | 0 | 0 | 0 | 0 | 0 | 0 |
| 3.55 | 0.52 | 0.06 | 0.04 | 0.43 | 0 | 0 | 0 | 0 | 0 | 0 |
| 3.65 | 0.51 | 0.11 | 0.07 | 0.52 | 0 | 0 | 0 | 0 | 0.01 | 0 |
| 3.75 | 0.50 | 0.17 | 0.17 | 0.69 | 0 | 0 | 0.01 | 0 | 0.12 | 0 |
| 3.85 | 0.63 | 0.32 | 0.30 | 0.82 | 0 | 0 | 0.09 | 0 | 0.41 | 0 |
| 3.95 | 0.85 | 0.53 | 0.55 | 1.01 | 0.07 | 0 | 0.43 | 0.05 | 1.81 | 0 |
| 4.05 | 0.92 | 0.72 | 0.81 | 1.20 | 0.30 | 0 | 2.21 | 0.32 | 5.03 | 0 |
| 4.15 | 0.88 | 0.97 | 1.18 | 1.40 | 1.15 | 0 | 5.67 | 2.27 | 9.08 | 0 |
| 4.25 | 0.95 | 1.22 | 1.44 | 1.53 | 3.20 | 0 | 9.64 | 5.18 | 10.36 | 0 |
| 4.35 | 1.03 | 1.41 | 1.61 | 1.72 | 6.28 | 0 | 9.98 | 6.74 | 6.78 | 0 |
| 4.45 | 1.10 | 1.64 | 1.82 | 1.76 | 6.45 | 0 | 5.91 | 5.80 | 3.32 | 0 |
| 4.55 | 1.09 | 1.81 | 1.92 | 1.72 | 3.99 | 0 | 2.26 | 2.60 | 1.01 | 0 |
| 4.65 | 1.05 | 1.94 | 1.99 | 1.54 | 1.65 | 0 | 0.63 | 0.69 | 0.31 | 0 |
| 4.75 | 1.02 | 1.94 | 2.03 | 1.38 | 0.32 | 0 | 0.16 | 0.25 | 0.07 | 0.01 |
| 4.85 | 1.00 | 1.93 | 2.01 | 1.17 | 0.05 | 0 | 0.02 | 0.03 | 0.02 | 0.02 |
| 4.95 | 1.01 | 1.77 | 1.84 | 0.96 | 0.02 | 0 | 0 | 0.03 | 0 | 0.05 |
| 5.05 | 1.02 | 1.57 | 1.51 | 0.82 | 0.02 | 0 | 0 | 0 | 0 | 0.24 |
| 5.15 | 1.05 | 1.34 | 1.17 | 0.68 | 0.01 | 0 | 0 | 0.01 | 0.02 | 0.71 |
| 5.25 | 1.07 | 0.96 | 0.78 | 0.58 | 0.07 | 0 | 0.03 | 0.01 | 0.10 | 1.69 |
| 5.35 | 1.13 | 0.67 | 0.50 | 0.54 | 0.19 | 0 | 0.13 | 0.07 | 0.21 | 3.13 |
| 5.45 | 1.15 | 0.45 | 0.33 | 0.58 | 0.51 | 0 | 0.24 | 0.37 | 0.46 | 4.57 |
| 5.55 | 1.15 | 0.32 | 0.27 | 0.67 | 1.23 | 0.04 | 0.49 | 1.26 | 0.70 | 5.00 |
| 5.65 | 1.11 | 0.31 | 0.27 | 0.82 | 2.40 | 0.17 | 0.62 | 2.28 | 0.77 | 4.81 |
| 5.75 | 1.05 | 0.35 | 0.33 | 1.02 | 2.47 | 0.41 | 0.76 | 2.87 | 0.66 | 4.22 |
| 5.85 | 0.97 | 0.47 | 0.52 | 1.25 | 2.71 | 0.97 | 0.62 | 3.23 | 0.37 | 3.34 |
| 5.95 | 0.93 | 0.65 | 0.81 | 1.48 | 2.24 | 1.79 | 0.34 | 2.07 | 0.19 | 2.38 |

At 1175 K:

| r (Å) | F–F | F–Pr | F–Tb | F–Hf | Pr–Pr | Pr–Tb | Pr–Hf | Tb–Tb | Tb–Hf | Hf–Hf |
| --- | --- | --- | --- | --- | --- | --- | --- | --- | --- | --- |
| 1.75 | 0 | 0 | 0 | 0.04 | 0 | 0 | 0 | 0 | 0 | 0 |
| 1.85 | 0 | 0 | 0 | 2.09 | 0 | 0 | 0 | 0 | 0 | 0 |
| 1.95 | 0 | 0.01 | 0.11 | 9.31 | 0 | 0 | 0 | 0 | 0 | 0 |
| 2.05 | 0 | 0.46 | 1.34 | 8.80 | 0 | 0 | 0 | 0 | 0 | 0 |
| 2.15 | 0.02 | 1.98 | 4.00 | 3.25 | 0 | 0 | 0 | 0 | 0 | 0 |
| 2.25 | 0.13 | 4.40 | 6.02 | 0.69 | 0 | 0 | 0 | 0 | 0 | 0 |
| 2.35 | 0.42 | 5.30 | 5.51 | 0.11 | 0 | 0 | 0 | 0 | 0 | 0 |
| 2.45 | 0.91 | 4.55 | 3.45 | 0.02 | 0 | 0 | 0 | 0 | 0 | 0 |
| 2.55 | 1.60 | 3.14 | 1.99 | 0.01 | 0 | 0 | 0 | 0 | 0 | 0 |
| 2.65 | 2.16 | 1.48 | 0.87 | 0.01 | 0 | 0 | 0 | 0 | 0 | 0 |
| 2.75 | 2.43 | 0.73 | 0.42 | 0.01 | 0 | 0 | 0 | 0 | 0 | 0 |
| 2.85 | 2.42 | 0.34 | 0.18 | 0.02 | 0 | 0 | 0 | 0 | 0 | 0 |
| 2.95 | 2.10 | 0.14 | 0.10 | 0.04 | 0 | 0 | 0 | 0 | 0 | 0 |
| 3.05 | 1.68 | 0.08 | 0.04 | 0.07 | 0 | 0 | 0 | 0 | 0 | 0 |
| 3.15 | 1.27 | 0.02 | 0.02 | 0.10 | 0 | 0 | 0 | 0 | 0 | 0 |
| 3.25 | 0.98 | 0.02 | 0.02 | 0.16 | 0 | 0 | 0 | 0 | 0 | 0 |
| 3.35 | 0.76 | 0.03 | 0.02 | 0.25 | 0 | 0 | 0 | 0 | 0 | 0 |
| 3.45 | 0.62 | 0.04 | 0.03 | 0.32 | 0 | 0 | 0 | 0 | 0 | 0 |
| 3.55 | 0.55 | 0.07 | 0.07 | 0.43 | 0 | 0 | 0 | 0 | 0 | 0 |
| 3.65 | 0.54 | 0.12 | 0.12 | 0.53 | 0 | 0 | 0.01 | 0 | 0.03 | 0 |
| 3.75 | 0.56 | 0.22 | 0.22 | 0.67 | 0 | 0 | 0.05 | 0 | 0.16 | 0 |
| 3.85 | 0.69 | 0.33 | 0.37 | 0.83 | 0 | 0 | 0.15 | 0.05 | 0.76 | 0 |
| 3.95 | 0.87 | 0.47 | 0.59 | 0.96 | 0.12 | 0 | 0.72 | 0.05 | 2.14 | 0 |
| 4.05 | 0.93 | 0.67 | 0.80 | 1.17 | 0.30 | 0 | 2.45 | 0.47 | 5.20 | 0 |
| 4.15 | 0.91 | 0.96 | 1.09 | 1.36 | 1.14 | 0 | 5.51 | 1.69 | 7.95 | 0 |
| 4.25 | 0.94 | 1.21 | 1.38 | 1.50 | 2.67 | 0 | 8.75 | 4.39 | 8.75 | 0 |
| 4.35 | 1.01 | 1.41 | 1.57 | 1.59 | 4.73 | 0 | 8.80 | 6.23 | 7.00 | 0 |
| 4.45 | 1.06 | 1.68 | 1.79 | 1.67 | 5.80 | 0 | 6.14 | 5.32 | 3.86 | 0 |
| 4.55 | 1.05 | 1.86 | 1.89 | 1.68 | 4.42 | 0 | 2.90 | 3.45 | 1.72 | 0 |
| 4.65 | 1.06 | 1.92 | 1.97 | 1.59 | 2.83 | 0 | 1.14 | 1.41 | 0.58 | 0 |
| 4.75 | 1.01 | 1.91 | 1.99 | 1.38 | 0.82 | 0 | 0.35 | 0.53 | 0.20 | 0.03 |
| 4.85 | 1.02 | 1.88 | 1.95 | 1.20 | 0.34 | 0 | 0.12 | 0.21 | 0.08 | 0.04 |
| 4.95 | 1.01 | 1.76 | 1.72 | 0.99 | 0.09 | 0 | 0.03 | 0.02 | 0.02 | 0.13 |
| 5.05 | 1.03 | 1.50 | 1.49 | 0.85 | 0.01 | 0 | 0.01 | 0.01 | 0.02 | 0.32 |
| 5.15 | 1.04 | 1.25 | 1.14 | 0.72 | 0.03 | 0 | 0.03 | 0.01 | 0.06 | 0.87 |
| 5.25 | 1.05 | 0.97 | 0.84 | 0.64 | 0.07 | 0 | 0.08 | 0.10 | 0.18 | 1.75 |
| 5.35 | 1.11 | 0.71 | 0.62 | 0.62 | 0.24 | 0.02 | 0.18 | 0.15 | 0.32 | 3.12 |
| 5.45 | 1.10 | 0.52 | 0.43 | 0.63 | 0.39 | 0.03 | 0.27 | 0.44 | 0.43 | 3.85 |
| 5.55 | 1.10 | 0.39 | 0.32 | 0.71 | 1.03 | 0.10 | 0.46 | 1.02 | 0.62 | 4.59 |
| 5.65 | 1.07 | 0.35 | 0.32 | 0.87 | 1.91 | 0.41 | 0.60 | 1.61 | 0.60 | 4.55 |
| 5.75 | 1.03 | 0.41 | 0.40 | 1.01 | 2.23 | 0.78 | 0.69 | 2.51 | 0.57 | 3.91 |
| 5.85 | 0.98 | 0.50 | 0.56 | 1.19 | 2.47 | 1.32 | 0.49 | 2.49 | 0.47 | 3.52 |
| 5.95 | 0.94 | 0.69 | 0.80 | 1.39 | 2.17 | 1.81 | 0.37 | 2.33 | 0.21 | 2.69 |

At 1475 K:

| r (Å) | F–F | F–Pr | F–Tb | F–Hf | Pr–Pr | Pr–Tb | Pr–Hf | Tb–Tb | Tb–Hf | Hf–Hf |
| --- | --- | --- | --- | --- | --- | --- | --- | --- | --- | --- |
| 1.75 | 0 | 0 | 0 | 0.15 | 0 | 0 | 0 | 0 | 0 | 0 |
| 1.85 | 0 | 0 | 0.02 | 2.60 | 0 | 0 | 0 | 0 | 0 | 0 |
| 1.95 | 0 | 0.04 | 0.24 | 8.27 | 0 | 0 | 0 | 0 | 0 | 0 |
| 2.05 | 0.01 | 0.60 | 1.78 | 8.21 | 0 | 0 | 0 | 0 | 0 | 0 |
| 2.15 | 0.07 | 2.35 | 4.19 | 3.68 | 0 | 0 | 0 | 0 | 0 | 0 |
| 2.25 | 0.25 | 4.01 | 5.44 | 1.13 | 0 | 0 | 0 | 0 | 0 | 0 |
| 2.35 | 0.60 | 5.05 | 4.68 | 0.28 | 0 | 0 | 0 | 0 | 0 | 0 |
| 2.45 | 1.10 | 4.01 | 3.28 | 0.07 | 0 | 0 | 0 | 0 | 0 | 0 |
| 2.55 | 1.61 | 2.80 | 1.85 | 0.04 | 0 | 0 | 0 | 0 | 0 | 0 |
| 2.65 | 1.97 | 1.66 | 1.03 | 0.03 | 0 | 0 | 0 | 0 | 0 | 0 |
| 2.75 | 2.21 | 0.89 | 0.54 | 0.03 | 0 | 0 | 0 | 0 | 0 | 0 |
| 2.85 | 2.20 | 0.53 | 0.34 | 0.03 | 0 | 0 | 0 | 0 | 0 | 0 |
| 2.95 | 1.95 | 0.28 | 0.17 | 0.05 | 0 | 0 | 0 | 0 | 0 | 0 |
| 3.05 | 1.63 | 0.18 | 0.11 | 0.06 | 0 | 0 | 0 | 0 | 0 | 0 |
| 3.15 | 1.30 | 0.10 | 0.07 | 0.13 | 0 | 0 | 0 | 0 | 0 | 0 |
| 3.25 | 1.03 | 0.09 | 0.05 | 0.15 | 0 | 0 | 0 | 0 | 0.01 | 0 |
| 3.35 | 0.83 | 0.08 | 0.07 | 0.23 | 0 | 0 | 0 | 0 | 0.01 | 0 |
| 3.45 | 0.71 | 0.07 | 0.07 | 0.31 | 0 | 0 | 0.01 | 0 | 0.03 | 0 |
| 3.55 | 0.60 | 0.11 | 0.13 | 0.43 | 0 | 0 | 0.02 | 0 | 0.07 | 0 |
| 3.65 | 0.59 | 0.19 | 0.17 | 0.54 | 0 | 0 | 0.10 | 0 | 0.18 | 0 |
| 3.75 | 0.59 | 0.26 | 0.31 | 0.65 | 0 | 0 | 0.17 | 0.03 | 0.42 | 0 |
| 3.85 | 0.75 | 0.40 | 0.47 | 0.83 | 0.03 | 0 | 0.56 | 0 | 1.14 | 0 |
| 3.95 | 0.87 | 0.54 | 0.62 | 0.98 | 0.20 | 0 | 1.23 | 0.30 | 2.66 | 0 |
| 4.05 | 0.93 | 0.72 | 0.90 | 1.13 | 0.51 | 0 | 3.00 | 0.82 | 4.93 | 0 |
| 4.15 | 0.93 | 0.96 | 1.10 | 1.32 | 1.49 | 0 | 5.55 | 1.83 | 7.33 | 0 |
| 4.25 | 0.96 | 1.15 | 1.39 | 1.45 | 2.60 | 0 | 7.59 | 3.67 | 7.88 | 0 |
| 4.35 | 0.99 | 1.38 | 1.52 | 1.58 | 4.37 | 0 | 7.29 | 4.76 | 6.43 | 0.01 |
| 4.45 | 1.02 | 1.57 | 1.68 | 1.59 | 4.52 | 0 | 5.59 | 4.48 | 3.86 | 0 |
| 4.55 | 1.02 | 1.64 | 1.91 | 1.59 | 3.93 | 0 | 3.27 | 3.28 | 1.85 | 0 |
| 4.65 | 1.02 | 1.84 | 1.86 | 1.52 | 2.95 | 0 | 1.49 | 1.77 | 1.06 | 0.01 |
| 4.75 | 1.01 | 1.83 | 1.89 | 1.37 | 1.23 | 0 | 0.83 | 0.92 | 0.38 | 0.06 |
| 4.85 | 1.03 | 1.83 | 1.75 | 1.24 | 0.77 | 0 | 0.33 | 0.51 | 0.19 | 0.06 |
| 4.95 | 1.01 | 1.70 | 1.58 | 1.03 | 0.38 | 0 | 0.13 | 0.33 | 0.12 | 0.25 |
| 5.05 | 1.03 | 1.46 | 1.42 | 0.91 | 0.27 | 0 | 0.04 | 0.24 | 0.08 | 0.56 |
| 5.15 | 1.05 | 1.24 | 1.15 | 0.78 | 0.15 | 0.01 | 0.10 | 0.38 | 0.07 | 1.03 |
| 5.25 | 1.08 | 1.02 | 0.90 | 0.69 | 0.15 | 0.04 | 0.08 | 0.27 | 0.18 | 2.07 |
| 5.35 | 1.07 | 0.80 | 0.69 | 0.70 | 0.43 | 0.04 | 0.17 | 0.39 | 0.29 | 2.64 |
| 5.45 | 1.08 | 0.63 | 0.53 | 0.71 | 0.75 | 0.19 | 0.28 | 0.67 | 0.39 | 3.49 |
| 5.55 | 1.07 | 0.51 | 0.47 | 0.75 | 1.06 | 0.31 | 0.38 | 1.14 | 0.45 | 4.17 |
| 5.65 | 1.05 | 0.45 | 0.44 | 0.86 | 1.42 | 0.60 | 0.48 | 1.74 | 0.49 | 4.28 |
| 5.75 | 1.02 | 0.48 | 0.51 | 1.01 | 2.05 | 1.05 | 0.56 | 1.83 | 0.49 | 3.88 |
| 5.85 | 0.99 | 0.56 | 0.63 | 1.16 | 1.73 | 1.39 | 0.47 | 2.21 | 0.41 | 3.43 |
| 5.95 | 0.97 | 0.73 | 0.83 | 1.27 | 2.02 | 2.19 | 0.41 | 2.01 | 0.30 | 2.96 |

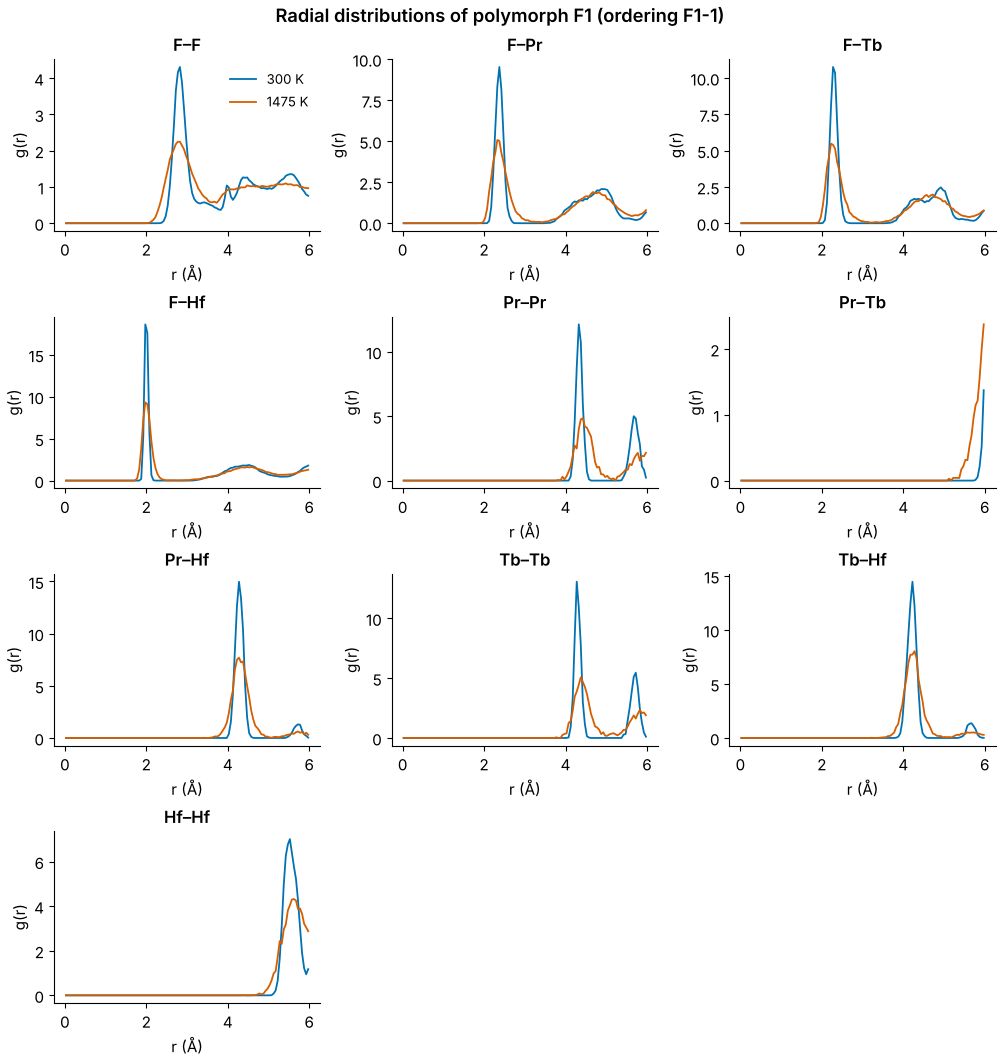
The radial distribution of each pair of elements in polymorph F1 (ordering F1-1), at 300 and 1475 K.

The number of neighbours is the integral of 4πr²ρ g(r) out to the minimum after the first peak, on the finer steps. A peak under 0.8 doesn't count, and a pair is left out unless g(r), smoothed, then falls to under 1 and under 0.6 of the peak within the range gathered.

| T (K) | Pair | Peak (Å) | Height | Minimum (Å) | Of the second round the first | Of the first round the second |
| --- | --- | --- | --- | --- | --- | --- |
| 300 | F–F | 2.83 | 4.3 | 3.80 | 10.37 | 10.37 |
| 600 | F–F | 2.78 | 3.3 | 3.75 | 10.10 | 10.10 |
| 900 | F–F | 2.78 | 2.8 | 3.70 | 9.74 | 9.74 |
| 1175 | F–F | 2.78 | 2.5 | 3.70 | 9.65 | 9.65 |
| 1475 | F–F | 2.83 | 2.2 | 3.65 | 9.41 | 9.41 |
| 300 | F–Pr | 2.38 | 9.5 | 3.05 | 0.57 | 8.00 |
| 600 | F–Pr | 2.38 | 7.3 | 3.20 | 0.57 | 8.00 |
| 900 | F–Pr | 2.38 | 6.3 | 3.30 | 0.57 | 8.00 |
| 1175 | F–Pr | 2.38 | 5.3 | 3.25 | 0.57 | 7.99 |
| 1475 | F–Pr | 2.33 | 5.1 | 3.40 | 0.58 | 8.09 |
| 300 | F–Tb | 2.27 | 10.8 | 2.85 | 0.57 | 8.00 |
| 600 | F–Tb | 2.27 | 8.4 | 3.30 | 0.57 | 8.00 |
| 900 | F–Tb | 2.27 | 7.0 | 3.25 | 0.57 | 8.00 |
| 1175 | F–Tb | 2.27 | 6.2 | 3.30 | 0.57 | 7.99 |
| 1475 | F–Tb | 2.23 | 5.5 | 3.25 | 0.56 | 7.89 |
| 300 | F–Hf | 1.98 | 18.6 | 2.35 | 0.86 | 6.00 |
| 600 | F–Hf | 1.98 | 14.8 | 2.50 | 0.86 | 6.00 |
| 900 | F–Hf | 1.98 | 12.4 | 2.60 | 0.86 | 6.00 |
| 1175 | F–Hf | 1.98 | 11.0 | 2.60 | 0.86 | 6.01 |
| 1475 | F–Hf | 1.98 | 9.3 | 2.80 | 0.87 | 6.10 |
| 300 | Pr–Pr | 4.33 | 12.1 | 4.75 | 2.00 | 2.00 |
| 600 | Pr–Pr | 4.38 | 8.7 | 4.95 | 2.00 | 2.00 |
| 900 | Pr–Pr | 4.42 | 6.9 | 5.15 | 2.00 | 2.00 |
| 1175 | Pr–Pr | 4.48 | 6.1 | 5.15 | 2.00 | 2.00 |
| 1475 | Pr–Pr | 4.42 | 4.8 | 5.20 | 2.02 | 2.02 |
| 300 | Pr–Hf | 4.28 | 15.0 | 4.80 | 6.00 | 3.00 |
| 600 | Pr–Hf | 4.33 | 12.2 | 5.00 | 6.00 | 3.00 |
| 900 | Pr–Hf | 4.33 | 10.8 | 5.05 | 6.00 | 3.00 |
| 1175 | Pr–Hf | 4.33 | 9.3 | 5.05 | 6.00 | 3.00 |
| 1475 | Pr–Hf | 4.28 | 7.7 | 5.10 | 5.99 | 3.00 |
| 300 | Tb–Tb | 4.28 | 13.1 | 4.75 | 2.00 | 2.00 |
| 600 | Tb–Tb | 4.38 | 9.0 | 4.85 | 2.00 | 2.00 |
| 900 | Tb–Tb | 4.38 | 7.4 | 5.15 | 2.00 | 2.00 |
| 1175 | Tb–Tb | 4.38 | 6.3 | 5.05 | 2.00 | 2.00 |
| 1475 | Tb–Tb | 4.38 | 5.1 | 5.05 | 1.92 | 1.92 |
| 300 | Tb–Hf | 4.23 | 14.5 | 4.75 | 6.00 | 3.00 |
| 600 | Tb–Hf | 4.23 | 11.7 | 4.90 | 6.00 | 3.00 |
| 900 | Tb–Hf | 4.28 | 10.6 | 5.00 | 6.00 | 3.00 |
| 1175 | Tb–Hf | 4.23 | 9.3 | 5.00 | 6.00 | 3.00 |
| 1475 | Tb–Hf | 4.28 | 8.0 | 5.10 | 6.01 | 3.00 |

#### Vibrational spectra

Each element's spectrum is the power of the Fourier transform of its velocities, in overlapping windows of 4 ps, with the frequencies corrected for the time step. For comparison the 1296 harmonic modes of the same box were found at 0 K by finite displacements, up to 19.5 THz, and none is imaginary beyond 0.3i THz. The difference between the two is from expansion and anharmonic motion.

The spectrum of F in 1/THz, smoothed by a Gaussian of σ = 0.15 THz, up to 22.4 THz and without the empty rows:

| THz | Harmonic | 300 K | 600 K | 900 K | 1175 K | 1475 K |
| --- | --- | --- | --- | --- | --- | --- |
| 0.12 | 0.002 | 0.000 | 0.000 | 0.000 | 0.001 | 0.001 |
| 0.38 | 0.000 | 0.000 | 0.000 | 0.001 | 0.002 | 0.003 |
| 0.62 | 0.000 | 0.001 | 0.001 | 0.003 | 0.005 | 0.007 |
| 0.88 | 0.002 | 0.004 | 0.005 | 0.007 | 0.011 | 0.015 |
| 1.12 | 0.008 | 0.011 | 0.013 | 0.016 | 0.020 | 0.025 |
| 1.38 | 0.016 | 0.020 | 0.023 | 0.027 | 0.030 | 0.036 |
| 1.62 | 0.029 | 0.031 | 0.034 | 0.038 | 0.041 | 0.047 |
| 1.88 | 0.051 | 0.047 | 0.048 | 0.049 | 0.053 | 0.057 |
| 2.12 | 0.059 | 0.058 | 0.061 | 0.062 | 0.064 | 0.066 |
| 2.38 | 0.066 | 0.066 | 0.072 | 0.075 | 0.075 | 0.075 |
| 2.62 | 0.078 | 0.077 | 0.079 | 0.083 | 0.082 | 0.080 |
| 2.88 | 0.090 | 0.085 | 0.082 | 0.087 | 0.084 | 0.083 |
| 3.12 | 0.085 | 0.083 | 0.084 | 0.088 | 0.084 | 0.086 |
| 3.38 | 0.079 | 0.083 | 0.087 | 0.089 | 0.088 | 0.089 |
| 3.62 | 0.093 | 0.094 | 0.093 | 0.093 | 0.096 | 0.092 |
| 3.88 | 0.115 | 0.103 | 0.099 | 0.097 | 0.101 | 0.095 |
| 4.12 | 0.107 | 0.106 | 0.103 | 0.101 | 0.104 | 0.097 |
| 4.38 | 0.116 | 0.113 | 0.108 | 0.107 | 0.105 | 0.098 |
| 4.62 | 0.114 | 0.117 | 0.112 | 0.109 | 0.105 | 0.098 |
| 4.88 | 0.113 | 0.119 | 0.116 | 0.107 | 0.103 | 0.096 |
| 5.12 | 0.124 | 0.116 | 0.111 | 0.100 | 0.098 | 0.091 |
| 5.38 | 0.117 | 0.105 | 0.099 | 0.090 | 0.090 | 0.086 |
| 5.62 | 0.088 | 0.093 | 0.088 | 0.085 | 0.082 | 0.082 |
| 5.88 | 0.071 | 0.079 | 0.082 | 0.083 | 0.078 | 0.080 |
| 6.12 | 0.061 | 0.074 | 0.081 | 0.083 | 0.080 | 0.082 |
| 6.38 | 0.081 | 0.086 | 0.087 | 0.086 | 0.084 | 0.084 |
| 6.62 | 0.104 | 0.099 | 0.091 | 0.088 | 0.086 | 0.084 |
| 6.88 | 0.108 | 0.099 | 0.090 | 0.086 | 0.087 | 0.084 |
| 7.12 | 0.097 | 0.089 | 0.085 | 0.083 | 0.085 | 0.084 |
| 7.38 | 0.085 | 0.082 | 0.083 | 0.082 | 0.084 | 0.083 |
| 7.62 | 0.086 | 0.085 | 0.084 | 0.083 | 0.084 | 0.082 |
| 7.88 | 0.097 | 0.094 | 0.089 | 0.086 | 0.085 | 0.082 |
| 8.12 | 0.114 | 0.100 | 0.095 | 0.087 | 0.082 | 0.080 |
| 8.38 | 0.106 | 0.093 | 0.089 | 0.080 | 0.076 | 0.075 |
| 8.62 | 0.088 | 0.073 | 0.072 | 0.069 | 0.067 | 0.068 |
| 8.88 | 0.052 | 0.052 | 0.055 | 0.056 | 0.058 | 0.060 |
| 9.12 | 0.037 | 0.037 | 0.045 | 0.045 | 0.050 | 0.053 |
| 9.38 | 0.007 | 0.025 | 0.035 | 0.037 | 0.041 | 0.048 |
| 9.62 | 0.000 | 0.014 | 0.023 | 0.030 | 0.035 | 0.041 |
| 9.88 | 0.000 | 0.009 | 0.017 | 0.025 | 0.031 | 0.036 |
| 10.12 | 0.000 | 0.008 | 0.015 | 0.022 | 0.027 | 0.033 |
| 10.38 | 0.001 | 0.010 | 0.016 | 0.020 | 0.025 | 0.031 |
| 10.62 | 0.010 | 0.013 | 0.017 | 0.020 | 0.024 | 0.030 |
| 10.88 | 0.005 | 0.016 | 0.018 | 0.020 | 0.025 | 0.030 |
| 11.12 | 0.014 | 0.019 | 0.020 | 0.022 | 0.026 | 0.030 |
| 11.38 | 0.015 | 0.021 | 0.023 | 0.024 | 0.027 | 0.031 |
| 11.62 | 0.013 | 0.025 | 0.025 | 0.025 | 0.028 | 0.032 |
| 11.88 | 0.034 | 0.029 | 0.025 | 0.026 | 0.029 | 0.033 |
| 12.12 | 0.034 | 0.028 | 0.026 | 0.027 | 0.031 | 0.034 |
| 12.38 | 0.019 | 0.025 | 0.025 | 0.027 | 0.033 | 0.036 |
| 12.62 | 0.023 | 0.020 | 0.024 | 0.028 | 0.035 | 0.040 |
| 12.88 | 0.012 | 0.015 | 0.023 | 0.032 | 0.040 | 0.044 |
| 13.12 | 0.002 | 0.013 | 0.026 | 0.041 | 0.049 | 0.049 |
| 13.38 | 0.000 | 0.020 | 0.038 | 0.056 | 0.060 | 0.053 |
| 13.62 | 0.005 | 0.042 | 0.060 | 0.072 | 0.066 | 0.054 |
| 13.88 | 0.062 | 0.078 | 0.081 | 0.080 | 0.065 | 0.053 |
| 14.12 | 0.125 | 0.101 | 0.090 | 0.078 | 0.060 | 0.049 |
| 14.38 | 0.112 | 0.098 | 0.089 | 0.069 | 0.051 | 0.043 |
| 14.62 | 0.086 | 0.093 | 0.080 | 0.055 | 0.042 | 0.038 |
| 14.88 | 0.111 | 0.091 | 0.061 | 0.041 | 0.035 | 0.034 |
| 15.12 | 0.131 | 0.068 | 0.039 | 0.030 | 0.029 | 0.030 |
| 15.38 | 0.070 | 0.033 | 0.024 | 0.023 | 0.024 | 0.026 |
| 15.62 | 0.007 | 0.014 | 0.017 | 0.019 | 0.022 | 0.024 |
| 15.88 | 0.000 | 0.008 | 0.013 | 0.018 | 0.021 | 0.023 |
| 16.12 | 0.000 | 0.007 | 0.012 | 0.017 | 0.021 | 0.023 |
| 16.38 | 0.000 | 0.007 | 0.013 | 0.018 | 0.021 | 0.023 |
| 16.62 | 0.000 | 0.008 | 0.016 | 0.021 | 0.023 | 0.023 |
| 16.88 | 0.000 | 0.012 | 0.021 | 0.024 | 0.025 | 0.024 |
| 17.12 | 0.001 | 0.021 | 0.025 | 0.026 | 0.025 | 0.024 |
| 17.38 | 0.018 | 0.032 | 0.027 | 0.026 | 0.025 | 0.024 |
| 17.62 | 0.055 | 0.037 | 0.027 | 0.026 | 0.025 | 0.024 |
| 17.88 | 0.068 | 0.031 | 0.025 | 0.026 | 0.027 | 0.025 |
| 18.12 | 0.028 | 0.023 | 0.026 | 0.027 | 0.028 | 0.025 |
| 18.38 | 0.004 | 0.022 | 0.030 | 0.032 | 0.027 | 0.024 |
| 18.62 | 0.004 | 0.034 | 0.037 | 0.033 | 0.024 | 0.022 |
| 18.88 | 0.054 | 0.047 | 0.037 | 0.028 | 0.021 | 0.019 |
| 19.12 | 0.087 | 0.043 | 0.028 | 0.021 | 0.016 | 0.015 |
| 19.38 | 0.038 | 0.025 | 0.018 | 0.014 | 0.013 | 0.012 |
| 19.62 | 0.006 | 0.012 | 0.011 | 0.010 | 0.010 | 0.010 |
| 19.88 | 0.000 | 0.005 | 0.007 | 0.007 | 0.008 | 0.008 |
| 20.12 | 0.000 | 0.003 | 0.005 | 0.006 | 0.007 | 0.007 |
| 20.38 | 0.000 | 0.002 | 0.004 | 0.005 | 0.006 | 0.006 |
| 20.62 | 0.000 | 0.002 | 0.003 | 0.004 | 0.005 | 0.005 |
| 20.88 | 0.000 | 0.002 | 0.003 | 0.004 | 0.004 | 0.004 |
| 21.12 | 0.000 | 0.001 | 0.002 | 0.003 | 0.003 | 0.004 |
| 21.38 | 0.000 | 0.001 | 0.002 | 0.003 | 0.003 | 0.004 |
| 21.62 | 0.000 | 0.001 | 0.002 | 0.002 | 0.003 | 0.003 |
| 21.88 | 0.000 | 0.001 | 0.001 | 0.002 | 0.002 | 0.003 |
| 22.12 | 0.000 | 0.001 | 0.001 | 0.002 | 0.002 | 0.003 |
| 22.38 | 0.000 | 0.001 | 0.001 | 0.002 | 0.002 | 0.002 |

The spectrum of Pr in 1/THz, smoothed by a Gaussian of σ = 0.15 THz, up to 22.4 THz and without the empty rows:

| THz | Harmonic | 300 K | 600 K | 900 K | 1175 K | 1475 K |
| --- | --- | --- | --- | --- | --- | --- |
| 0.12 | 0.012 | 0.000 | 0.000 | 0.000 | 0.001 | 0.002 |
| 0.38 | 0.001 | 0.001 | 0.001 | 0.002 | 0.003 | 0.006 |
| 0.62 | 0.001 | 0.005 | 0.006 | 0.007 | 0.011 | 0.022 |
| 0.88 | 0.017 | 0.027 | 0.030 | 0.033 | 0.042 | 0.058 |
| 1.12 | 0.068 | 0.079 | 0.078 | 0.085 | 0.098 | 0.107 |
| 1.38 | 0.098 | 0.117 | 0.116 | 0.128 | 0.145 | 0.149 |
| 1.62 | 0.128 | 0.132 | 0.145 | 0.152 | 0.169 | 0.170 |
| 1.88 | 0.153 | 0.151 | 0.165 | 0.164 | 0.166 | 0.160 |
| 2.12 | 0.159 | 0.156 | 0.163 | 0.159 | 0.146 | 0.148 |
| 2.38 | 0.165 | 0.156 | 0.159 | 0.155 | 0.136 | 0.150 |
| 2.62 | 0.172 | 0.155 | 0.149 | 0.154 | 0.138 | 0.160 |
| 2.88 | 0.167 | 0.144 | 0.138 | 0.150 | 0.147 | 0.177 |
| 3.12 | 0.146 | 0.136 | 0.140 | 0.157 | 0.165 | 0.199 |
| 3.38 | 0.147 | 0.148 | 0.161 | 0.181 | 0.191 | 0.219 |
| 3.62 | 0.160 | 0.173 | 0.199 | 0.205 | 0.217 | 0.230 |
| 3.88 | 0.171 | 0.197 | 0.217 | 0.220 | 0.235 | 0.222 |
| 4.12 | 0.187 | 0.216 | 0.208 | 0.220 | 0.231 | 0.203 |
| 4.38 | 0.207 | 0.212 | 0.191 | 0.202 | 0.207 | 0.184 |
| 4.62 | 0.172 | 0.180 | 0.175 | 0.181 | 0.178 | 0.169 |
| 4.88 | 0.131 | 0.163 | 0.163 | 0.161 | 0.154 | 0.151 |
| 5.12 | 0.153 | 0.150 | 0.142 | 0.136 | 0.139 | 0.132 |
| 5.38 | 0.133 | 0.120 | 0.115 | 0.116 | 0.119 | 0.112 |
| 5.62 | 0.073 | 0.101 | 0.097 | 0.103 | 0.102 | 0.092 |
| 5.88 | 0.078 | 0.093 | 0.094 | 0.097 | 0.089 | 0.076 |
| 6.12 | 0.062 | 0.083 | 0.096 | 0.087 | 0.074 | 0.065 |
| 6.38 | 0.064 | 0.089 | 0.092 | 0.073 | 0.063 | 0.057 |
| 6.62 | 0.102 | 0.097 | 0.081 | 0.064 | 0.057 | 0.052 |
| 6.88 | 0.115 | 0.084 | 0.066 | 0.057 | 0.052 | 0.047 |
| 7.12 | 0.094 | 0.066 | 0.058 | 0.051 | 0.048 | 0.041 |
| 7.38 | 0.071 | 0.058 | 0.055 | 0.047 | 0.045 | 0.039 |
| 7.62 | 0.068 | 0.057 | 0.056 | 0.050 | 0.045 | 0.039 |
| 7.88 | 0.061 | 0.060 | 0.061 | 0.056 | 0.047 | 0.038 |
| 8.12 | 0.068 | 0.069 | 0.066 | 0.056 | 0.046 | 0.038 |
| 8.38 | 0.110 | 0.075 | 0.065 | 0.048 | 0.041 | 0.033 |
| 8.62 | 0.133 | 0.064 | 0.050 | 0.037 | 0.033 | 0.028 |
| 8.88 | 0.043 | 0.039 | 0.032 | 0.027 | 0.026 | 0.024 |
| 9.12 | 0.012 | 0.019 | 0.020 | 0.020 | 0.020 | 0.020 |
| 9.38 | 0.002 | 0.010 | 0.013 | 0.015 | 0.015 | 0.016 |
| 9.62 | 0.000 | 0.006 | 0.010 | 0.012 | 0.013 | 0.013 |
| 9.88 | 0.000 | 0.005 | 0.008 | 0.010 | 0.011 | 0.011 |
| 10.12 | 0.000 | 0.005 | 0.007 | 0.008 | 0.009 | 0.010 |
| 10.38 | 0.001 | 0.006 | 0.008 | 0.008 | 0.009 | 0.009 |
| 10.62 | 0.007 | 0.007 | 0.008 | 0.007 | 0.008 | 0.009 |
| 10.88 | 0.003 | 0.008 | 0.008 | 0.007 | 0.008 | 0.008 |
| 11.12 | 0.010 | 0.009 | 0.008 | 0.007 | 0.007 | 0.007 |
| 11.38 | 0.010 | 0.008 | 0.008 | 0.007 | 0.007 | 0.007 |
| 11.62 | 0.002 | 0.008 | 0.007 | 0.007 | 0.006 | 0.006 |
| 11.88 | 0.012 | 0.008 | 0.007 | 0.005 | 0.005 | 0.005 |
| 12.12 | 0.009 | 0.006 | 0.006 | 0.005 | 0.005 | 0.005 |
| 12.38 | 0.005 | 0.003 | 0.004 | 0.004 | 0.004 | 0.004 |
| 12.62 | 0.001 | 0.002 | 0.003 | 0.003 | 0.004 | 0.004 |
| 12.88 | 0.000 | 0.001 | 0.002 | 0.003 | 0.003 | 0.003 |
| 13.12 | 0.000 | 0.001 | 0.002 | 0.002 | 0.003 | 0.003 |
| 13.38 | 0.000 | 0.001 | 0.002 | 0.002 | 0.003 | 0.003 |
| 13.62 | 0.000 | 0.001 | 0.001 | 0.002 | 0.002 | 0.003 |
| 13.88 | 0.000 | 0.001 | 0.001 | 0.002 | 0.002 | 0.002 |
| 14.12 | 0.001 | 0.001 | 0.001 | 0.002 | 0.002 | 0.002 |
| 14.38 | 0.001 | 0.001 | 0.001 | 0.002 | 0.002 | 0.002 |
| 14.62 | 0.001 | 0.001 | 0.001 | 0.001 | 0.002 | 0.002 |
| 14.88 | 0.001 | 0.001 | 0.001 | 0.001 | 0.002 | 0.002 |
| 15.12 | 0.001 | 0.001 | 0.001 | 0.001 | 0.002 | 0.002 |
| 15.38 | 0.000 | 0.000 | 0.001 | 0.001 | 0.001 | 0.002 |
| 15.62 | 0.000 | 0.000 | 0.001 | 0.001 | 0.001 | 0.002 |
| 15.88 | 0.000 | 0.000 | 0.001 | 0.001 | 0.001 | 0.002 |
| 16.12 | 0.000 | 0.000 | 0.001 | 0.001 | 0.001 | 0.002 |
| 16.38 | 0.000 | 0.000 | 0.001 | 0.001 | 0.002 | 0.002 |
| 16.62 | 0.000 | 0.000 | 0.001 | 0.001 | 0.002 | 0.002 |
| 16.88 | 0.000 | 0.001 | 0.001 | 0.002 | 0.002 | 0.002 |
| 17.12 | 0.000 | 0.001 | 0.002 | 0.002 | 0.002 | 0.002 |
| 17.38 | 0.002 | 0.002 | 0.002 | 0.002 | 0.002 | 0.002 |
| 17.62 | 0.004 | 0.002 | 0.002 | 0.002 | 0.002 | 0.002 |
| 17.88 | 0.003 | 0.002 | 0.002 | 0.002 | 0.002 | 0.002 |
| 18.12 | 0.001 | 0.001 | 0.002 | 0.002 | 0.002 | 0.002 |
| 18.38 | 0.000 | 0.001 | 0.002 | 0.002 | 0.002 | 0.002 |
| 18.62 | 0.000 | 0.001 | 0.002 | 0.002 | 0.001 | 0.001 |
| 18.88 | 0.002 | 0.002 | 0.002 | 0.001 | 0.001 | 0.001 |
| 19.12 | 0.003 | 0.002 | 0.001 | 0.001 | 0.001 | 0.001 |
| 19.38 | 0.002 | 0.001 | 0.001 | 0.001 | 0.001 | 0.001 |
| 19.62 | 0.000 | 0.001 | 0.001 | 0.001 | 0.001 | 0.001 |
| 19.88 | 0.000 | 0.000 | 0.000 | 0.000 | 0.001 | 0.001 |
| 20.12 | 0.000 | 0.000 | 0.000 | 0.000 | 0.001 | 0.001 |
| 20.38 | 0.000 | 0.000 | 0.000 | 0.000 | 0.000 | 0.001 |

The spectrum of Tb in 1/THz, smoothed by a Gaussian of σ = 0.15 THz, up to 22.4 THz and without the empty rows:

| THz | Harmonic | 300 K | 600 K | 900 K | 1175 K | 1475 K |
| --- | --- | --- | --- | --- | --- | --- |
| 0.12 | 0.014 | 0.000 | 0.000 | 0.000 | 0.001 | 0.002 |
| 0.38 | 0.001 | 0.001 | 0.001 | 0.002 | 0.003 | 0.007 |
| 0.62 | 0.002 | 0.005 | 0.006 | 0.008 | 0.013 | 0.026 |
| 0.88 | 0.018 | 0.026 | 0.034 | 0.040 | 0.047 | 0.066 |
| 1.12 | 0.074 | 0.073 | 0.091 | 0.105 | 0.099 | 0.120 |
| 1.38 | 0.119 | 0.118 | 0.133 | 0.156 | 0.136 | 0.159 |
| 1.62 | 0.144 | 0.157 | 0.151 | 0.169 | 0.162 | 0.175 |
| 1.88 | 0.167 | 0.172 | 0.159 | 0.159 | 0.169 | 0.173 |
| 2.12 | 0.143 | 0.151 | 0.157 | 0.149 | 0.156 | 0.164 |
| 2.38 | 0.149 | 0.145 | 0.154 | 0.148 | 0.156 | 0.163 |
| 2.62 | 0.156 | 0.148 | 0.146 | 0.145 | 0.161 | 0.167 |
| 2.88 | 0.148 | 0.140 | 0.138 | 0.141 | 0.167 | 0.183 |
| 3.12 | 0.144 | 0.137 | 0.145 | 0.149 | 0.189 | 0.209 |
| 3.38 | 0.149 | 0.151 | 0.166 | 0.181 | 0.224 | 0.229 |
| 3.62 | 0.167 | 0.186 | 0.201 | 0.225 | 0.252 | 0.236 |
| 3.88 | 0.221 | 0.231 | 0.239 | 0.250 | 0.247 | 0.228 |
| 4.12 | 0.212 | 0.249 | 0.253 | 0.249 | 0.228 | 0.216 |
| 4.38 | 0.231 | 0.232 | 0.230 | 0.226 | 0.207 | 0.196 |
| 4.62 | 0.194 | 0.187 | 0.187 | 0.192 | 0.187 | 0.163 |
| 4.88 | 0.126 | 0.151 | 0.155 | 0.162 | 0.171 | 0.133 |
| 5.12 | 0.129 | 0.138 | 0.143 | 0.139 | 0.143 | 0.115 |
| 5.38 | 0.123 | 0.128 | 0.136 | 0.123 | 0.113 | 0.098 |
| 5.62 | 0.098 | 0.119 | 0.124 | 0.111 | 0.089 | 0.081 |
| 5.88 | 0.105 | 0.114 | 0.109 | 0.095 | 0.071 | 0.069 |
| 6.12 | 0.104 | 0.104 | 0.088 | 0.076 | 0.060 | 0.058 |
| 6.38 | 0.102 | 0.089 | 0.069 | 0.060 | 0.050 | 0.048 |
| 6.62 | 0.095 | 0.077 | 0.059 | 0.051 | 0.042 | 0.041 |
| 6.88 | 0.088 | 0.066 | 0.049 | 0.044 | 0.038 | 0.037 |
| 7.12 | 0.055 | 0.051 | 0.042 | 0.038 | 0.036 | 0.035 |
| 7.38 | 0.048 | 0.044 | 0.041 | 0.037 | 0.036 | 0.033 |
| 7.62 | 0.052 | 0.047 | 0.045 | 0.041 | 0.038 | 0.034 |
| 7.88 | 0.073 | 0.058 | 0.052 | 0.047 | 0.040 | 0.037 |
| 8.12 | 0.086 | 0.064 | 0.058 | 0.047 | 0.038 | 0.039 |
| 8.38 | 0.081 | 0.057 | 0.051 | 0.039 | 0.033 | 0.035 |
| 8.62 | 0.062 | 0.040 | 0.034 | 0.030 | 0.026 | 0.027 |
| 8.88 | 0.027 | 0.024 | 0.021 | 0.021 | 0.021 | 0.020 |
| 9.12 | 0.014 | 0.013 | 0.014 | 0.014 | 0.016 | 0.017 |
| 9.38 | 0.002 | 0.009 | 0.010 | 0.011 | 0.011 | 0.014 |
| 9.62 | 0.000 | 0.005 | 0.008 | 0.009 | 0.009 | 0.011 |
| 9.88 | 0.000 | 0.004 | 0.006 | 0.007 | 0.008 | 0.009 |
| 10.12 | 0.000 | 0.003 | 0.005 | 0.006 | 0.007 | 0.008 |
| 10.38 | 0.000 | 0.003 | 0.004 | 0.006 | 0.006 | 0.008 |
| 10.62 | 0.000 | 0.002 | 0.003 | 0.005 | 0.005 | 0.007 |
| 10.88 | 0.000 | 0.002 | 0.003 | 0.005 | 0.005 | 0.006 |
| 11.12 | 0.000 | 0.003 | 0.004 | 0.004 | 0.005 | 0.006 |
| 11.38 | 0.001 | 0.004 | 0.004 | 0.005 | 0.005 | 0.005 |
| 11.62 | 0.005 | 0.006 | 0.005 | 0.005 | 0.004 | 0.005 |
| 11.88 | 0.007 | 0.007 | 0.005 | 0.005 | 0.004 | 0.004 |
| 12.12 | 0.010 | 0.007 | 0.005 | 0.005 | 0.004 | 0.004 |
| 12.38 | 0.005 | 0.007 | 0.005 | 0.004 | 0.004 | 0.004 |
| 12.62 | 0.010 | 0.006 | 0.005 | 0.004 | 0.004 | 0.004 |
| 12.88 | 0.005 | 0.003 | 0.003 | 0.003 | 0.003 | 0.003 |
| 13.12 | 0.001 | 0.002 | 0.002 | 0.003 | 0.003 | 0.003 |
| 13.38 | 0.000 | 0.001 | 0.002 | 0.002 | 0.002 | 0.003 |
| 13.62 | 0.000 | 0.001 | 0.002 | 0.002 | 0.002 | 0.002 |
| 13.88 | 0.000 | 0.001 | 0.002 | 0.002 | 0.002 | 0.002 |
| 14.12 | 0.001 | 0.001 | 0.001 | 0.002 | 0.002 | 0.002 |
| 14.38 | 0.001 | 0.001 | 0.001 | 0.002 | 0.002 | 0.002 |
| 14.62 | 0.001 | 0.001 | 0.001 | 0.001 | 0.001 | 0.002 |
| 14.88 | 0.001 | 0.001 | 0.001 | 0.001 | 0.001 | 0.002 |
| 15.12 | 0.001 | 0.001 | 0.001 | 0.001 | 0.001 | 0.002 |
| 15.38 | 0.000 | 0.000 | 0.001 | 0.001 | 0.001 | 0.002 |
| 15.62 | 0.000 | 0.000 | 0.001 | 0.001 | 0.001 | 0.002 |
| 15.88 | 0.000 | 0.000 | 0.001 | 0.001 | 0.001 | 0.002 |
| 16.12 | 0.000 | 0.000 | 0.001 | 0.001 | 0.001 | 0.002 |
| 16.38 | 0.000 | 0.000 | 0.001 | 0.001 | 0.001 | 0.002 |
| 16.62 | 0.000 | 0.000 | 0.001 | 0.001 | 0.002 | 0.002 |
| 16.88 | 0.000 | 0.001 | 0.001 | 0.001 | 0.002 | 0.002 |
| 17.12 | 0.000 | 0.001 | 0.002 | 0.002 | 0.002 | 0.002 |
| 17.38 | 0.002 | 0.002 | 0.002 | 0.002 | 0.002 | 0.002 |
| 17.62 | 0.004 | 0.002 | 0.002 | 0.002 | 0.002 | 0.002 |
| 17.88 | 0.002 | 0.001 | 0.001 | 0.001 | 0.002 | 0.002 |
| 18.12 | 0.001 | 0.001 | 0.001 | 0.002 | 0.002 | 0.002 |
| 18.38 | 0.000 | 0.001 | 0.001 | 0.002 | 0.001 | 0.001 |
| 18.62 | 0.000 | 0.001 | 0.001 | 0.001 | 0.001 | 0.001 |
| 18.88 | 0.002 | 0.002 | 0.001 | 0.001 | 0.001 | 0.001 |
| 19.12 | 0.003 | 0.001 | 0.001 | 0.001 | 0.001 | 0.001 |
| 19.38 | 0.001 | 0.001 | 0.001 | 0.001 | 0.001 | 0.001 |
| 19.62 | 0.000 | 0.001 | 0.001 | 0.001 | 0.001 | 0.001 |
| 19.88 | 0.000 | 0.000 | 0.000 | 0.000 | 0.001 | 0.001 |
| 20.12 | 0.000 | 0.000 | 0.000 | 0.000 | 0.001 | 0.001 |
| 20.38 | 0.000 | 0.000 | 0.000 | 0.000 | 0.000 | 0.001 |

The spectrum of Hf in 1/THz, smoothed by a Gaussian of σ = 0.15 THz, up to 22.4 THz and without the empty rows:

| THz | Harmonic | 300 K | 600 K | 900 K | 1175 K | 1475 K |
| --- | --- | --- | --- | --- | --- | --- |
| 0.12 | 0.016 | 0.000 | 0.000 | 0.000 | 0.001 | 0.002 |
| 0.38 | 0.001 | 0.001 | 0.001 | 0.002 | 0.003 | 0.007 |
| 0.62 | 0.002 | 0.006 | 0.007 | 0.009 | 0.014 | 0.026 |
| 0.88 | 0.020 | 0.031 | 0.037 | 0.043 | 0.051 | 0.072 |
| 1.12 | 0.083 | 0.092 | 0.101 | 0.113 | 0.115 | 0.134 |
| 1.38 | 0.128 | 0.145 | 0.157 | 0.172 | 0.171 | 0.194 |
| 1.62 | 0.178 | 0.192 | 0.207 | 0.208 | 0.222 | 0.241 |
| 1.88 | 0.251 | 0.244 | 0.253 | 0.237 | 0.253 | 0.261 |
| 2.12 | 0.247 | 0.253 | 0.257 | 0.256 | 0.256 | 0.255 |
| 2.38 | 0.241 | 0.240 | 0.244 | 0.260 | 0.263 | 0.247 |
| 2.62 | 0.239 | 0.225 | 0.231 | 0.244 | 0.250 | 0.221 |
| 2.88 | 0.218 | 0.196 | 0.199 | 0.206 | 0.202 | 0.180 |
| 3.12 | 0.176 | 0.161 | 0.163 | 0.163 | 0.149 | 0.150 |
| 3.38 | 0.132 | 0.131 | 0.139 | 0.136 | 0.123 | 0.127 |
| 3.62 | 0.109 | 0.124 | 0.128 | 0.121 | 0.116 | 0.109 |
| 3.88 | 0.129 | 0.133 | 0.121 | 0.110 | 0.108 | 0.096 |
| 4.12 | 0.132 | 0.132 | 0.113 | 0.097 | 0.094 | 0.085 |
| 4.38 | 0.127 | 0.117 | 0.098 | 0.084 | 0.081 | 0.074 |
| 4.62 | 0.097 | 0.089 | 0.079 | 0.074 | 0.071 | 0.065 |
| 4.88 | 0.064 | 0.068 | 0.067 | 0.066 | 0.064 | 0.062 |
| 5.12 | 0.059 | 0.060 | 0.062 | 0.060 | 0.060 | 0.062 |
| 5.38 | 0.060 | 0.059 | 0.059 | 0.055 | 0.059 | 0.062 |
| 5.62 | 0.048 | 0.056 | 0.056 | 0.057 | 0.060 | 0.064 |
| 5.88 | 0.036 | 0.055 | 0.058 | 0.064 | 0.065 | 0.068 |
| 6.12 | 0.051 | 0.067 | 0.068 | 0.072 | 0.072 | 0.072 |
| 6.38 | 0.086 | 0.089 | 0.082 | 0.080 | 0.079 | 0.074 |
| 6.62 | 0.115 | 0.098 | 0.087 | 0.080 | 0.077 | 0.071 |
| 6.88 | 0.100 | 0.085 | 0.077 | 0.069 | 0.069 | 0.064 |
| 7.12 | 0.066 | 0.063 | 0.061 | 0.057 | 0.058 | 0.055 |
| 7.38 | 0.046 | 0.048 | 0.049 | 0.048 | 0.050 | 0.049 |
| 7.62 | 0.046 | 0.043 | 0.043 | 0.044 | 0.045 | 0.045 |
| 7.88 | 0.043 | 0.042 | 0.041 | 0.044 | 0.042 | 0.043 |
| 8.12 | 0.044 | 0.041 | 0.041 | 0.039 | 0.037 | 0.039 |
| 8.38 | 0.043 | 0.036 | 0.034 | 0.031 | 0.030 | 0.033 |
| 8.62 | 0.038 | 0.026 | 0.024 | 0.023 | 0.024 | 0.027 |
| 8.88 | 0.015 | 0.016 | 0.016 | 0.017 | 0.019 | 0.022 |
| 9.12 | 0.006 | 0.009 | 0.011 | 0.013 | 0.015 | 0.018 |
| 9.38 | 0.001 | 0.006 | 0.009 | 0.011 | 0.012 | 0.015 |
| 9.62 | 0.000 | 0.004 | 0.007 | 0.009 | 0.010 | 0.013 |
| 9.88 | 0.000 | 0.003 | 0.006 | 0.008 | 0.010 | 0.011 |
| 10.12 | 0.000 | 0.003 | 0.005 | 0.007 | 0.009 | 0.010 |
| 10.38 | 0.000 | 0.003 | 0.005 | 0.007 | 0.009 | 0.010 |
| 10.62 | 0.000 | 0.003 | 0.005 | 0.007 | 0.009 | 0.010 |
| 10.88 | 0.000 | 0.003 | 0.005 | 0.007 | 0.009 | 0.010 |
| 11.12 | 0.001 | 0.003 | 0.005 | 0.007 | 0.009 | 0.010 |
| 11.38 | 0.001 | 0.003 | 0.006 | 0.008 | 0.009 | 0.011 |
| 11.62 | 0.000 | 0.004 | 0.006 | 0.008 | 0.010 | 0.011 |
| 11.88 | 0.003 | 0.005 | 0.007 | 0.009 | 0.011 | 0.012 |
| 12.12 | 0.003 | 0.005 | 0.008 | 0.010 | 0.012 | 0.014 |
| 12.38 | 0.002 | 0.006 | 0.008 | 0.011 | 0.014 | 0.016 |
| 12.62 | 0.003 | 0.006 | 0.009 | 0.013 | 0.017 | 0.018 |
| 12.88 | 0.002 | 0.006 | 0.011 | 0.017 | 0.021 | 0.021 |
| 13.12 | 0.000 | 0.007 | 0.015 | 0.024 | 0.027 | 0.024 |
| 13.38 | 0.000 | 0.014 | 0.026 | 0.035 | 0.034 | 0.026 |
| 13.62 | 0.005 | 0.034 | 0.044 | 0.045 | 0.036 | 0.026 |
| 13.88 | 0.055 | 0.064 | 0.057 | 0.047 | 0.033 | 0.025 |
| 14.12 | 0.110 | 0.079 | 0.056 | 0.041 | 0.028 | 0.022 |
| 14.38 | 0.094 | 0.066 | 0.044 | 0.030 | 0.021 | 0.018 |
| 14.62 | 0.060 | 0.043 | 0.030 | 0.021 | 0.016 | 0.016 |
| 14.88 | 0.038 | 0.027 | 0.019 | 0.014 | 0.013 | 0.014 |
| 15.12 | 0.019 | 0.015 | 0.011 | 0.011 | 0.011 | 0.012 |
| 15.38 | 0.009 | 0.007 | 0.008 | 0.008 | 0.010 | 0.011 |
| 15.62 | 0.001 | 0.004 | 0.006 | 0.007 | 0.009 | 0.010 |
| 15.88 | 0.000 | 0.003 | 0.005 | 0.007 | 0.008 | 0.009 |
| 16.12 | 0.000 | 0.002 | 0.005 | 0.007 | 0.008 | 0.009 |
| 16.38 | 0.000 | 0.003 | 0.006 | 0.008 | 0.008 | 0.009 |
| 16.62 | 0.000 | 0.004 | 0.007 | 0.009 | 0.009 | 0.009 |
| 16.88 | 0.000 | 0.006 | 0.009 | 0.010 | 0.009 | 0.009 |
| 17.12 | 0.001 | 0.010 | 0.011 | 0.010 | 0.009 | 0.008 |
| 17.38 | 0.010 | 0.015 | 0.011 | 0.009 | 0.008 | 0.007 |
| 17.62 | 0.025 | 0.017 | 0.010 | 0.008 | 0.007 | 0.006 |
| 17.88 | 0.030 | 0.014 | 0.008 | 0.007 | 0.006 | 0.005 |
| 18.12 | 0.016 | 0.008 | 0.006 | 0.005 | 0.005 | 0.005 |
| 18.38 | 0.003 | 0.004 | 0.004 | 0.004 | 0.004 | 0.004 |
| 18.62 | 0.000 | 0.003 | 0.003 | 0.003 | 0.003 | 0.004 |
| 18.88 | 0.000 | 0.002 | 0.002 | 0.003 | 0.003 | 0.003 |
| 19.12 | 0.001 | 0.001 | 0.002 | 0.002 | 0.002 | 0.003 |
| 19.38 | 0.000 | 0.001 | 0.001 | 0.002 | 0.002 | 0.002 |
| 19.62 | 0.000 | 0.001 | 0.001 | 0.001 | 0.002 | 0.002 |
| 19.88 | 0.000 | 0.001 | 0.001 | 0.001 | 0.002 | 0.002 |
| 20.12 | 0.000 | 0.000 | 0.001 | 0.001 | 0.001 | 0.002 |
| 20.38 | 0.000 | 0.000 | 0.001 | 0.001 | 0.001 | 0.001 |
| 20.62 | 0.000 | 0.000 | 0.001 | 0.001 | 0.001 | 0.001 |
| 20.88 | 0.000 | 0.000 | 0.001 | 0.001 | 0.001 | 0.001 |
| 21.12 | 0.000 | 0.000 | 0.001 | 0.001 | 0.001 | 0.001 |
| 21.38 | 0.000 | 0.000 | 0.000 | 0.001 | 0.001 | 0.001 |
| 21.62 | 0.000 | 0.000 | 0.000 | 0.001 | 0.001 | 0.001 |
| 21.88 | 0.000 | 0.000 | 0.000 | 0.001 | 0.001 | 0.001 |
| 22.12 | 0.000 | 0.000 | 0.000 | 0.000 | 0.001 | 0.001 |
| 22.38 | 0.000 | 0.000 | 0.000 | 0.000 | 0.001 | 0.001 |

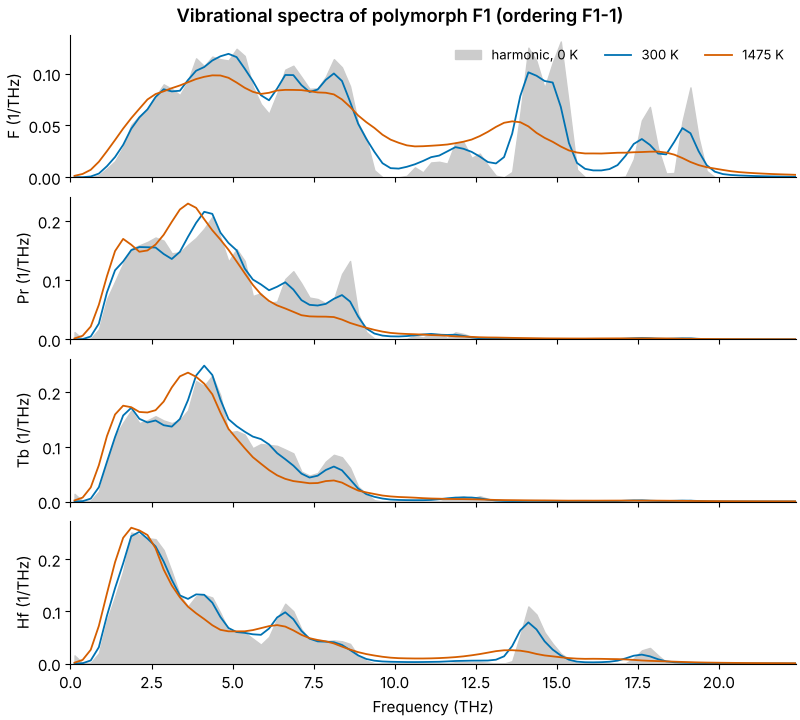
Each element's vibrational spectrum in polymorph F1 (ordering F1-1), from its velocities at 300 and 1475 K, over the harmonic spectrum of the same box at 0 K (grey). Each curve has an area of 1.

Each element's mean frequency is the first moment of its spectrum before smoothing, from 0.2 THz to a quarter above the highest harmonic mode. Broad tails count in it, so it can rise while the peaks fall. The table has it in THz, with the error from the scatter between parts of the run, and its change from the harmonic one.

| Element | Harmonic | 300 K | 600 K | 900 K | 1175 K | 1475 K |
| --- | --- | --- | --- | --- | --- | --- |
| F | 8.54 | 8.53 ± 0.06 (−0.1%) | 8.48 ± 0.03 (−0.7%) | 8.45 ± 0.06 (−1.1%) | 8.36 ± 0.03 (−2.1%) | 8.32 ± 0.03 (−2.6%) |
| Pr | 4.68 | 4.62 ± 0.01 (−1.2%) | 4.57 ± 0.03 (−2.3%) | 4.46 ± 0.03 (−4.7%) | 4.40 ± 0.02 (−5.9%) | 4.26 ± 0.02 (−9.0%) |
| Tb | 4.50 | 4.47 ± 0.05 (−0.8%) | 4.38 ± 0.02 (−2.7%) | 4.28 ± 0.04 (−4.9%) | 4.19 ± 0.02 (−7.1%) | 4.10 ± 0.02 (−9.0%) |
| Hf | 5.16 | 5.17 ± 0.05 (+0.2%) | 5.06 ± 0.05 (−2.0%) | 5.03 ± 0.06 (−2.6%) | 4.96 ± 0.04 (−3.9%) | 4.87 ± 0.03 (−5.6%) |

### Over the orderings

Averaged over these orderings, with their spread and their mean error in quadrature, the volume at 300 K is 15.705 ± 0.024 Å³ per atom, the volume's expansion is 26 ± 4 × 10⁻⁶/K and the heat capacity is 3.17 ± 0.03 k per atom.

## Field gradients at the nuclei of TbPrHf2F14, polymorph F1

A nucleus with a spin above 1/2 isn't spherical, so its energy depends on its direction in the gradient of the electric field at its site. That gradient is a traceless tensor, zero at a cubic site, and comes mostly from the atom's own p and d electrons close to the nucleus. It is therefore a sensitive mark of how a site is bonded. Its principal values are ordered so that |Vxx| ≤ |Vyy| ≤ |Vzz|, and it is described by Vzz and the asymmetry η = |Vxx − Vyy|/|Vzz|. The sign of Vzz means little where η is near 1.

VASP finds the tensor from the all-electron density that the PAW method rebuilds inside each atom. The structures are held as they were relaxed in r²SCAN+rVV10, and the dispersion term, which hardly touches the density, is left out here. Each run is made in r²SCAN and again in LAK, a meta-GGA of another design, and the difference is the error bar. Each functional has its own zero of total energy, so the two energies can't be compared. The bar shows how far a value hangs on the functional, and leaves out the error of the structure, vibrations and spin–orbit coupling. Like atoms' values are averaged. A gradient under 0.005×10²¹ V/m² gets no η or coupling, as all of it could be numerical noise. 

The coupling C_Q = eQVzz/h sets the levels of H = h C_Q [3Iz² − I(I + 1) + η(Ix² − Iy²)]/(4I(2I − 1)), whose transitions in no magnetic field are the lines of quadrupole resonance. Nuclear constants, which are inputs: ¹⁷⁷Hf, spin 7/2, Q = 3370 mb. The usual NMR nuclei of F have no quadrupole moment, so their gradients split no NMR line.

Orderings of polymorph F1: F1-2, P-1, 36 atoms, standing for orderings with 68% of the polymorph's weight at 300 K; F1-1, P21, 36 atoms, standing for orderings with 26% of the polymorph's weight at 300 K. The 4f shell of Pr and Tb is frozen in the core, without spin.

They made up the lowest mixture of competing phases at 0 K in the learned potential of the structure search. DFT may favour another mixture, so a sample that split could hold other phases, with other spectra.

Values at Pr, Tb are in VASP's tables but aren't used, since they hang on shells that this calculation treats poorly.

### TbPrHf2F14, polymorph F1, ordering F1-2

Within 0.02 Å its space group is P-1, and its cell of 36 atoms has these vectors in Å, which fix x, y and z: a₁ = (5.6274, 0.0005, 0.0007); a₂ = (0.0136, 9.0970, 0.0003); a₃ = (0.0190, 3.3108, 10.8353). Each atom's number in VASP's tables for this cell (a supercell has its own), its site and its fractional coordinates are:

```
  1 F1    0.95522 0.12763 0.08660
  2 F2    0.59293 0.18700 0.26801
  3 F3    0.73603 0.41775 0.05286
  4 F4    0.94228 0.31126 0.46054
  5 F5    0.89235 0.69914 0.76953
  6 F6    0.44509 0.36611 0.42024
  7 F7    0.44560 0.17446 0.04727
  8 F8    0.21931 0.37894 0.63641
  9 F3    0.26397 0.58225 0.94714
 10 F9    0.03129 0.36228 0.86417
 11 F9    0.96871 0.63772 0.13583
 12 F10   0.55393 0.40868 0.82580
 13 F10   0.44607 0.59132 0.17420
 14 F11   0.72903 0.11066 0.86362
 15 F4    0.05772 0.68874 0.53946
 16 F2    0.40707 0.81300 0.73199
 17 F12   0.75768 0.92217 0.55765
 18 F1    0.04478 0.87237 0.91340
 19 F5    0.10765 0.30086 0.23047
 20 F7    0.55440 0.82554 0.95273
 21 F6    0.55491 0.63389 0.57976
 22 F11   0.27097 0.88934 0.13638
 23 F12   0.24232 0.07783 0.44235
 24 F13   0.95611 0.92476 0.32423
 25 F13   0.04389 0.07524 0.67577
 26 F14   0.47343 0.87321 0.35413
 27 F14   0.52657 0.12680 0.64587
 28 F8    0.78069 0.62106 0.36359
 29 Pr1   0.24235 0.57982 0.73456
 30 Pr1   0.75765 0.42018 0.26544
 31 Tb1   0.26034 0.07858 0.23408
 32 Tb1   0.73967 0.92142 0.76592
 33 Hf1   0.25420 0.73640 0.04139
 34 Hf1   0.74580 0.26360 0.95861
 35 Hf2   0.24308 0.22097 0.54643
 36 Hf2   0.75692 0.77903 0.45357
```

| Site | Atoms in the cell | Neighbours (within 1.2 times either atom's nearest, as they are or scaled by covalent radii, with no atom but hydrogen between; a cation among anions lists only those) |
| --- | --- | --- |
| F1 | 2 | 1 Hf at 1.99 Å; 1 Tb at 2.35 Å |
| F2 | 2 | 1 Tb at 2.20 Å; 1 Pr at 2.31 Å |
| F3 | 2 | 1 Hf at 2.00 Å; 1 Pr at 2.42 Å |
| F4 | 2 | 1 Hf at 2.01 Å; 1 Pr at 2.38 Å |
| F5 | 2 | 1 Tb at 2.19 Å; 1 Pr at 2.34 Å |
| F6 | 2 | 1 Hf at 1.99 Å; 1 Pr at 2.43 Å |
| F7 | 2 | 1 Hf at 2.01 Å; 1 Tb at 2.29 Å |
| F8 | 2 | 1 Hf at 1.99 Å; 1 Pr at 2.40 Å |
| F9 | 2 | 1 Hf at 1.99 Å; 1 Pr at 2.41 Å |
| F10 | 2 | 1 Hf at 2.00 Å; 1 Pr at 2.37 Å |
| F11 | 2 | 1 Hf at 1.99 Å; 1 Tb at 2.30 Å |
| F12 | 2 | 1 Hf at 2.00 Å; 1 Tb at 2.36 Å |
| F13 | 2 | 1 Hf at 2.01 Å; 1 Tb at 2.26 Å |
| F14 | 2 | 1 Hf at 2.00 Å; 1 Tb at 2.30 Å |
| Pr1 | 2 | 8 F at 2.31–2.43 Å |
| Tb1 | 2 | 8 F at 2.19–2.36 Å |
| Hf1 | 2 | 6 F at 1.99–2.01 Å |
| Hf2 | 2 | 6 F at 1.99–2.01 Å |

The main run is in r²SCAN, on a 4×3×2 mesh of k-points. Its settings, its last cycles and its gradients are:

```
ENCUT = 600
LASPH = True
EDIFF = 7.2e-06
ISMEAR = 0
SIGMA = 0.03
METAGGA = R2SCAN
LEFG = True

       N       E                     dE             d eps       ncg     rms          rms(c)
DAV:   6    -0.552981559691E+03    0.85377E-04   -0.84278E-04  7536   0.179E-01    0.169E-01
DAV:   7    -0.552981543001E+03    0.16689E-04   -0.93421E-05  7568   0.672E-02    0.618E-02
DAV:   8    -0.552981540341E+03    0.26604E-05   -0.92843E-06  4360   0.202E-02
   1 F= -.55298154E+03 E0= -.55298154E+03  d E =-.310715E-51

Electric field gradients (V/A^2)
---------------------------------------------------------------------
 ion       V_xx      V_yy      V_zz      V_xy      V_xz      V_yz
---------------------------------------------------------------------
   1      10.520   -23.237    12.718    -8.748    40.450   -14.233
   2      13.229    15.517   -28.746    26.486    11.533     0.584
   3     -27.867    10.835    17.032    -1.371    -0.119    32.538
   4      15.455   -24.383     8.927    -7.927    33.899   -15.884
   5       8.591    20.340   -28.930   -25.146   -11.894    -1.026
   6       8.568   -20.170    11.603    10.298   -35.120   -18.942
   7      15.029   -27.365    12.336     5.257   -38.526   -15.083
   8     -24.879    36.776   -11.897    -1.020     0.057    35.541
   9     -27.867    10.835    17.032    -1.371    -0.119    32.538
  10      13.575    -9.160    -4.416    22.077   -29.706   -21.606
  11      13.575    -9.160    -4.416    22.077   -29.706   -21.606
  12       5.120    -7.404     2.284   -23.669    30.140   -24.105
  13       5.120    -7.404     2.284   -23.669    30.140   -24.105
  14     -26.740    36.286    -9.547     1.830    -1.357    40.648
  15      15.455   -24.383     8.927    -7.927    33.899   -15.884
  16      13.229    15.517   -28.746    26.486    11.533     0.584
  17     -30.111     6.102    24.010    -0.087     0.977    34.756
  18      10.520   -23.237    12.718    -8.748    40.450   -14.233
  19       8.591    20.340   -28.930   -25.146   -11.894    -1.026
  20      15.029   -27.365    12.336     5.257   -38.526   -15.083
  21       8.568   -20.170    11.603    10.298   -35.120   -18.942
  22     -26.740    36.286    -9.547     1.830    -1.357    40.648
  23     -30.111     6.102    24.010    -0.087     0.977    34.756
  24       7.714    -5.883    -1.832    26.267   -35.377   -24.030
  25       7.714    -5.883    -1.832    26.267   -35.377   -24.030
  26      14.427   -12.225    -2.202   -24.411    31.977   -23.179
  27      14.427   -12.225    -2.202   -24.411    31.977   -23.179
  28     -24.879    36.776   -11.897    -1.020     0.057    35.541
  29      53.902   -53.669    -0.233    43.231    26.558    -2.956
  30      53.902   -53.669    -0.233    43.231    26.558    -2.956
  31      12.339   -57.227    44.889   -43.306   -20.826    -4.947
  32      12.339   -57.227    44.889   -43.306   -20.826    -4.947
  33       9.320     4.908   -14.228     5.106    -2.856   -16.750
  34       9.320     4.908   -14.228     5.106    -2.856   -16.750
  35      14.824     1.571   -16.395   -11.683    -6.845   -16.568
  36      14.824     1.571   -16.395   -11.683    -6.845   -16.568
```

For an error bar it is repeated in LAK, on a 4×3×2 mesh of k-points. Its settings, its last cycles and its gradients are:

```
ENCUT = 600
LASPH = True
EDIFF = 7.2e-06
ISMEAR = 0
SIGMA = 0.03
METAGGA = LAK
LEFG = True

       N       E                     dE             d eps       ncg     rms          rms(c)
DAV:   8     0.173139831470E+03   -0.88801E-04   -0.59662E-05  6552   0.467E-02    0.162E-01
DAV:   9     0.173139860623E+03    0.29153E-04   -0.17423E-05  4328   0.263E-02    0.962E-03
DAV:  10     0.173139855946E+03   -0.46774E-05   -0.53793E-06  3680   0.208E-02
   1 F= 0.17313986E+03 E0= 0.17313986E+03  d E =-.921708E-34

Electric field gradients (V/A^2)
---------------------------------------------------------------------
 ion       V_xx      V_yy      V_zz      V_xy      V_xz      V_yz
---------------------------------------------------------------------
   1       9.583   -21.015    11.432    -7.290    36.175   -12.928
   2      12.162    13.378   -25.540    21.870    11.616     0.163
   3     -24.003     9.834    14.169    -1.540    -0.596    29.328
   4      14.460   -21.096     6.635    -5.874    30.031   -14.820
   5       7.206    18.579   -25.786   -20.472   -11.826    -1.568
   6       7.693   -18.036    10.343     8.887   -30.641   -17.749
   7      13.917   -24.337    10.421     3.168   -34.664   -14.203
   8     -21.112    32.268   -11.156    -1.258     0.033    31.159
   9     -24.003     9.834    14.169    -1.540    -0.596    29.328
  10      12.160    -8.355    -3.805    19.337   -26.012   -19.022
  11      12.160    -8.355    -3.805    19.337   -26.012   -19.022
  12       3.832    -5.939     2.106   -20.225    26.574   -21.593
  13       3.832    -5.939     2.106   -20.225    26.574   -21.593
  14     -23.025    31.696    -8.671     2.065    -1.339    36.443
  15      14.460   -21.096     6.635    -5.874    30.031   -14.820
  16      12.162    13.378   -25.540    21.870    11.616     0.163
  17     -26.514     4.975    21.538     0.136     1.498    31.524
  18       9.583   -21.015    11.432    -7.290    36.175   -12.928
  19       7.206    18.579   -25.786   -20.472   -11.826    -1.568
  20      13.917   -24.337    10.421     3.168   -34.664   -14.203
  21       7.693   -18.036    10.343     8.887   -30.641   -17.749
  22     -23.025    31.696    -8.671     2.065    -1.339    36.443
  23     -26.514     4.975    21.538     0.136     1.498    31.524
  24       6.289    -4.269    -2.020    23.059   -31.960   -21.435
  25       6.289    -4.269    -2.020    23.059   -31.960   -21.435
  26      12.845   -11.520    -1.326   -21.726    28.328   -20.698
  27      12.845   -11.520    -1.326   -21.726    28.328   -20.698
  28     -21.112    32.268   -11.156    -1.258     0.033    31.159
  29      57.601   -54.790    -2.811    45.493    27.877    -3.141
  30      57.601   -54.790    -2.811    45.493    27.877    -3.141
  31      13.809   -56.342    42.533   -45.326   -21.175    -4.993
  32      13.809   -56.342    42.533   -45.326   -21.175    -4.993
  33       9.579     4.795   -14.374     5.612    -3.084   -17.311
  34       9.579     4.795   -14.374     5.612    -3.084   -17.311
  35      15.343     1.344   -16.687   -12.340    -7.096   -17.142
  36      15.343     1.344   -16.687   -12.340    -7.096   -17.142
```

At Hf2, atom 35 of the table, the tensor's principal values are 7.66, 21.85 and -29.51 V/Å². As 1 V/Å² is 10²⁰ V/m², Vzz = -2.951×10²¹ V/m², and η = |0.766 − (2.185)|/2.951 = 0.48. Its coupling is C_Q = eQVzz/h = 0.02418 × (3370) × (-2.951) = -240.441 MHz.

| Site | Atoms | Vzz (10²¹ V/m²) | η |
| --- | --- | --- | --- |
| F1 | 2 | +5.547 ± 0.585 | 0.14 ± 0.02 |
| F2 | 2 | +4.190 ± 0.612 | 0.56 ± 0.10 |
| F3 | 2 | +4.663 ± 0.519 | 0.20 ± 0.04 |
| F4 | 2 | +4.996 ± 0.599 | 0.28 ± 0.06 |
| F5 | 2 | +4.093 ± 0.619 | 0.66 ± 0.13 |
| F6 | 2 | +5.133 ± 0.592 | 0.21 ± 0.04 |
| F7 | 2 | +5.473 ± 0.583 | 0.27 ± 0.06 |
| F8 | 2 | +5.552 ± 0.697 | 0.11 ± 0.03 |
| F9 | 2 | +5.119 ± 0.623 | 0.15 ± <0.01 |
| F10 | 2 | +5.281 ± 0.653 | 0.04 ± 0.02 |
| F11 | 2 | +6.004 ± 0.685 | 0.13 ± 0.03 |
| F12 | 2 | +5.095 ± 0.508 | 0.18 ± 0.02 |
| F13 | 2 | +5.836 ± 0.638 | 0.12 ± 0.04 |
| F14 | 2 | +5.570 ± 0.612 | 0.11 ± 0.01 |
| Hf1 | 2 | -2.395 ± 0.063 | 0.54 ± 0.03 |
| Hf2 | 2 | -2.951 ± 0.100 | 0.48 ± 0.01 |

| Site | Nucleus | C_Q (MHz) | Lines with no applied or hyperfine field (MHz) |
| --- | --- | --- | --- |
| Hf1 | ¹⁷⁷Hf | -195.2 ± 5.1 | 24.1, 25.6, 40.6 |
| Hf2 | ¹⁷⁷Hf | -240.4 ± 8.2 | 27.8, 31.8, 50.3 |

### TbPrHf2F14, polymorph F1, ordering F1-1

Within 0.02 Å its space group is P21, and its cell of 36 atoms has these vectors in Å, which fix x, y and z: a₁ = (0.0000, -5.6166, 0.0000); a₂ = (-9.0960, 0.0000, -0.0003); a₃ = (3.3111, 0.0000, -10.8534). Each atom's number in VASP's tables for this cell (a supercell has its own), its site and its fractional coordinates are:

```
  1 F1    0.26978 0.37555 0.66107
  2 F2    0.63619 0.45139 0.48318
  3 F3    0.48246 0.66959 0.68981
  4 F4    0.27960 0.57175 0.29974
  5 F5    0.33937 0.93363 0.97901
  6 F1    0.76978 0.62445 0.33893
  7 F4    0.77960 0.42825 0.70026
  8 F6    0.00250 0.63457 0.11906
  9 F7    0.96165 0.83024 0.80081
 10 F8    0.18835 0.60846 0.88286
 11 F9    0.24419 0.87224 0.60126
 12 F10   0.66676 0.66220 0.92027
 13 F11   0.76176 0.83096 0.57259
 14 F6    0.50250 0.36543 0.88094
 15 F12   0.16677 0.93388 0.21158
 16 F5    0.83937 0.06637 0.02099
 17 F7    0.46165 0.16976 0.19919
 18 F13   0.17103 0.11557 0.82784
 19 F2    0.13619 0.54861 0.51682
 20 F12   0.66677 0.06613 0.78842
 21 F13   0.67103 0.88443 0.17216
 22 F14   0.94992 0.13537 0.60975
 23 F3    0.98246 0.33041 0.31019
 24 F11   0.26176 0.16904 0.42741
 25 F10   0.16676 0.33780 0.07973
 26 F9    0.74419 0.12776 0.39874
 27 F8    0.68835 0.39154 0.11714
 28 F14   0.44992 0.86463 0.39025
 29 Pr1   0.98175 0.82725 0.01477
 30 Pr1   0.48175 0.17275 0.98523
 31 Tb1   0.46435 0.66900 0.48435
 32 Tb1   0.96436 0.33100 0.51565
 33 Hf1   0.96509 0.97696 0.69968
 34 Hf2   0.47642 0.51815 0.78642
 35 Hf2   0.97642 0.48185 0.21358
 36 Hf1   0.46509 0.02304 0.30032
```

| Site | Atoms in the cell | Neighbours (within 1.2 times either atom's nearest, as they are or scaled by covalent radii, with no atom but hydrogen between; a cation among anions lists only those) |
| --- | --- | --- |
| F1 | 2 | 1 Hf at 1.99 Å; 1 Tb at 2.33 Å |
| F2 | 2 | 2 Tb at 2.20–2.23 Å |
| F3 | 2 | 1 Hf at 2.00 Å; 1 Tb at 2.33 Å |
| F4 | 2 | 1 Hf at 2.01 Å; 1 Tb at 2.27 Å |
| F5 | 2 | 2 Pr at 2.30–2.32 Å |
| F6 | 2 | 1 Hf at 1.99 Å; 1 Pr at 2.39 Å |
| F7 | 2 | 1 Hf at 2.00 Å; 1 Pr at 2.44 Å |
| F8 | 2 | 1 Hf at 1.99 Å; 1 Pr at 2.41 Å |
| F9 | 2 | 1 Hf at 2.00 Å; 1 Tb at 2.30 Å |
| F10 | 2 | 1 Hf at 2.00 Å; 1 Pr at 2.37 Å |
| F11 | 2 | 1 Hf at 2.01 Å; 1 Tb at 2.26 Å |
| F12 | 2 | 1 Hf at 2.00 Å; 1 Pr at 2.40 Å |
| F13 | 2 | 1 Hf at 1.99 Å; 1 Pr at 2.44 Å |
| F14 | 2 | 1 Hf at 2.00 Å; 1 Tb at 2.33 Å |
| Pr1 | 2 | 8 F at 2.30–2.44 Å |
| Tb1 | 2 | 8 F at 2.20–2.33 Å |
| Hf1 | 2 | 6 F at 1.99–2.01 Å |
| Hf2 | 2 | 6 F at 1.99–2.01 Å |

The main run is in r²SCAN, on a 4×3×2 mesh of k-points. Its settings, its last cycles and its gradients are:

```
ENCUT = 600
LASPH = True
EDIFF = 7.2e-06
ISMEAR = 0
SIGMA = 0.03
METAGGA = R2SCAN
LEFG = True

       N       E                     dE             d eps       ncg     rms          rms(c)
DAV:   6    -0.552954560252E+03    0.64406E-04   -0.81460E-04  6680   0.174E-01    0.231E-01
DAV:   7    -0.552954538375E+03    0.21877E-04   -0.99261E-05  6720   0.677E-02    0.887E-02
DAV:   8    -0.552954535325E+03    0.30501E-05   -0.96207E-06  3808   0.218E-02
   1 F= -.55295454E+03 E0= -.55295454E+03  d E =-.186718E-27

Electric field gradients (V/A^2)
---------------------------------------------------------------------
 ion       V_xx      V_yy      V_zz      V_xy      V_xz      V_yz
---------------------------------------------------------------------
   1     -22.879    11.582    11.296     8.972    15.599    39.890
   2      20.829    11.838   -32.667   -31.794     0.329    12.484
   3       7.588   -30.156    22.568     0.348   -34.439    -0.174
   4     -27.065    16.605    10.460     5.644    17.154    38.415
   5      14.394    11.501   -25.895    20.356    -0.020   -10.345
   6     -22.879    11.582    11.296    -8.972    15.599   -39.890
   7     -27.065    16.605    10.460    -5.644    17.154   -38.415
   8      31.840   -23.937    -7.903     1.619   -38.148     0.178
   9       9.335   -27.967    18.631     0.824   -33.189    -0.870
  10     -11.179    13.394    -2.215   -20.355    19.620   -31.189
  11      -9.676    13.401    -3.725   -26.349    25.438   -30.592
  12      -9.341     5.089     4.253    22.657    23.156    31.387
  13      -3.752     7.016    -3.265    27.945    24.990    34.367
  14      31.840   -23.937    -7.903    -1.619   -38.148    -0.178
  15     -25.114    13.581    11.533     7.476    13.845    34.119
  16      14.394    11.501   -25.895   -20.356    -0.020    10.345
  17       9.335   -27.967    18.631    -0.824   -33.189     0.870
  18     -20.761     7.185    13.576     9.381    17.607    35.787
  19      20.829    11.838   -32.667    31.794     0.329   -12.484
  20     -25.114    13.581    11.533    -7.476    13.845   -34.119
  21     -20.761     7.185    13.576    -9.381    17.607   -35.787
  22      40.665   -27.408   -13.257    -1.366   -38.167    -1.249
  23       7.588   -30.156    22.568    -0.348   -34.439     0.174
  24      -3.752     7.016    -3.265   -27.945    24.990   -34.367
  25      -9.341     5.089     4.253   -22.657    23.156   -31.387
  26      -9.676    13.401    -3.725    26.349    25.438    30.592
  27     -11.179    13.394    -2.215    20.355    19.620    31.189
  28      40.665   -27.408   -13.257     1.366   -38.167     1.249
  29     -58.338    50.661     7.677   -51.619     4.601    28.321
  30     -58.338    50.661     7.677    51.619     4.601   -28.321
  31     -43.725    18.908    24.817   -36.734     1.042    16.016
  32     -43.725    18.908    24.817    36.734     1.042   -16.016
  33      -9.174    18.800    -9.626    -2.920     4.762     7.999
  34       8.803    10.960   -19.763   -13.145    24.372    -4.155
  35       8.803    10.960   -19.763    13.145    24.372     4.155
  36      -9.174    18.800    -9.626     2.920     4.762    -7.999
```

For an error bar it is repeated in LAK, on a 4×3×2 mesh of k-points. Its settings, its last cycles and its gradients are:

```
ENCUT = 600
LASPH = True
EDIFF = 7.2e-06
ISMEAR = 0
SIGMA = 0.03
METAGGA = LAK
LEFG = True

       N       E                     dE             d eps       ncg     rms          rms(c)
DAV:   7     0.173164899623E+03   -0.68808E-04   -0.33978E-04  7304   0.942E-02    0.285E-01
DAV:   8     0.173164857660E+03   -0.41963E-04   -0.60794E-05  5760   0.441E-02    0.153E-01
DAV:   9     0.173164861360E+03    0.36995E-05   -0.10365E-05  3448   0.204E-02
   1 F= 0.17316486E+03 E0= 0.17316486E+03  d E =-.203303E-11

Electric field gradients (V/A^2)
---------------------------------------------------------------------
 ion       V_xx      V_yy      V_zz      V_xy      V_xz      V_yz
---------------------------------------------------------------------
   1     -20.823    10.795    10.028     7.625    14.330    35.599
   2      19.025    10.703   -29.729   -27.123     1.002    12.639
   3       6.477   -26.457    19.980     0.563   -31.316    -0.636
   4     -23.984    15.497     8.487     3.589    16.342    34.543
   5      12.256    10.113   -22.369    15.850     0.221   -10.194
   6     -20.823    10.795    10.028    -7.625    14.330   -35.599
   7     -23.984    15.497     8.487    -3.589    16.342   -34.543
   8      27.207   -20.132    -7.075     1.826   -33.824     0.154
   9       8.276   -24.178    15.901     1.021   -29.879    -1.373
  10     -10.500    11.982    -1.481   -17.764    16.922   -27.615
  11      -8.834    11.752    -2.918   -23.510    23.131   -26.823
  12      -7.961     3.776     4.185    19.261    20.548    27.863
  13      -2.237     5.686    -3.449    24.680    22.440    30.864
  14      27.207   -20.132    -7.075    -1.826   -33.824    -0.154
  15     -22.008    12.656     9.352     5.395    12.729    30.246
  16      12.256    10.113   -22.369   -15.850     0.221    10.194
  17       8.276   -24.178    15.901    -1.021   -29.879     1.373
  18     -18.595     6.249    12.346     7.862    16.411    31.315
  19      19.025    10.703   -29.729    27.123     1.002   -12.639
  20     -22.008    12.656     9.352    -5.395    12.729   -30.246
  21     -18.595     6.249    12.346    -7.862    16.411   -31.315
  22      36.232   -23.738   -12.494    -1.647   -33.886    -1.248
  23       6.477   -26.457    19.980    -0.563   -31.316     0.636
  24      -2.237     5.686    -3.449   -24.680    22.440   -30.864
  25      -7.961     3.776     4.185   -19.261    20.548   -27.863
  26      -8.834    11.752    -2.918    23.510    23.131    26.823
  27     -10.500    11.982    -1.481    17.764    16.922    27.615
  28      36.232   -23.738   -12.494     1.647   -33.886     1.248
  29     -59.141    54.424     4.717   -54.091     4.877    29.549
  30     -59.141    54.424     4.717    54.091     4.877   -29.549
  31     -42.441    20.429    22.011   -39.208     0.907    16.781
  32     -42.441    20.429    22.011    39.208     0.907   -16.781
  33      -9.923    19.633    -9.710    -3.219     4.768     8.343
  34       8.949    11.218   -20.166   -13.927    25.344    -4.511
  35       8.949    11.218   -20.166    13.927    25.344     4.511
  36      -9.923    19.633    -9.710     3.219     4.768    -8.343
```

At Hf2, atom 34 of the table, the tensor's principal values are 2.32, 31.61 and -33.93 V/Å². As 1 V/Å² is 10²⁰ V/m², Vzz = -3.393×10²¹ V/m², and η = |0.232 − (3.161)|/3.393 = 0.86. Its coupling is C_Q = eQVzz/h = 0.02418 × (3370) × (-3.393) = -276.522 MHz.

| Site | Atoms | Vzz (10²¹ V/m²) | η |
| --- | --- | --- | --- |
| F1 | 2 | +5.520 ± 0.576 | 0.17 ± 0.02 |
| F2 | 2 | +4.923 ± 0.614 | 0.53 ± 0.10 |
| F3 | 2 | +5.032 ± 0.505 | 0.20 ± 0.03 |
| F4 | 2 | +5.514 ± 0.585 | 0.33 ± 0.07 |
| F5 | 2 | +3.420 ± 0.618 | 0.71 ± 0.14 |
| F6 | 2 | +5.500 ± 0.699 | 0.13 ± 0.03 |
| F7 | 2 | +4.751 ± 0.526 | 0.18 ± 0.03 |
| F8 | 2 | +5.057 ± 0.604 | 0.12 ± 0.01 |
| F9 | 2 | +5.662 ± 0.624 | 0.14 ± 0.02 |
| F10 | 2 | +5.292 ± 0.649 | 0.02 ± 0.02 |
| F11 | 2 | +5.901 ± 0.641 | 0.12 ± 0.03 |
| F12 | 2 | +4.971 ± 0.596 | 0.23 ± 0.05 |
| F13 | 2 | +5.150 ± 0.597 | 0.19 ± 0.04 |
| F14 | 2 | +6.044 ± 0.682 | 0.11 ± 0.02 |
| Hf1 | 2 | +2.099 ± 0.097 | 0.52 ± 0.02 |
| Hf2 | 2 | -3.393 ± 0.112 | 0.86 ± 0.02 |

| Site | Nucleus | C_Q (MHz) | Lines with no applied or hyperfine field (MHz) |
| --- | --- | --- | --- |
| Hf1 | ¹⁷⁷Hf | +171.0 ± 7.9 | 20.8, 22.5, 35.6 |
| Hf2 | ¹⁷⁷Hf | -276.5 ± 9.1 | 47.5, 36.3, 54.5 |

### HfF4, a competing phase

Within 0.02 Å its space group is P42/m, and its cell of 40 atoms has these vectors in Å, which fix x, y and z: a₁ = (0.0000, 0.0000, 7.6378); a₂ = (7.8188, 0.0000, 0.0000); a₃ = (0.0000, 7.8188, 0.0000). Each atom's number in VASP's tables for this cell (a supercell has its own), its site and its fractional coordinates are:

```
  1 F1    0.50000 0.29106 0.67024
  2 F2    0.80862 0.71140 0.44018
  3 F3    0.21042 0.20263 0.06161
  4 F2    0.19138 0.28860 0.55982
  5 F3    0.28958 0.06161 0.79737
  6 F2    0.69138 0.44018 0.28860
  7 F4    0.69965 0.00000 0.50000
  8 F3    0.71042 0.93839 0.20263
  9 F5    0.00000 0.96272 0.66480
 10 F3    0.78958 0.20263 0.06161
 11 F4    0.80035 0.50000 0.00000
 12 F3    0.78958 0.79737 0.93839
 13 F3    0.28958 0.93839 0.20263
 14 F4    0.19965 0.50000 0.00000
 15 F5    0.00000 0.03728 0.33520
 16 F2    0.69138 0.55982 0.71140
 17 F3    0.71042 0.06161 0.79737
 18 F2    0.80862 0.28860 0.55982
 19 F6    0.00000 0.69667 0.18209
 20 F5    0.50000 0.33520 0.96272
 21 F1    0.00000 0.67024 0.70894
 22 F5    0.50000 0.66480 0.03728
 23 F6    0.50000 0.18209 0.30333
 24 F3    0.21042 0.79737 0.93839
 25 F6    0.00000 0.30333 0.81790
 26 F2    0.30862 0.44018 0.28860
 27 F1    0.00000 0.32976 0.29106
 28 F4    0.30035 0.00000 0.50000
 29 F2    0.30862 0.55982 0.71140
 30 F6    0.50000 0.81790 0.69667
 31 F2    0.19138 0.71140 0.44018
 32 F1    0.50000 0.70894 0.32976
 33 Hf1   0.76976 0.18258 0.31916
 34 Hf1   0.23024 0.81742 0.68084
 35 Hf1   0.23024 0.18258 0.31916
 36 Hf1   0.73024 0.31916 0.81742
 37 Hf1   0.76976 0.81742 0.68084
 38 Hf1   0.73024 0.68084 0.18258
 39 Hf1   0.26976 0.68084 0.18258
 40 Hf1   0.26976 0.31916 0.81742
```

| Site | Atoms in the cell | Neighbours (within 1.2 times either atom's nearest, as they are or scaled by covalent radii, with no atom but hydrogen between; a cation among anions lists only those) |
| --- | --- | --- |
| F1 | 4 | 2 Hf at 2.11 Å; 3 F at 2.31–2.51 Å |
| F2 | 8 | 2 Hf at 2.08–2.11 Å; 2 F at 2.45–2.51 Å |
| F3 | 8 | 2 Hf at 2.03–2.16 Å; 3 F at 2.38–2.42 Å |
| F4 | 4 | 2 Hf at 2.08 Å; 4 F at 2.38–2.45 Å |
| F5 | 4 | 2 Hf at 2.10 Å; 1 F at 2.31 Å |
| F6 | 4 | 2 Hf at 2.06 Å |
| Hf1 | 8 | 8 F at 2.03–2.16 Å |

The main run is in r²SCAN, on a 3×3×3 mesh of k-points. Its settings, its last cycles and its gradients are:

```
ENCUT = 600
LASPH = True
EDIFF = 8e-06
ISMEAR = 0
SIGMA = 0.03
METAGGA = R2SCAN
LEFG = True

       N       E                     dE             d eps       ncg     rms          rms(c)
DAV:   7    -0.646801598721E+03    0.49718E-04   -0.12500E-05  1888   0.315E-02    0.318E-01
DAV:   8    -0.646801610958E+03   -0.12236E-04   -0.73345E-06  1816   0.238E-02    0.973E-02
DAV:   9    -0.646801606695E+03    0.42623E-05   -0.32870E-06  1680   0.120E-02
   1 F= -.64680161E+03 E0= -.64680161E+03  d E =-.221961E-64

Electric field gradients (V/A^2)
---------------------------------------------------------------------
 ion       V_xx      V_yy      V_zz      V_xy      V_xz      V_yz
---------------------------------------------------------------------
   1     -57.907   -12.736    70.642    10.887    -0.000    -0.000
   2     -49.019    93.072   -44.052    43.513     5.362    11.942
   3     -65.012    96.041   -31.029   -40.890    21.611    -7.333
   4     -49.019    93.072   -44.052    43.513     5.362    11.942
   5      96.041   -65.012   -31.029    40.890     7.333    21.611
   6      93.072   -49.019   -44.052   -43.513   -11.942     5.362
   7      22.224     4.895   -27.118   -98.042    -0.000    -0.000
   8      96.041   -65.012   -31.029    40.890     7.333    21.611
   9     -27.501   -36.468    63.970     1.372     0.000    -0.000
  10     -65.012    96.041   -31.029   -40.890   -21.611     7.333
  11       4.895    22.224   -27.118    98.042     0.000     0.000
  12     -65.012    96.041   -31.029   -40.890    21.611    -7.333
  13      96.041   -65.012   -31.029    40.890    -7.333   -21.611
  14       4.895    22.224   -27.118    98.042    -0.000    -0.000
  15     -27.501   -36.468    63.970     1.372    -0.000     0.000
  16      93.072   -49.019   -44.052   -43.513    11.942    -5.362
  17      96.041   -65.012   -31.029    40.890    -7.333   -21.611
  18     -49.019    93.072   -44.052    43.513    -5.362   -11.942
  19     -29.282   -76.731   106.013   -10.032     0.000     0.000
  20     -36.468   -27.501    63.970    -1.372     0.000     0.000
  21     -12.736   -57.907    70.642   -10.887     0.000    -0.000
  22     -36.468   -27.501    63.970    -1.372     0.000    -0.000
  23     -76.731   -29.282   106.013    10.032     0.000    -0.000
  24     -65.012    96.041   -31.029   -40.890   -21.611     7.333
  25     -29.282   -76.731   106.013   -10.032    -0.000    -0.000
  26      93.072   -49.019   -44.052   -43.513    11.942    -5.362
  27     -12.736   -57.907    70.642   -10.887    -0.000     0.000
  28      22.224     4.895   -27.118   -98.042     0.000     0.000
  29      93.072   -49.019   -44.052   -43.513   -11.942     5.362
  30     -76.731   -29.282   106.013    10.032     0.000     0.000
  31     -49.019    93.072   -44.052    43.513    -5.362   -11.942
  32     -57.907   -12.736    70.642    10.887     0.000     0.000
  33       9.786   -44.118    34.332    58.241   -53.228     2.803
  34       9.786   -44.118    34.332    58.241   -53.228     2.803
  35       9.786   -44.118    34.332    58.241    53.228    -2.803
  36     -44.118     9.786    34.332   -58.241    -2.803   -53.228
  37       9.786   -44.118    34.332    58.241    53.228    -2.803
  38     -44.118     9.786    34.332   -58.241     2.803    53.228
  39     -44.118     9.786    34.332   -58.241    -2.803   -53.228
  40     -44.118     9.786    34.332   -58.241     2.803    53.228
```

For an error bar it is repeated in LAK, on a 3×3×3 mesh of k-points. Its settings, its last cycles and its gradients are:

```
ENCUT = 600
LASPH = True
EDIFF = 8e-06
ISMEAR = 0
SIGMA = 0.03
METAGGA = LAK
LEFG = True

       N       E                     dE             d eps       ncg     rms          rms(c)
DAV:   7     0.158484701091E+03   -0.11569E-03   -0.82521E-05  2856   0.439E-02    0.312E-01
DAV:   8     0.158484658615E+03   -0.42477E-04   -0.22041E-04  3320   0.733E-02    0.222E-01
DAV:   9     0.158484660621E+03    0.20059E-05   -0.67176E-06  1800   0.211E-02
   1 F= 0.15848466E+03 E0= 0.15848466E+03  d E =-.288633E-21

Electric field gradients (V/A^2)
---------------------------------------------------------------------
 ion       V_xx      V_yy      V_zz      V_xy      V_xz      V_yz
---------------------------------------------------------------------
   1     -54.385   -11.903    66.288    10.057    -0.000    -0.000
   2     -46.414    87.567   -41.153    41.380     5.495    10.732
   3     -63.278    90.552   -27.274   -38.592    21.278    -6.519
   4     -46.414    87.567   -41.153    41.380     5.495    10.732
   5      90.552   -63.278   -27.274    38.592     6.519    21.278
   6      87.567   -46.414   -41.153   -41.380   -10.732     5.495
   7      21.008     2.885   -23.893   -93.630    -0.000    -0.000
   8      90.552   -63.278   -27.274    38.592     6.519    21.278
   9     -27.177   -32.920    60.097     1.850     0.000    -0.000
  10     -63.278    90.552   -27.274   -38.592   -21.278     6.519
  11       2.885    21.008   -23.893    93.630     0.000     0.000
  12     -63.278    90.552   -27.274   -38.592    21.278    -6.519
  13      90.552   -63.278   -27.274    38.592    -6.519   -21.278
  14       2.885    21.008   -23.893    93.630    -0.000    -0.000
  15     -27.177   -32.920    60.097     1.850    -0.000     0.000
  16      87.567   -46.414   -41.153   -41.380    10.732    -5.495
  17      90.552   -63.278   -27.274    38.592    -6.519   -21.278
  18     -46.414    87.567   -41.153    41.380    -5.495   -10.732
  19     -25.673   -73.973    99.646   -10.522     0.000     0.000
  20     -32.920   -27.177    60.097    -1.850     0.000     0.000
  21     -11.903   -54.385    66.288   -10.057     0.000    -0.000
  22     -32.920   -27.177    60.097    -1.850     0.000    -0.000
  23     -73.973   -25.673    99.646    10.522     0.000    -0.000
  24     -63.278    90.552   -27.274   -38.592   -21.278     6.519
  25     -25.673   -73.973    99.646   -10.522    -0.000     0.000
  26      87.567   -46.414   -41.153   -41.380    10.732    -5.495
  27     -11.903   -54.385    66.288   -10.057    -0.000     0.000
  28      21.008     2.885   -23.893   -93.630     0.000     0.000
  29      87.567   -46.414   -41.153   -41.380   -10.732     5.495
  30     -73.973   -25.673    99.646    10.522     0.000     0.000
  31     -46.414    87.567   -41.153    41.380    -5.495   -10.732
  32     -54.385   -11.903    66.288    10.057     0.000     0.000
  33       9.770   -46.272    36.502    62.089   -57.155     3.483
  34       9.770   -46.272    36.502    62.089   -57.155     3.483
  35       9.770   -46.272    36.502    62.089    57.155    -3.483
  36     -46.272     9.770    36.502   -62.089    -3.483   -57.155
  37       9.770   -46.272    36.502    62.089    57.155    -3.483
  38     -46.272     9.770    36.502   -62.089     3.483    57.155
  39     -46.272     9.770    36.502   -62.089    -3.483   -57.155
  40     -46.272     9.770    36.502   -62.089     3.483    57.155
```

At Hf1, atom 33 of the table, the tensor's principal values are 3.03, 87.01 and -90.04 V/Å². As 1 V/Å² is 10²⁰ V/m², Vzz = -9.004×10²¹ V/m², and η = |0.303 − (8.701)|/9.004 = 0.93. Its coupling is C_Q = eQVzz/h = 0.02418 × (3370) × (-9.004) = -733.699 MHz.

| Site | Atoms | Vzz (10²¹ V/m²) | η |
| --- | --- | --- | --- |
| F1 | 4 | +7.064 ± 0.435 | 0.71 ± <0.01 |
| F2 | 8 | +10.645 ± 0.615 | 0.16 ± 0.01 |
| F3 | 8 | +10.692 ± 0.622 | 0.54 ± 0.04 |
| F4 | 4 | +11.198 ± 0.597 | 0.52 ± 0.03 |
| F5 | 4 | +6.397 ± 0.387 | 0.15 ± 0.03 |
| F6 | 4 | +10.601 ± 0.637 | 0.49 ± 0.04 |
| Hf1 | 8 | -9.004 ± 0.608 | 0.93 ± <0.01 |

| Site | Nucleus | C_Q (MHz) | Lines with no applied or hyperfine field (MHz) |
| --- | --- | --- | --- |
| Hf1 | ¹⁷⁷Hf | -733.7 ± 49.6 | 133.3, 97.4, 142.5 |

### Pictures

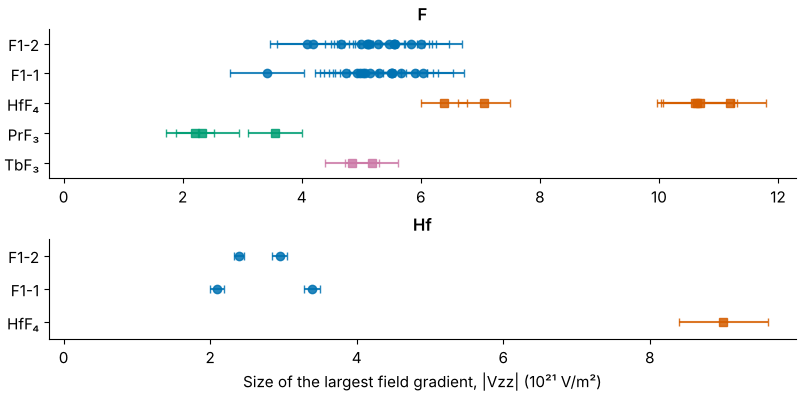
The size of the largest principal field gradient, |Vzz|, at each site of TbPrHf2F14 (F1), as circles, and of its competing phases, as squares, in VASP's r²SCAN. A bar is the change to LAK. Each element has its own scale.

### Wall times

Each is the whole time from the start to the converged result. Like runs can differ several times over from one machine to another.

```
VASP, r²SCAN, field gradients, TbPrHf2F14 (F1-2), 36 atoms, 600 eV, 4×3×2 k-points: 8.2 min on 16 virtual CPU cores (AMD EPYC)
VASP, LAK, field gradients, TbPrHf2F14 (F1-2), 36 atoms, 600 eV, 4×3×2 k-points: 10.4 min on 16 virtual CPU cores (AMD EPYC)
VASP, r²SCAN, field gradients, TbPrHf2F14 (F1-1), 36 atoms, 600 eV, 4×3×2 k-points: 9.2 min on 16 virtual CPU cores (AMD EPYC)
VASP, LAK, field gradients, TbPrHf2F14 (F1-1), 36 atoms, 600 eV, 4×3×2 k-points: 7.3 min on 16 virtual CPU cores (AMD EPYC)
VASP, r²SCAN, field gradients, HfF4, 40 atoms, 600 eV, 3×3×3 k-points: 4.6 min on 16 virtual CPU cores (Intel(R) Xeon(R) Processor @ 2.80GHz)
VASP, LAK, field gradients, HfF4, 40 atoms, 600 eV, 3×3×3 k-points: 3.3 min on 16 virtual CPU cores (Intel(R) Xeon(R) Processor)
```

## Core-level photoemission of TbPrHf2F14, polymorph F1

A core electron's binding energy is the cost of taking it out, and has two parts. The first is the depth of its level in the ground state, which follows the electrostatic potential at the atom. The second is the energy that the other electrons gain as they screen the hole. The second's change between crystals can outweigh the first's, so both are calculated. What the hole adds to the depth is E(hole) − E(ground) + the level in that supercell + the images' correction, or in a metal less the Fermi level in place of that correction. Softer PAW files move the zero of all levels, so a supercell's level differs from that in the crystal's own cell.

The depths come from the crystal's own cell, in r²SCAN at a cutoff of 500 eV, on the structure that r²SCAN+rVV10 relaxed. They are repeated in LAK, a meta-GGA of another design, for an error bar. A level includes exchange and correlation, and feels the potential over its own shell, so its shifts differ from shell to shell, and from those of the electrostatic potential at the core. The holes are made one at a time in supercells, in the same functional at 450 eV with the atoms held, and with softer PAW files for the atoms that only screen. They are made on sites that are picked to differ in depth and in neighbours, and each other site takes the screening of the one that is most like it in both.

Every energy with a hole holds a constant of that atom's PAW file, so the sums below aren't binding energies, and only their differences between crystals or sites have meaning. Each crystal's energies are counted from its own valence top, or from its Fermi level if it has no gap. A spectrometer counts from the Fermi level, whose place in a gap depends on the sample, so a measurement would shift all of one insulator's lines together, and their spacings are the safer test. Spin–orbit partners, multiplets and satellites aren't calculated.

Orderings of polymorph F1: F1-2, P-1, 36 atoms, standing for orderings with 68% of the polymorph's weight at 300 K; F1-1, P21, 36 atoms, standing for orderings with 26% of the polymorph's weight at 300 K. The 4f shell of Pr and Tb is frozen in the core, without spin.

They made up the lowest mixture of competing phases at 0 K in the learned potential of the structure search. DFT may favour another mixture, so a sample that split could hold other phases, with other spectra.

### TbPrHf2F14, polymorph F1, ordering F1-2

Within 0.02 Å its space group is P-1, and its cell of 36 atoms has these vectors in Å, which fix x, y and z: a₁ = (5.6274, 0.0005, 0.0007); a₂ = (0.0136, 9.0970, 0.0003); a₃ = (0.0190, 3.3108, 10.8353). Each atom's number in VASP's tables for this cell (a supercell has its own), its site and its fractional coordinates are:

(This output is printed above, under “Field gradients at the nuclei of TbPrHf2F14, polymorph F1”.)

(This table is printed above, under “Field gradients at the nuclei of TbPrHf2F14, polymorph F1”.)

The ground state in r²SCAN, on a 4×3×2 mesh, where the highest filled level is at -2.0894 and the lowest empty one at 5.7892 eV. Its core levels, by atom, are:

```
       N       E                     dE             d eps       ncg     rms          rms(c)
DAV:   9    -0.553082823424E+03    0.98724E-06   -0.34619E-06  3400   0.100E-02
   1 F= -.55308282E+03 E0= -.55308282E+03  d E =-.146879E-44

the core state eigenenergies are
   1-  1s   -668.4564
   2-  1s   -667.5789
   3-  1s   -668.3886
   4-  1s   -668.4853
   5-  1s   -667.6326
   6-  1s   -668.4604
   7-  1s   -668.5263
   8-  1s   -668.4199
   9-  1s   -668.3886
  10-  1s   -668.4713
  11-  1s   -668.4713
  12-  1s   -668.4735
  13-  1s   -668.4735
  14-  1s   -668.4764
  15-  1s   -668.4853
  16-  1s   -667.5789
  17-  1s   -668.3926
  18-  1s   -668.4564
  19-  1s   -667.6326
  20-  1s   -668.5263
  21-  1s   -668.4604
  22-  1s   -668.4764
  23-  1s   -668.3926
  24-  1s   -668.5599
  25-  1s   -668.5599
  26-  1s   -668.5524
  27-  1s   -668.5524
  28-  1s   -668.4199
  29-  1s -41947.9445  2s  -6778.3060  2p  -6071.8574  3s  -1475.1331  3p  -1250.2343
       3d   -934.9993  4s   -298.6950  4p   -224.4096  4d   -117.6231  4f     -3.5670
  30-  1s -41947.9445  2s  -6778.3060  2p  -6071.8574  3s  -1475.1331  3p  -1250.2343
       3d   -934.9993  4s   -298.6950  4p   -224.4096  4d   -117.6231  4f     -3.5669
  31-  1s -52006.4549  2s  -8655.1475  2p  -7698.2392  3s  -1934.8262  3p  -1638.5225
       3d  -1253.3172  4s   -391.1702  4p   -292.7329  4d   -157.0984  4f     -8.5379
       5s    -47.2744
  32-  1s -52006.4549  2s  -8655.1475  2p  -7698.2392  3s  -1934.8262  3p  -1638.5225
       3d  -1253.3172  4s   -391.1702  4p   -292.7329  4d   -157.0984  4f     -8.5379
       5s    -47.2743
  33-  1s -65442.4230  2s -11225.7911  2p  -9864.5303  3s  -2570.8574  3p  -2162.8166
       3d  -1681.0790  4s   -523.8905  4p   -389.1771  4d   -214.5864  4f    -21.0330
  34-  1s -65442.4230  2s -11225.7911  2p  -9864.5303  3s  -2570.8574  3p  -2162.8166
       3d  -1681.0790  4s   -523.8905  4p   -389.1771  4d   -214.5864  4f    -21.0330
  35-  1s -65442.4456  2s -11225.8135  2p  -9864.5527  3s  -2570.8792  3p  -2162.8384
       3d  -1681.1008  4s   -523.9109  4p   -389.1974  4d   -214.6065  4f    -21.0524
  36-  1s -65442.4456  2s -11225.8135  2p  -9864.5527  3s  -2570.8792  3p  -2162.8384
       3d  -1681.1008  4s   -523.9109  4p   -389.1974  4d   -214.6065  4f    -21.0524
```

The ground state in LAK, on a 4×3×2 mesh, where the highest filled level is at -2.0830 and the lowest empty one at 5.7980 eV. Its core levels, by atom, are:

```
       N       E                     dE             d eps       ncg     rms          rms(c)
DAV:  17     0.172621083750E+03    0.66162E-06   -0.28961E-07  3080   0.319E-03
   1 F= 0.17262108E+03 E0= 0.17262108E+03  d E =-.360424E-28

the core state eigenenergies are
   1-  1s   -669.3989
   2-  1s   -668.5220
   3-  1s   -669.3243
   4-  1s   -669.4238
   5-  1s   -668.5810
   6-  1s   -669.4001
   7-  1s   -669.4723
   8-  1s   -669.3629
   9-  1s   -669.3243
  10-  1s   -669.4118
  11-  1s   -669.4118
  12-  1s   -669.4119
  13-  1s   -669.4119
  14-  1s   -669.4186
  15-  1s   -669.4238
  16-  1s   -668.5220
  17-  1s   -669.3337
  18-  1s   -669.3989
  19-  1s   -668.5810
  20-  1s   -669.4723
  21-  1s   -669.4001
  22-  1s   -669.4186
  23-  1s   -669.3337
  24-  1s   -669.5037
  25-  1s   -669.5037
  26-  1s   -669.4952
  27-  1s   -669.4952
  28-  1s   -669.3629
  29-  1s -41975.0960  2s  -6793.9380  2p  -6088.7474  3s  -1481.2459  3p  -1256.6284
       3d   -942.4684  4s   -301.9727  4p   -227.5973  4d   -120.4262  4f     -4.9712
  30-  1s -41975.0960  2s  -6793.9380  2p  -6088.7474  3s  -1481.2459  3p  -1256.6284
       3d   -942.4684  4s   -301.9727  4p   -227.5973  4d   -120.4262  4f     -4.9711
  31-  1s -52036.2464  2s  -8672.5116  2p  -7717.1260  3s  -1941.8769  3p  -1645.9425
       3d  -1261.9393  4s   -394.7632  4p   -296.2826  4d   -160.4029  4f    -10.5136
       5s    -47.8379
  32-  1s -52036.2464  2s  -8672.5116  2p  -7717.1260  3s  -1941.8769  3p  -1645.9425
       3d  -1261.9393  4s   -394.7632  4p   -296.2826  4d   -160.4029  4f    -10.5135
       5s    -47.8379
  33-  1s -65474.6934  2s -11245.1634  2p  -9885.7100  3s  -2579.1853  3p  -2171.6125
       3d  -1691.1482  4s   -527.8984  4p   -393.1654  4d   -218.5135  4f    -23.8671
  34-  1s -65474.6934  2s -11245.1634  2p  -9885.7100  3s  -2579.1853  3p  -2171.6125
       3d  -1691.1482  4s   -527.8984  4p   -393.1654  4d   -218.5135  4f    -23.8671
  35-  1s -65474.7163  2s -11245.1861  2p  -9885.7327  3s  -2579.2073  3p  -2171.6345
       3d  -1691.1704  4s   -527.9191  4p   -393.1859  4d   -218.5338  4f    -23.8867
  36-  1s -65474.7163  2s -11245.1861  2p  -9885.7327  3s  -2579.2073  3p  -2171.6345
       3d  -1691.1704  4s   -527.9191  4p   -393.1859  4d   -218.5338  4f    -23.8867
```

A level's depth is the highest filled level less its own energy:

| Site | Shell | Depth in r²SCAN (eV) | Depth in LAK (eV) |
| --- | --- | --- | --- |
| F1 | 1s | 666.367 | 667.316 |
| F2 | 1s | 665.490 | 666.439 |
| F3 | 1s | 666.299 | 667.241 |
| F4 | 1s | 666.396 | 667.341 |
| F5 | 1s | 665.543 | 666.498 |
| F6 | 1s | 666.371 | 667.317 |
| F7 | 1s | 666.437 | 667.389 |
| F8 | 1s | 666.331 | 667.280 |
| F9 | 1s | 666.382 | 667.329 |
| F10 | 1s | 666.384 | 667.329 |
| F11 | 1s | 666.387 | 667.336 |
| F12 | 1s | 666.303 | 667.251 |
| F13 | 1s | 666.471 | 667.421 |
| F14 | 1s | 666.463 | 667.412 |
| Pr1 | 3d | 932.910 | 940.385 |
| Tb1 | 3d | 1251.228 | 1259.856 |
| Hf1 | 4f | 18.944 | 21.784 |
| Hf2 | 4f | 18.963 | 21.804 |

Its holes are made in a supercell of 72 atoms, in which a hole's images lie at least 10.7 Å away. The electron leaves the cell, whose charge a uniform background cancels.

The charge's images are screened by the electrons' permittivity, which r²SCAN gives, for independent particles and at zero frequency, as:

```
  frequency dependent      REAL DIELECTRIC FUNCTION (independent particle, no local field effects) density-density
     E(ev)        X           Y           Z          XY          YZ          ZX
  --------------------------------------------------------------------------------------------------------------
    0.000000    2.267610    2.295214    2.272835    0.000496    0.007220    0.000724
```

With it, Ewald's sum for a point charge in this supercell gives 0.875 eV, which the images have taken off the hole's energy and is added back.

A hole in F2's 1s shell, on a 2×2×2 mesh. The settings with the hole are below, and then the last cycles without it and with it.

```
ENCUT = 450
LREAL = Auto
NBANDS = 287
ISMEAR = 0
SIGMA = 0.03
METAGGA = R2SCAN
ICORELEVEL = 2
CLNT = 1
CLN = 1
CLL = 0
CLZ = 1
NELECT = 552.0

       N       E                     dE             d eps       ncg     rms          rms(c)
DAV:   7    -0.108516418362E+04    0.54241E-03   -0.17214E-03  6660   0.131E-01    0.669E-01
DAV:   8    -0.108516412372E+04    0.59892E-04   -0.39861E-04  4740   0.551E-02
   1 F= -.10851641E+04 E0= -.10851641E+04  d E =-.288004E-17
the core state eigenenergies are
   1-  1s   -668.9409

       N       E                     dE             d eps       ncg     rms          rms(c)
DAV:  13    -0.126181198815E+04   -0.34590E-04   -0.91922E-04  5475   0.835E-02    0.637E-02
DAV:  14    -0.126181200946E+04   -0.21305E-04   -0.10456E-04  3705   0.325E-02
   1 F= -.12618120E+04 E0= -.12618120E+04  d E =-.136788E-16
```

VASP's list of core levels for the supercell without the hole has it at -668.9409 eV. So the hole adds (-1261.812) − (-1085.164) + (-668.941) + 0.875 = -844.714 eV to the level's depth.

A hole in F3's 1s shell, on a 2×2×2 mesh. The settings with the hole are below, and then the last cycles without it and with it.

```
ENCUT = 450
LREAL = Auto
NBANDS = 287
ISMEAR = 0
SIGMA = 0.03
METAGGA = R2SCAN
ICORELEVEL = 2
CLNT = 1
CLN = 1
CLL = 0
CLZ = 1
NELECT = 552.0

       N       E                     dE             d eps       ncg     rms          rms(c)
DAV:   7    -0.108517169688E+04    0.21505E-03   -0.17957E-03  6690   0.126E-01    0.642E-01
DAV:   8    -0.108517163417E+04    0.62710E-04   -0.41414E-04  5025   0.522E-02
   1 F= -.10851716E+04 E0= -.10851716E+04  d E =-.975000E-18
the core state eigenenergies are
   1-  1s   -669.7676

       N       E                     dE             d eps       ncg     rms          rms(c)
DAV:  13    -0.126095477754E+04   -0.11159E-03   -0.53270E-03  5400   0.189E-01    0.127E-01
DAV:  14    -0.126095479663E+04   -0.19089E-04   -0.34222E-04  4890   0.636E-02
   1 F= -.12609548E+04 E0= -.12609548E+04  d E =-.158881E-30
```

VASP's list of core levels for the supercell without the hole has it at -669.7676 eV. So the hole adds (-1260.955) − (-1085.172) + (-669.768) + 0.875 = -844.676 eV to the level's depth.

A hole in F13's 1s shell, on a 2×2×2 mesh. The settings with the hole are below, and then the last cycles without it and with it.

```
ENCUT = 450
LREAL = Auto
NBANDS = 287
ISMEAR = 0
SIGMA = 0.03
METAGGA = R2SCAN
ICORELEVEL = 2
CLNT = 1
CLN = 1
CLL = 0
CLZ = 1
NELECT = 552.0

       N       E                     dE             d eps       ncg     rms          rms(c)
DAV:   7    -0.108516681751E+04    0.22649E-03   -0.19831E-03  5805   0.124E-01    0.632E-01
DAV:   8    -0.108516680169E+04    0.15823E-04   -0.47053E-04  5190   0.561E-02
   1 F= -.10851668E+04 E0= -.10851668E+04  d E =-.103412E-17
the core state eigenenergies are
   1-  1s   -669.9442

       N       E                     dE             d eps       ncg     rms          rms(c)
DAV:  12    -0.126070675763E+04   -0.69015E-04   -0.25841E-03  5295   0.185E-01    0.108E-01
DAV:  13    -0.126070680328E+04   -0.45655E-04   -0.52812E-04  5520   0.733E-02
   1 F= -.12607068E+04 E0= -.12607068E+04  d E =-.119252E-18
```

VASP's list of core levels for the supercell without the hole has it at -669.9442 eV. So the hole adds (-1260.707) − (-1085.167) + (-669.944) + 0.875 = -844.609 eV to the level's depth.

A hole in Pr1's 3d shell, on a 2×2×2 mesh. The settings with the hole are below, and then the last cycles without it and with it.

```
ENCUT = 450
LREAL = Auto
NBANDS = 287
ISMEAR = 0
SIGMA = 0.03
METAGGA = R2SCAN
ICORELEVEL = 2
CLNT = 2
CLN = 3
CLL = 2
CLZ = 1
NELECT = 552.0

       N       E                     dE             d eps       ncg     rms          rms(c)
DAV:   9    -0.108518994052E+04    0.26531E-03   -0.11929E-03  5224   0.102E-01    0.548E-02
DAV:  10    -0.108518988926E+04    0.51266E-04   -0.28541E-04  3568   0.519E-02
   1 F= -.10851899E+04 E0= -.10851899E+04  d E =-.469996E-20
the core state eigenenergies are
  57-  1s -41949.0353  2s  -6779.3969  2p  -6072.9482  3s  -1476.2240  3p  -1251.3251
       3d   -936.0902  4s   -299.7859  4p   -225.5004  4d   -118.7139  4f     -4.6578

       N       E                     dE             d eps       ncg     rms          rms(c)
DAV:  12    -0.112973748748E+04    0.26823E-03   -0.18390E-03  5216   0.163E-01    0.735E-02
DAV:  13    -0.112973752641E+04   -0.38929E-04   -0.63811E-04  4544   0.652E-02
   1 F= -.11297375E+04 E0= -.11297375E+04  d E =-.163607E-26
```

VASP's list of core levels for the supercell without the hole has it at -936.0902 eV. So the hole adds (-1129.738) − (-1085.190) + (-936.090) + 0.875 = -979.763 eV to the level's depth.

A hole in Tb1's 3d shell, on a 2×2×2 mesh. The settings with the hole are below, and then the last cycles without it and with it.

```
ENCUT = 450
LREAL = Auto
NBANDS = 287
ISMEAR = 0
SIGMA = 0.03
METAGGA = R2SCAN
ICORELEVEL = 2
CLNT = 3
CLN = 3
CLL = 2
CLZ = 1
NELECT = 552.0

       N       E                     dE             d eps       ncg     rms          rms(c)
DAV:   9    -0.108518994052E+04    0.26531E-03   -0.11929E-03  5224   0.102E-01    0.548E-02
DAV:  10    -0.108518988926E+04    0.51266E-04   -0.28541E-04  3568   0.519E-02
   1 F= -.10851899E+04 E0= -.10851899E+04  d E =-.469996E-20
the core state eigenenergies are
  61-  1s -52007.5477  2s  -8656.2404  2p  -7699.3321  3s  -1935.9191  3p  -1639.6155
       3d  -1254.4101  4s   -392.2634  4p   -293.8261  4d   -158.1916  4f     -9.6312
       5s    -48.3679

       N       E                     dE             d eps       ncg     rms          rms(c)
DAV:  12    -0.107570736598E+04    0.18733E-03   -0.12151E-03  5032   0.109E-01    0.112E-01
DAV:  13    -0.107570732210E+04    0.43881E-04   -0.15604E-04  2920   0.314E-02
   1 F= -.10757073E+04 E0= -.10757073E+04  d E =-.256639E-30
```

VASP's list of core levels for the supercell without the hole has it at -1254.4101 eV. So the hole adds (-1075.707) − (-1085.190) + (-1254.410) + 0.875 = -1244.053 eV to the level's depth.

A hole in Hf1's 4f shell, on a 2×2×2 mesh. The settings with the hole are below, and then the last cycles without it and with it.

```
ENCUT = 450
LREAL = Auto
NBANDS = 288
ISMEAR = 0
SIGMA = 0.03
NELECT = 554.0
METAGGA = R2SCAN
ICORELEVEL = 2
CLNT = 4
CLN = 4
CLL = 3
CLZ = 1

       N       E                     dE             d eps       ncg     rms          rms(c)
DAV:   6    -0.108776759584E+04   -0.29390E-03   -0.48928E-03  5168   0.166E-01    0.182E-01
DAV:   7    -0.108776762913E+04   -0.33284E-04   -0.41051E-04  4344   0.574E-02
   1 F= -.10877676E+04 E0= -.10877676E+04  d E =-.559871E-51
the core state eigenenergies are
  65-  1s -65443.4806  2s -11226.8450  2p  -9865.5846  3s  -2571.9069  3p  -2163.8661
       3d  -1682.1289  4s   -524.9338  4p   -390.2198  4d   -215.6282  4f    -22.0721

       N       E                     dE             d eps       ncg     rms          rms(c)
DAV:  14    -0.125672873032E+04    0.12023E-03   -0.73993E-04  4352   0.790E-02    0.325E-01
DAV:  15    -0.125672867604E+04    0.54277E-04   -0.75786E-05  2712   0.229E-02
   1 F= -.12567287E+04 E0= -.12567287E+04  d E =-.172489E-28
```

VASP's list of core levels for the supercell without the hole has it at -22.0721 eV. So the hole adds (-1256.729) − (-1087.768) + (-22.072) + 0.875 = -190.158 eV to the level's depth.

| Site | Depth (eV) | Hole taken from | What it adds (eV) | Sum (eV) |
| --- | --- | --- | --- | --- |
| F1 | 666.367 | F13 | -844.609 | -178.242 |
| F2 | 665.490 | F2 | -844.714 | -179.224 |
| F3 | 666.299 | F3 | -844.676 | -178.377 |
| F4 | 666.396 | F3 | -844.676 | -178.280 |
| F5 | 665.543 | F2 | -844.714 | -179.171 |
| F6 | 666.371 | F3 | -844.676 | -178.305 |
| F7 | 666.437 | F13 | -844.609 | -178.172 |
| F8 | 666.331 | F3 | -844.676 | -178.345 |
| F9 | 666.382 | F3 | -844.676 | -178.294 |
| F10 | 666.384 | F3 | -844.676 | -178.292 |
| F11 | 666.387 | F13 | -844.609 | -178.222 |
| F12 | 666.303 | F13 | -844.609 | -178.306 |
| F13 | 666.471 | F13 | -844.609 | -178.139 |
| F14 | 666.463 | F13 | -844.609 | -178.146 |
| Pr1 | 932.910 | Pr1 | -979.763 | -46.853 |
| Tb1 | 1251.228 | Tb1 | -1244.053 | 7.175 |
| Hf1 | 18.944 | Hf1 | -190.158 | -171.215 |
| Hf2 | 18.963 | Hf1 | -190.158 | -171.195 |

### TbPrHf2F14, polymorph F1, ordering F1-1

Within 0.02 Å its space group is P21, and its cell of 36 atoms has these vectors in Å, which fix x, y and z: a₁ = (0.0000, -5.6166, 0.0000); a₂ = (-9.0960, 0.0000, -0.0003); a₃ = (3.3111, 0.0000, -10.8534). Each atom's number in VASP's tables for this cell (a supercell has its own), its site and its fractional coordinates are:

(This output is printed above, under “Field gradients at the nuclei of TbPrHf2F14, polymorph F1”.)

(This table is printed above, under “Field gradients at the nuclei of TbPrHf2F14, polymorph F1”.)

The ground state in r²SCAN, on a 4×3×2 mesh, where the highest filled level is at -2.0599 and the lowest empty one at 5.7918 eV. Its core levels, by atom, are:

```
       N       E                     dE             d eps       ncg     rms          rms(c)
DAV:  10    -0.553082941272E+03   -0.16620E-05   -0.22561E-06  2864   0.122E-02
   1 F= -.55308294E+03 E0= -.55308294E+03  d E =-.504150E-15

the core state eigenenergies are
   1-  1s   -668.4811
   2-  1s   -667.6230
   3-  1s   -668.4389
   4-  1s   -668.5485
   5-  1s   -667.5859
   6-  1s   -668.4811
   7-  1s   -668.5485
   8-  1s   -668.4497
   9-  1s   -668.3358
  10-  1s   -668.4801
  11-  1s   -668.5450
  12-  1s   -668.4956
  13-  1s   -668.5242
  14-  1s   -668.4497
  15-  1s   -668.4541
  16-  1s   -667.5859
  17-  1s   -668.3358
  18-  1s   -668.4377
  19-  1s   -667.6230
  20-  1s   -668.4541
  21-  1s   -668.4377
  22-  1s   -668.4279
  23-  1s   -668.4389
  24-  1s   -668.5242
  25-  1s   -668.4956
  26-  1s   -668.5450
  27-  1s   -668.4801
  28-  1s   -668.4279
  29-  1s -41947.9003  2s  -6778.2622  2p  -6071.8134  3s  -1475.0908  3p  -1250.1920
       3d   -934.9568  4s   -298.6553  4p   -224.3700  4d   -117.5839  4f     -3.5313
  30-  1s -41947.9003  2s  -6778.2622  2p  -6071.8134  3s  -1475.0908  3p  -1250.1920
       3d   -934.9568  4s   -298.6553  4p   -224.3700  4d   -117.5839  4f     -3.5313
  31-  1s -52006.5166  2s  -8655.2083  2p  -7698.3002  3s  -1934.8847  3p  -1638.5811
       3d  -1253.3760  4s   -391.2250  4p   -292.7874  4d   -157.1523  4f     -8.5885
       5s    -47.3192
  32-  1s -52006.5166  2s  -8655.2083  2p  -7698.3002  3s  -1934.8847  3p  -1638.5811
       3d  -1253.3760  4s   -391.2250  4p   -292.7874  4d   -157.1523  4f     -8.5884
       5s    -47.3192
  33-  1s -65442.4242  2s -11225.7919  2p  -9864.5312  3s  -2570.8576  3p  -2162.8168
       3d  -1681.0792  4s   -523.8891  4p   -389.1756  4d   -214.5847  4f    -21.0305
  34-  1s -65442.4379  2s -11225.8061  2p  -9864.5453  3s  -2570.8726  3p  -2162.8317
       3d  -1681.0941  4s   -523.9059  4p   -389.1925  4d   -214.6019  4f    -21.0486
  35-  1s -65442.4379  2s -11225.8061  2p  -9864.5453  3s  -2570.8726  3p  -2162.8317
       3d  -1681.0941  4s   -523.9059  4p   -389.1925  4d   -214.6019  4f    -21.0486
  36-  1s -65442.4242  2s -11225.7919  2p  -9864.5312  3s  -2570.8576  3p  -2162.8168
       3d  -1681.0792  4s   -523.8891  4p   -389.1756  4d   -214.5847  4f    -21.0305
```

The ground state in LAK, on a 4×3×2 mesh, where the highest filled level is at -2.0571 and the lowest empty one at 5.8048 eV. Its core levels, by atom, are:

```
       N       E                     dE             d eps       ncg     rms          rms(c)
DAV:  13     0.172621531725E+03   -0.21525E-05   -0.23215E-06  2880   0.786E-03
   1 F= 0.17262153E+03 E0= 0.17262153E+03  d E =-.100263E-54

the core state eigenenergies are
   1-  1s   -669.4222
   2-  1s   -668.5726
   3-  1s   -669.3777
   4-  1s   -669.4936
   5-  1s   -668.5261
   6-  1s   -669.4222
   7-  1s   -669.4936
   8-  1s   -669.3905
   9-  1s   -669.2736
  10-  1s   -669.4178
  11-  1s   -669.4891
  12-  1s   -669.4362
  13-  1s   -669.4648
  14-  1s   -669.3905
  15-  1s   -669.3943
  16-  1s   -668.5261
  17-  1s   -669.2736
  18-  1s   -669.3809
  19-  1s   -668.5726
  20-  1s   -669.3943
  21-  1s   -669.3809
  22-  1s   -669.3722
  23-  1s   -669.3777
  24-  1s   -669.4648
  25-  1s   -669.4362
  26-  1s   -669.4891
  27-  1s   -669.4178
  28-  1s   -669.3722
  29-  1s -41975.0511  2s  -6793.8935  2p  -6088.7028  3s  -1481.2030  3p  -1256.5855
       3d   -942.4253  4s   -301.9323  4p   -227.5570  4d   -120.3863  4f     -4.9345
  30-  1s -41975.0511  2s  -6793.8935  2p  -6088.7028  3s  -1481.2030  3p  -1256.5855
       3d   -942.4253  4s   -301.9323  4p   -227.5570  4d   -120.3863  4f     -4.9348
  31-  1s -52036.3066  2s  -8672.5710  2p  -7717.1856  3s  -1941.9341  3p  -1645.9997
       3d  -1261.9968  4s   -394.8169  4p   -296.3360  4d   -160.4558  4f    -10.5630
       5s    -47.8813
  32-  1s -52036.3066  2s  -8672.5710  2p  -7717.1856  3s  -1941.9341  3p  -1645.9997
       3d  -1261.9968  4s   -394.8169  4p   -296.3360  4d   -160.4558  4f    -10.5630
       5s    -47.8813
  33-  1s -65474.6940  2s -11245.1637  2p  -9885.7103  3s  -2579.1849  3p  -2171.6121
       3d  -1691.1480  4s   -527.8966  4p   -393.1634  4d   -218.5113  4f    -23.8641
  34-  1s -65474.7077  2s -11245.1779  2p  -9885.7245  3s  -2579.1999  3p  -2171.6271
       3d  -1691.1628  4s   -527.9134  4p   -393.1804  4d   -218.5286  4f    -23.8825
  35-  1s -65474.7077  2s -11245.1779  2p  -9885.7245  3s  -2579.1999  3p  -2171.6271
       3d  -1691.1628  4s   -527.9134  4p   -393.1804  4d   -218.5286  4f    -23.8825
  36-  1s -65474.6940  2s -11245.1637  2p  -9885.7103  3s  -2579.1849  3p  -2171.6121
       3d  -1691.1480  4s   -527.8966  4p   -393.1634  4d   -218.5113  4f    -23.8641
```

A level's depth is the highest filled level less its own energy:

| Site | Shell | Depth in r²SCAN (eV) | Depth in LAK (eV) |
| --- | --- | --- | --- |
| F1 | 1s | 666.421 | 667.365 |
| F2 | 1s | 665.563 | 666.515 |
| F3 | 1s | 666.379 | 667.321 |
| F4 | 1s | 666.489 | 667.437 |
| F5 | 1s | 665.526 | 666.469 |
| F6 | 1s | 666.390 | 667.333 |
| F7 | 1s | 666.276 | 667.216 |
| F8 | 1s | 666.420 | 667.361 |
| F9 | 1s | 666.485 | 667.432 |
| F10 | 1s | 666.436 | 667.379 |
| F11 | 1s | 666.464 | 667.408 |
| F12 | 1s | 666.394 | 667.337 |
| F13 | 1s | 666.378 | 667.324 |
| F14 | 1s | 666.368 | 667.315 |
| Pr1 | 3d | 932.897 | 940.368 |
| Tb1 | 3d | 1251.316 | 1259.940 |
| Hf1 | 4f | 18.971 | 21.807 |
| Hf2 | 4f | 18.989 | 21.825 |

Its holes are made in a supercell of 72 atoms, in which a hole's images lie at least 10.7 Å away. The electron leaves the cell, whose charge a uniform background cancels.

The charge's images are screened by the electrons' permittivity, which r²SCAN gives, for independent particles and at zero frequency, as:

```
  frequency dependent      REAL DIELECTRIC FUNCTION (independent particle, no local field effects) density-density
     E(ev)        X           Y           Z
  ------------------------------------------------
    0.000000    2.296044    2.267760    2.274244
```

Only the diagonal is shown and used.

With it, Ewald's sum for a point charge in this supercell gives 0.875 eV, which the images have taken off the hole's energy and is added back.

A hole in F2's 1s shell, on a 2×2×2 mesh. The settings with the hole are below, and then the last cycles without it and with it.

```
ENCUT = 450
LREAL = Auto
NBANDS = 287
ISMEAR = 0
SIGMA = 0.03
METAGGA = R2SCAN
ICORELEVEL = 2
CLNT = 1
CLN = 1
CLL = 0
CLZ = 1
NELECT = 552.0

       N       E                     dE             d eps       ncg     rms          rms(c)
DAV:   7    -0.108511928196E+04    0.35268E-03   -0.19657E-03  6555   0.143E-01    0.552E-01
DAV:   8    -0.108511925359E+04    0.28367E-04   -0.23543E-04  4170   0.455E-02
   1 F= -.10851193E+04 E0= -.10851193E+04  d E =-.712138E-15
the core state eigenenergies are
   1-  1s   -669.0022

       N       E                     dE             d eps       ncg     rms          rms(c)
DAV:  12    -0.126165909415E+04    0.39618E-04   -0.19136E-03  5595   0.172E-01    0.815E-02
DAV:  13    -0.126165911034E+04   -0.16188E-04   -0.37211E-04  4800   0.585E-02
   1 F= -.12616591E+04 E0= -.12616591E+04  d E =-.292772E-22
```

VASP's list of core levels for the supercell without the hole has it at -669.0022 eV. So the hole adds (-1261.659) − (-1085.119) + (-669.002) + 0.875 = -844.667 eV to the level's depth.

A hole in F4's 1s shell, on a 2×2×2 mesh. The settings with the hole are below, and then the last cycles without it and with it.

```
ENCUT = 450
LREAL = Auto
NBANDS = 287
ISMEAR = 0
SIGMA = 0.03
METAGGA = R2SCAN
ICORELEVEL = 2
CLNT = 1
CLN = 1
CLL = 0
CLZ = 1
NELECT = 552.0

       N       E                     dE             d eps       ncg     rms          rms(c)
DAV:   7    -0.108512670863E+04    0.46756E-03   -0.18917E-03  5760   0.121E-01    0.616E-01
DAV:   8    -0.108512676960E+04   -0.60978E-04   -0.34198E-04  4140   0.531E-02
   1 F= -.10851268E+04 E0= -.10851268E+04  d E =-.301424E-14
the core state eigenenergies are
   1-  1s   -669.9419

       N       E                     dE             d eps       ncg     rms          rms(c)
DAV:  13    -0.126068312437E+04   -0.99694E-04   -0.13392E-03  5280   0.822E-02    0.125E-01
DAV:  14    -0.126068308545E+04    0.38921E-04   -0.29453E-04  4695   0.588E-02
   1 F= -.12606831E+04 E0= -.12606831E+04  d E =-.448067E-33
```

VASP's list of core levels for the supercell without the hole has it at -669.9419 eV. So the hole adds (-1260.683) − (-1085.127) + (-669.942) + 0.875 = -844.624 eV to the level's depth.

A hole in F5's 1s shell, on a 2×2×2 mesh. The settings with the hole are below, and then the last cycles without it and with it.

```
ENCUT = 450
LREAL = Auto
NBANDS = 287
ISMEAR = 0
SIGMA = 0.03
METAGGA = R2SCAN
ICORELEVEL = 2
CLNT = 1
CLN = 1
CLL = 0
CLZ = 1
NELECT = 552.0

       N       E                     dE             d eps       ncg     rms          rms(c)
DAV:   7    -0.108512001933E+04    0.65127E-03   -0.24540E-03  6615   0.161E-01    0.628E-01
DAV:   8    -0.108511999555E+04    0.23772E-04   -0.28224E-04  4230   0.467E-02
   1 F= -.10851200E+04 E0= -.10851200E+04  d E =-.430879E-15
the core state eigenenergies are
   1-  1s   -668.9556

       N       E                     dE             d eps       ncg     rms          rms(c)
DAV:  13    -0.126182768292E+04   -0.99679E-04   -0.50648E-04  5430   0.597E-02    0.588E-02
DAV:  14    -0.126182771145E+04   -0.28533E-04   -0.20305E-04  3900   0.362E-02
   1 F= -.12618277E+04 E0= -.12618277E+04  d E =-.139266E-16
```

VASP's list of core levels for the supercell without the hole has it at -668.9556 eV. So the hole adds (-1261.828) − (-1085.120) + (-668.956) + 0.875 = -844.789 eV to the level's depth.

A hole in F7's 1s shell, on a 2×2×2 mesh. The settings with the hole are below, and then the last cycles without it and with it.

```
ENCUT = 450
LREAL = Auto
NBANDS = 287
ISMEAR = 0
SIGMA = 0.03
METAGGA = R2SCAN
ICORELEVEL = 2
CLNT = 1
CLN = 1
CLL = 0
CLZ = 1
NELECT = 552.0

       N       E                     dE             d eps       ncg     rms          rms(c)
DAV:   7    -0.108512526742E+04    0.31752E-03   -0.16622E-03  6315   0.118E-01    0.589E-01
DAV:   8    -0.108512520701E+04    0.60412E-04   -0.27315E-04  3945   0.468E-02
   1 F= -.10851252E+04 E0= -.10851252E+04  d E =-.294333E-14
the core state eigenenergies are
   1-  1s   -669.7193

       N       E                     dE             d eps       ncg     rms          rms(c)
DAV:  13    -0.126096391276E+04   -0.14020E-03   -0.20589E-03  5280   0.107E-01    0.192E-01
DAV:  14    -0.126096385513E+04    0.57634E-04   -0.43800E-04  4860   0.618E-02
   1 F= -.12609639E+04 E0= -.12609639E+04  d E =-.147990E-28
```

VASP's list of core levels for the supercell without the hole has it at -669.7193 eV. So the hole adds (-1260.964) − (-1085.125) + (-669.719) + 0.875 = -844.683 eV to the level's depth.

A hole in Pr1's 3d shell, on a 2×2×2 mesh. The settings with the hole are below, and then the last cycles without it and with it.

```
ENCUT = 450
LREAL = Auto
NBANDS = 287
ISMEAR = 0
SIGMA = 0.03
METAGGA = R2SCAN
ICORELEVEL = 2
CLNT = 2
CLN = 3
CLL = 2
CLZ = 1
NELECT = 552.0

       N       E                     dE             d eps       ncg     rms          rms(c)
DAV:   9    -0.108514489852E+04    0.43316E-05   -0.10653E-03  4784   0.884E-02    0.652E-02
DAV:  10    -0.108514490003E+04   -0.15026E-05   -0.13130E-04  2936   0.327E-02
   1 F= -.10851449E+04 E0= -.10851449E+04  d E =-.848771E-17
the core state eigenenergies are
  57-  1s -41948.9913  2s  -6779.3532  2p  -6072.9044  3s  -1476.1817  3p  -1251.2828
       3d   -936.0477  4s   -299.7460  4p   -225.4607  4d   -118.6746  4f     -4.6220

       N       E                     dE             d eps       ncg     rms          rms(c)
DAV:  13    -0.112974224492E+04   -0.58520E-04   -0.11407E-03  4864   0.913E-02    0.763E-02
DAV:  14    -0.112974227957E+04   -0.34648E-04   -0.87560E-05  2656   0.261E-02
   1 F= -.11297423E+04 E0= -.11297423E+04  d E =-.249879E-26
```

VASP's list of core levels for the supercell without the hole has it at -936.0477 eV. So the hole adds (-1129.742) − (-1085.145) + (-936.048) + 0.875 = -979.770 eV to the level's depth.

A hole in Tb1's 3d shell, on a 2×2×2 mesh. The settings with the hole are below, and then the last cycles without it and with it.

```
ENCUT = 450
LREAL = Auto
NBANDS = 287
ISMEAR = 0
SIGMA = 0.03
METAGGA = R2SCAN
ICORELEVEL = 2
CLNT = 3
CLN = 3
CLL = 2
CLZ = 1
NELECT = 552.0

       N       E                     dE             d eps       ncg     rms          rms(c)
DAV:   9    -0.108514489852E+04    0.43316E-05   -0.10653E-03  4784   0.884E-02    0.652E-02
DAV:  10    -0.108514490003E+04   -0.15022E-05   -0.13130E-04  2936   0.327E-02
   1 F= -.10851449E+04 E0= -.10851449E+04  d E =-.848771E-17
the core state eigenenergies are
  61-  1s -52007.6094  2s  -8656.3012  2p  -7699.3930  3s  -1935.9777  3p  -1639.6741
       3d  -1254.4690  4s   -392.3184  4p   -293.8808  4d   -158.2458  4f     -9.6821
       5s    -48.4133

       N       E                     dE             d eps       ncg     rms          rms(c)
DAV:  11    -0.107559602087E+04    0.11547E-04   -0.20133E-03  5408   0.158E-01    0.182E-01
DAV:  12    -0.107559594926E+04    0.71608E-04   -0.58327E-04  4488   0.630E-02
   1 F= -.10755959E+04 E0= -.10755959E+04  d E =-.108583E-25
```

VASP's list of core levels for the supercell without the hole has it at -1254.4690 eV. So the hole adds (-1075.596) − (-1085.145) + (-1254.469) + 0.875 = -1244.045 eV to the level's depth.

A hole in Hf1's 4f shell, on a 2×2×2 mesh. The settings with the hole are below, and then the last cycles without it and with it.

```
ENCUT = 450
LREAL = Auto
NBANDS = 288
ISMEAR = 0
SIGMA = 0.03
NELECT = 554.0
METAGGA = R2SCAN
ICORELEVEL = 2
CLNT = 4
CLN = 4
CLL = 3
CLZ = 1

       N       E                     dE             d eps       ncg     rms          rms(c)
DAV:   8    -0.108772364860E+04    0.11977E-03   -0.28929E-04  3848   0.423E-02    0.314E-02
DAV:   9    -0.108772370345E+04   -0.54852E-04   -0.39842E-05  2688   0.202E-02
   1 F= -.10877237E+04 E0= -.10877237E+04  d E =-.181542E-42
the core state eigenenergies are
  65-  1s -65443.4833  2s -11226.8473  2p  -9865.5869  3s  -2571.9087  3p  -2163.8678
       3d  -1682.1307  4s   -524.9341  4p   -390.2199  4d   -215.6281  4f    -22.0710

       N       E                     dE             d eps       ncg     rms          rms(c)
DAV:  15    -0.125668743977E+04    0.12876E-03   -0.25962E-04  3344   0.588E-02    0.293E-01
DAV:  16    -0.125668738754E+04    0.52226E-04   -0.49230E-04  4056   0.835E-02
   1 F= -.12566874E+04 E0= -.12566874E+04  d E =-.107184E-35
```

VASP's list of core levels for the supercell without the hole has it at -22.0710 eV. So the hole adds (-1256.687) − (-1087.724) + (-22.071) + 0.875 = -190.160 eV to the level's depth.

| Site | Depth (eV) | Hole taken from | What it adds (eV) | Sum (eV) |
| --- | --- | --- | --- | --- |
| F1 | 666.421 | F4 | -844.624 | -178.202 |
| F2 | 665.563 | F2 | -844.667 | -179.104 |
| F3 | 666.379 | F4 | -844.624 | -178.245 |
| F4 | 666.489 | F4 | -844.624 | -178.135 |
| F5 | 665.526 | F5 | -844.789 | -179.263 |
| F6 | 666.390 | F7 | -844.683 | -178.294 |
| F7 | 666.276 | F7 | -844.683 | -178.407 |
| F8 | 666.420 | F7 | -844.683 | -178.263 |
| F9 | 666.485 | F4 | -844.624 | -178.138 |
| F10 | 666.436 | F7 | -844.683 | -178.248 |
| F11 | 666.464 | F4 | -844.624 | -178.159 |
| F12 | 666.394 | F7 | -844.683 | -178.289 |
| F13 | 666.378 | F7 | -844.683 | -178.306 |
| F14 | 666.368 | F4 | -844.624 | -178.256 |
| Pr1 | 932.897 | Pr1 | -979.770 | -46.874 |
| Tb1 | 1251.316 | Tb1 | -1244.045 | 7.271 |
| Hf1 | 18.971 | Hf1 | -190.160 | -171.189 |
| Hf2 | 18.989 | Hf1 | -190.160 | -171.171 |

### HfF4, a competing phase

Within 0.02 Å its space group is P42/m, and its cell of 40 atoms has these vectors in Å, which fix x, y and z: a₁ = (0.0000, 0.0000, 7.6378); a₂ = (7.8188, 0.0000, 0.0000); a₃ = (0.0000, 7.8188, 0.0000). Each atom's number in VASP's tables for this cell (a supercell has its own), its site and its fractional coordinates are:

(This output is printed above, under “Field gradients at the nuclei of TbPrHf2F14, polymorph F1”.)

(This table is printed above, under “Field gradients at the nuclei of TbPrHf2F14, polymorph F1”.)

The ground state in r²SCAN, on a 3×3×3 mesh, where the highest filled level is at 0.7501 and the lowest empty one at 7.4224 eV. Its core levels, by atom, are:

```
       N       E                     dE             d eps       ncg     rms          rms(c)
DAV:   9    -0.646917570035E+03    0.38694E-05   -0.24332E-06  1680   0.849E-03
   1 F= -.64691757E+03 E0= -.64691757E+03  d E =-.158967E-11

the core state eigenenergies are
   1-  1s   -665.8560
   2-  1s   -666.0544
   3-  1s   -665.9248
   4-  1s   -666.0544
   5-  1s   -665.9248
   6-  1s   -666.0544
   7-  1s   -665.9179
   8-  1s   -665.9248
   9-  1s   -666.4255
  10-  1s   -665.9248
  11-  1s   -665.9179
  12-  1s   -665.9248
  13-  1s   -665.9248
  14-  1s   -665.9179
  15-  1s   -666.4255
  16-  1s   -666.0544
  17-  1s   -665.9248
  18-  1s   -666.0544
  19-  1s   -666.4432
  20-  1s   -666.4255
  21-  1s   -665.8560
  22-  1s   -666.4255
  23-  1s   -666.4432
  24-  1s   -665.9248
  25-  1s   -666.4432
  26-  1s   -666.0544
  27-  1s   -665.8560
  28-  1s   -665.9179
  29-  1s   -666.0544
  30-  1s   -666.4432
  31-  1s   -666.0544
  32-  1s   -665.8560
  33-  1s -65440.7694  2s -11224.1222  2p  -9862.8635  3s  -2569.1509  3p  -2161.1097
       3d  -1679.3780  4s   -522.0913  4p   -387.3676  4d   -212.7644  4f    -19.1599
  34-  1s -65440.7694  2s -11224.1222  2p  -9862.8635  3s  -2569.1509  3p  -2161.1097
       3d  -1679.3780  4s   -522.0913  4p   -387.3676  4d   -212.7644  4f    -19.1599
  35-  1s -65440.7694  2s -11224.1222  2p  -9862.8635  3s  -2569.1509  3p  -2161.1097
       3d  -1679.3780  4s   -522.0913  4p   -387.3676  4d   -212.7644  4f    -19.1599
  36-  1s -65440.7694  2s -11224.1222  2p  -9862.8635  3s  -2569.1509  3p  -2161.1097
       3d  -1679.3780  4s   -522.0913  4p   -387.3676  4d   -212.7644  4f    -19.1599
  37-  1s -65440.7694  2s -11224.1222  2p  -9862.8635  3s  -2569.1509  3p  -2161.1097
       3d  -1679.3780  4s   -522.0913  4p   -387.3676  4d   -212.7644  4f    -19.1599
  38-  1s -65440.7694  2s -11224.1222  2p  -9862.8635  3s  -2569.1509  3p  -2161.1097
       3d  -1679.3780  4s   -522.0913  4p   -387.3676  4d   -212.7644  4f    -19.1599
  39-  1s -65440.7694  2s -11224.1222  2p  -9862.8635  3s  -2569.1509  3p  -2161.1097
       3d  -1679.3780  4s   -522.0913  4p   -387.3676  4d   -212.7644  4f    -19.1599
  40-  1s -65440.7694  2s -11224.1222  2p  -9862.8635  3s  -2569.1509  3p  -2161.1097
       3d  -1679.3780  4s   -522.0913  4p   -387.3676  4d   -212.7644  4f    -19.1599
```

The ground state in LAK, on a 3×3×3 mesh, where the highest filled level is at 0.8092 and the lowest empty one at 7.6022 eV. Its core levels, by atom, are:

```
       N       E                     dE             d eps       ncg     rms          rms(c)
DAV:   9     0.157922821935E+03    0.66080E-05   -0.34596E-06  1696   0.105E-02
   1 F= 0.15792282E+03 E0= 0.15792282E+03  d E =-.264518E-22

the core state eigenenergies are
   1-  1s   -666.7220
   2-  1s   -666.9352
   3-  1s   -666.7996
   4-  1s   -666.9352
   5-  1s   -666.7996
   6-  1s   -666.9352
   7-  1s   -666.7826
   8-  1s   -666.7996
   9-  1s   -667.3172
  10-  1s   -666.7996
  11-  1s   -666.7826
  12-  1s   -666.7996
  13-  1s   -666.7996
  14-  1s   -666.7826
  15-  1s   -667.3172
  16-  1s   -666.9352
  17-  1s   -666.7996
  18-  1s   -666.9352
  19-  1s   -667.3388
  20-  1s   -667.3172
  21-  1s   -666.7220
  22-  1s   -667.3172
  23-  1s   -667.3388
  24-  1s   -666.7996
  25-  1s   -667.3388
  26-  1s   -666.9352
  27-  1s   -666.7220
  28-  1s   -666.7826
  29-  1s   -666.9352
  30-  1s   -667.3388
  31-  1s   -666.9352
  32-  1s   -666.7220
  33-  1s -65473.0403  2s -11243.4948  2p  -9884.0435  3s  -2577.4788  3p  -2169.9057
       3d  -1689.4474  4s   -526.0999  4p   -391.3565  4d   -216.6916  4f    -21.9909
  34-  1s -65473.0403  2s -11243.4948  2p  -9884.0435  3s  -2577.4788  3p  -2169.9057
       3d  -1689.4474  4s   -526.0999  4p   -391.3565  4d   -216.6916  4f    -21.9909
  35-  1s -65473.0403  2s -11243.4948  2p  -9884.0435  3s  -2577.4788  3p  -2169.9057
       3d  -1689.4474  4s   -526.0999  4p   -391.3565  4d   -216.6916  4f    -21.9909
  36-  1s -65473.0403  2s -11243.4948  2p  -9884.0435  3s  -2577.4788  3p  -2169.9057
       3d  -1689.4474  4s   -526.0999  4p   -391.3565  4d   -216.6916  4f    -21.9909
  37-  1s -65473.0403  2s -11243.4948  2p  -9884.0435  3s  -2577.4788  3p  -2169.9057
       3d  -1689.4474  4s   -526.0999  4p   -391.3565  4d   -216.6916  4f    -21.9909
  38-  1s -65473.0403  2s -11243.4948  2p  -9884.0435  3s  -2577.4788  3p  -2169.9057
       3d  -1689.4474  4s   -526.0999  4p   -391.3565  4d   -216.6916  4f    -21.9909
  39-  1s -65473.0403  2s -11243.4948  2p  -9884.0435  3s  -2577.4788  3p  -2169.9057
       3d  -1689.4474  4s   -526.0999  4p   -391.3565  4d   -216.6916  4f    -21.9909
  40-  1s -65473.0403  2s -11243.4948  2p  -9884.0435  3s  -2577.4788  3p  -2169.9057
       3d  -1689.4474  4s   -526.0999  4p   -391.3565  4d   -216.6916  4f    -21.9909
```

A level's depth is the highest filled level less its own energy:

| Site | Shell | Depth in r²SCAN (eV) | Depth in LAK (eV) |
| --- | --- | --- | --- |
| F1 | 1s | 666.606 | 667.531 |
| F2 | 1s | 666.804 | 667.744 |
| F3 | 1s | 666.675 | 667.609 |
| F4 | 1s | 666.668 | 667.592 |
| F5 | 1s | 667.176 | 668.126 |
| F6 | 1s | 667.193 | 668.148 |
| Hf1 | 4f | 19.910 | 22.800 |

Its holes are made in a supercell of 80 atoms, in which a hole's images lie at least 10.9 Å away. The electron leaves the cell, whose charge a uniform background cancels.

The charge's images are screened by the electrons' permittivity, which r²SCAN gives, for independent particles and at zero frequency, as:

```
  frequency dependent      REAL DIELECTRIC FUNCTION (independent particle, no local field effects) density-density
     E(ev)        X           Y           Z          XY          YZ          ZX
  --------------------------------------------------------------------------------------------------------------
    0.000000    2.616437    2.616437    2.599151   -0.006014    0.000000    0.000000
```

With it, Ewald's sum for a point charge in this supercell gives 0.815 eV, which the images have taken off the hole's energy and is added back.

A hole in F1's 1s shell, on a 2×2×2 mesh. The settings with the hole are below, and then the last cycles without it and with it.

```
ENCUT = 450
LREAL = Auto
NBANDS = 316
ISMEAR = 0
SIGMA = 0.03
METAGGA = R2SCAN
ICORELEVEL = 2
CLNT = 1
CLN = 1
CLL = 0
CLZ = 1
NELECT = 608.0

       N       E                     dE             d eps       ncg     rms          rms(c)
DAV:   7    -0.125095173962E+04    0.49535E-03   -0.16295E-03  5415   0.133E-01    0.597E-01
DAV:   8    -0.125095172061E+04    0.19010E-04   -0.89364E-05  2550   0.291E-02
   1 F= -.12509517E+04 E0= -.12509517E+04  d E =-.413175E-33
the core state eigenenergies are
   1-  1s   -668.2428

       N       E                     dE             d eps       ncg     rms          rms(c)
DAV:  13    -0.142834696852E+04   -0.86976E-04   -0.79522E-04  4200   0.624E-02    0.638E-02
DAV:  14    -0.142834697143E+04   -0.29138E-05   -0.28356E-05  2520   0.156E-02
   1 F= -.14283470E+04 E0= -.14283470E+04  d E =-.101014E-32
```

VASP's list of core levels for the supercell without the hole has it at -668.2428 eV. So the hole adds (-1428.347) − (-1250.952) + (-668.243) + 0.815 = -844.823 eV to the level's depth.

A hole in F2's 1s shell, on a 2×2×2 mesh. The settings with the hole are below, and then the last cycles without it and with it.

```
ENCUT = 450
LREAL = Auto
NBANDS = 316
ISMEAR = 0
SIGMA = 0.03
METAGGA = R2SCAN
ICORELEVEL = 2
CLNT = 1
CLN = 1
CLL = 0
CLZ = 1
NELECT = 608.0

       N       E                     dE             d eps       ncg     rms          rms(c)
DAV:   4    -0.125094175105E+04    0.35314E-04   -0.91869E-06  3000   0.198E-02    0.114E-02
DAV:   5    -0.125094174670E+04    0.43505E-05   -0.77189E-06  3000   0.144E-02
   1 F= -.12509417E+04 E0= -.12509417E+04  d E =-.512672E-27
the core state eigenenergies are
   1-  1s   -668.4698

       N       E                     dE             d eps       ncg     rms          rms(c)
DAV:  12    -0.142812462136E+04    0.12112E-03   -0.16176E-03  6660   0.187E-01    0.112E-01
DAV:  13    -0.142812467670E+04   -0.55343E-04   -0.62543E-04  5535   0.647E-02
   1 F= -.14281247E+04 E0= -.14281247E+04  d E =-.108384E-25
```

VASP's list of core levels for the supercell without the hole has it at -668.4698 eV. So the hole adds (-1428.125) − (-1250.942) + (-668.470) + 0.815 = -844.838 eV to the level's depth.

A hole in F6's 1s shell, on a 2×2×2 mesh. The settings with the hole are below, and then the last cycles without it and with it.

```
ENCUT = 450
LREAL = Auto
NBANDS = 316
ISMEAR = 0
SIGMA = 0.03
METAGGA = R2SCAN
ICORELEVEL = 2
CLNT = 1
CLN = 1
CLL = 0
CLZ = 1
NELECT = 608.0

       N       E                     dE             d eps       ncg     rms          rms(c)
DAV:   4    -0.125093980570E+04    0.45457E-04   -0.16321E-05  2250   0.157E-02    0.159E-02
DAV:   5    -0.125093980944E+04   -0.37376E-05   -0.13411E-05  2250   0.100E-02
   1 F= -.12509398E+04 E0= -.12509398E+04  d E =-.517015E-27
the core state eigenenergies are
   1-  1s   -668.8525

       N       E                     dE             d eps       ncg     rms          rms(c)
DAV:  12    -0.142770836056E+04   -0.13300E-03   -0.10467E-03  5145   0.137E-01    0.131E-01
DAV:  13    -0.142770835594E+04    0.46202E-05   -0.40817E-04  3945   0.608E-02
   1 F= -.14277084E+04 E0= -.14277084E+04  d E =-.382924E-11
```

VASP's list of core levels for the supercell without the hole has it at -668.8525 eV. So the hole adds (-1427.708) − (-1250.940) + (-668.852) + 0.815 = -844.806 eV to the level's depth.

A hole in Hf1's 4f shell, on a 2×2×2 mesh. The settings with the hole are below, and then the last cycles without it and with it.

```
ENCUT = 450
LREAL = Auto
NBANDS = 317
ISMEAR = 0
SIGMA = 0.03
NELECT = 610.0
METAGGA = R2SCAN
ICORELEVEL = 2
CLNT = 2
CLN = 4
CLL = 3
CLZ = 1

       N       E                     dE             d eps       ncg     rms          rms(c)
DAV:   6    -0.125361936185E+04    0.96813E-04   -0.47260E-04  4520   0.678E-02    0.109E-01
DAV:   7    -0.125361931791E+04    0.43941E-04   -0.30196E-04  4344   0.542E-02
   1 F= -.12536193E+04 E0= -.12536193E+04  d E =-.472515E-13
the core state eigenenergies are
  65-  1s -65442.8435  2s -11226.1926  2p  -9864.9343  3s  -2571.2163  3p  -2163.1752
       3d  -1681.4440  4s   -524.1495  4p   -389.4251  4d   -214.8209  4f    -21.2130

       N       E                     dE             d eps       ncg     rms          rms(c)
DAV:   4    -0.142371874125E+04    0.22524E-04   -0.25703E-05  2848   0.122E-02    0.274E-02
DAV:   5    -0.142371873955E+04    0.16930E-05   -0.81049E-06  2848   0.608E-03
   1 F= -.14237187E+04 E0= -.14237187E+04  d E =-.428191E-23
```

VASP's list of core levels for the supercell without the hole has it at -21.2130 eV. So the hole adds (-1423.719) − (-1253.619) + (-21.213) + 0.815 = -190.498 eV to the level's depth.

| Site | Depth (eV) | Hole taken from | What it adds (eV) | Sum (eV) |
| --- | --- | --- | --- | --- |
| F1 | 666.606 | F1 | -844.823 | -178.217 |
| F2 | 666.804 | F2 | -844.838 | -178.033 |
| F3 | 666.675 | F1 | -844.823 | -178.148 |
| F4 | 666.668 | F1 | -844.823 | -178.155 |
| F5 | 667.176 | F6 | -844.806 | -177.631 |
| F6 | 667.193 | F6 | -844.806 | -177.613 |
| Hf1 | 19.910 | Hf1 | -190.498 | -170.588 |

### Shifts

The mean of F's sums in HfF4, weighted by atoms, is -177.997 eV. So F1's line lies at -178.242 − (-177.997) = -0.24 eV from it. The column without the hole is the same difference of the depths alone, and the error bar is how much that changes in LAK.

| Element | Reference | Mean of its sums (eV) |
| --- | --- | --- |
| F | HfF4 | -177.997 |
| Hf | HfF4 | -170.588 |

| Line | Phase | Site | Atoms | Reference | Shift (eV) | That shell's level, without the hole (eV) | Own hole |
| --- | --- | --- | --- | --- | --- | --- | --- |
| F 1s | F1-2 | F1 | 2 | HfF4 | -0.24 ± 0.01 | -0.46 | no |
| F 1s | F1-2 | F2 | 2 | HfF4 | -1.23 ± 0.01 | -1.34 | yes |
| F 1s | F1-2 | F3 | 2 | HfF4 | -0.38 ± <0.01 | -0.53 | yes |
| F 1s | F1-2 | F4 | 2 | HfF4 | -0.28 ± 0.01 | -0.43 | no |
| F 1s | F1-2 | F5 | 2 | HfF4 | -1.17 ± 0.02 | -1.28 | no |
| F 1s | F1-2 | F6 | 2 | HfF4 | -0.31 ± 0.01 | -0.45 | no |
| F 1s | F1-2 | F7 | 2 | HfF4 | -0.17 ± 0.01 | -0.39 | no |
| F 1s | F1-2 | F8 | 2 | HfF4 | -0.35 ± 0.01 | -0.49 | no |
| F 1s | F1-2 | F9 | 2 | HfF4 | -0.30 ± 0.01 | -0.44 | no |
| F 1s | F1-2 | F10 | 2 | HfF4 | -0.29 ± 0.01 | -0.44 | no |
| F 1s | F1-2 | F11 | 2 | HfF4 | -0.22 ± 0.01 | -0.44 | no |
| F 1s | F1-2 | F12 | 2 | HfF4 | -0.31 ± 0.01 | -0.52 | no |
| F 1s | F1-2 | F13 | 2 | HfF4 | -0.14 ± 0.01 | -0.35 | yes |
| F 1s | F1-2 | F14 | 2 | HfF4 | -0.15 ± 0.01 | -0.36 | no |
| F 1s | F1-1 | F1 | 2 | HfF4 | -0.21 ± 0.01 | -0.40 | no |
| F 1s | F1-1 | F2 | 2 | HfF4 | -1.11 ± 0.01 | -1.26 | yes |
| F 1s | F1-1 | F3 | 2 | HfF4 | -0.25 ± <0.01 | -0.45 | no |
| F 1s | F1-1 | F4 | 2 | HfF4 | -0.14 ± 0.01 | -0.34 | yes |
| F 1s | F1-1 | F5 | 2 | HfF4 | -1.27 ± 0.01 | -1.30 | yes |
| F 1s | F1-1 | F6 | 2 | HfF4 | -0.30 ± 0.01 | -0.44 | no |
| F 1s | F1-1 | F7 | 2 | HfF4 | -0.41 ± <0.01 | -0.55 | yes |
| F 1s | F1-1 | F8 | 2 | HfF4 | -0.27 ± <0.01 | -0.41 | no |
| F 1s | F1-1 | F9 | 2 | HfF4 | -0.14 ± 0.01 | -0.34 | no |
| F 1s | F1-1 | F10 | 2 | HfF4 | -0.25 ± 0.01 | -0.39 | no |
| F 1s | F1-1 | F11 | 2 | HfF4 | -0.16 ± 0.01 | -0.36 | no |
| F 1s | F1-1 | F12 | 2 | HfF4 | -0.29 ± 0.01 | -0.43 | no |
| F 1s | F1-1 | F13 | 2 | HfF4 | -0.31 ± 0.01 | -0.45 | no |
| F 1s | F1-1 | F14 | 2 | HfF4 | -0.26 ± 0.01 | -0.46 | no |
| F 1s | HfF4 | F1 | 4 | HfF4 | -0.22 ± 0.01 | -0.22 | yes |
| F 1s | HfF4 | F2 | 8 | HfF4 | -0.04 ± <0.01 | -0.02 | yes |
| F 1s | HfF4 | F3 | 8 | HfF4 | -0.15 ± <0.01 | -0.15 | no |
| F 1s | HfF4 | F4 | 4 | HfF4 | -0.16 ± 0.01 | -0.16 | no |
| F 1s | HfF4 | F5 | 4 | HfF4 | +0.37 ± 0.01 | +0.35 | no |
| F 1s | HfF4 | F6 | 4 | HfF4 | +0.38 ± 0.02 | +0.37 | yes |
| Hf 4f | F1-2 | Hf1 | 2 | HfF4 | -0.63 ± 0.05 | -0.97 | yes |
| Hf 4f | F1-2 | Hf2 | 2 | HfF4 | -0.61 ± 0.05 | -0.95 | no |
| Hf 4f | F1-1 | Hf1 | 2 | HfF4 | -0.60 ± 0.05 | -0.94 | yes |
| Hf 4f | F1-1 | Hf2 | 2 | HfF4 | -0.58 ± 0.05 | -0.92 | no |

The spacing of two elements' lines needs no valence top, and no correction for images while both holes stay compact, so its change from a competing phase is the surer mark. Its error bar is how much the same change, taken from the depths alone, differs in LAK.

| Lines | Phase | Competing phase | Difference of the mean sums (eV) | The same in the competing phase (eV) | Change (eV) |
| --- | --- | --- | --- | --- | --- |
| Hf 4f − F 1s | F1-2 | HfF4 | 7.189 | 7.410 | -0.22 ± 0.06 |
| Hf 4f − F 1s | F1-1 | HfF4 | 7.199 | 7.410 | -0.21 ± 0.06 |

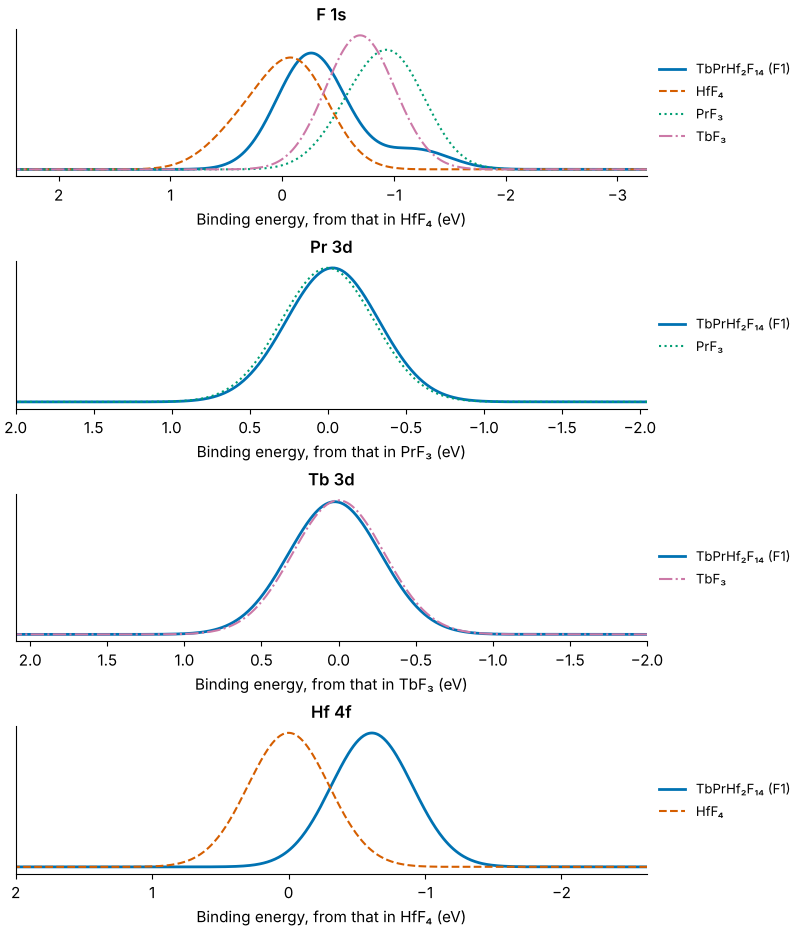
The core-level photoemission lines of TbPrHf2F14 (F1) and of its competing phases, with a core hole, in r²SCAN. Each crystal's energies are counted from its own valence top, or Fermi level if it has no gap, so unless both are metals, an offset between two crystals' lines includes the difference between those zeros. Each panel's zero is the mean line of the phase that its axis names. Lines are drawn 0.7 eV wide, without spin–orbit partners or satellites. The polymorph's curves are means of F1-2 and F1-1, weighted by their shares at 300 K.

### Wall times

Each is the whole time from the start to the converged result. Like runs can differ several times over from one machine to another.

```
VASP, r²SCAN, core levels, TbPrHf2F14 (F1-2), 36 atoms, 500 eV, 4×3×2 k-points: 7.1 min on 16 virtual CPU cores (AMD EPYC)
VASP, LAK, core levels, TbPrHf2F14 (F1-2), 36 atoms, 500 eV, 4×3×2 k-points: 11.0 min on 16 virtual CPU cores (AMD EPYC)
VASP, r²SCAN, permittivity, TbPrHf2F14 (F1-2), 36 atoms, 450 eV, 4×3×2 k-points: 10.1 min on 16 virtual CPU cores (AMD EPYC)
VASP, r²SCAN, ground state, a hole in F2's 1s and its K edge, TbPrHf2F14 (F1-2), 72 atoms, 450 eV, 2×2×2 k-points, then 900 bands on 3×3×3: 13.3 min on 60 virtual CPU cores (AMD EPYC)
VASP, r²SCAN, ground state, a hole in F3's 1s and its K edge, TbPrHf2F14 (F1-2), 72 atoms, 450 eV, 2×2×2 k-points, then 900 bands on 3×3×3: 11.8 min on 60 virtual CPU cores (Intel(R) Xeon(R) Processor)
VASP, r²SCAN, ground state, a hole in F13's 1s and its K edge, TbPrHf2F14 (F1-2), 72 atoms, 450 eV, 2×2×2 k-points, then 900 bands on 3×3×3: 11.9 min on 60 virtual CPU cores (Intel(R) Xeon(R) Processor)
VASP, r²SCAN, ground state and a hole in Pr1's 3d, TbPrHf2F14 (F1-2), 72 atoms, 450 eV, 2×2×2 k-points: 14.2 min on 16 virtual CPU cores (AMD EPYC)
VASP, r²SCAN, ground state and a hole in Tb1's 3d, TbPrHf2F14 (F1-2), 72 atoms, 450 eV, 2×2×2 k-points: 15.2 min on 16 virtual CPU cores (AMD EPYC)
VASP, r²SCAN, ground state and a hole in Hf1's 4f, TbPrHf2F14 (F1-2), 72 atoms, 450 eV, 2×2×2 k-points: 12.3 min on 16 virtual CPU cores (AMD EPYC)
VASP, r²SCAN, core levels, TbPrHf2F14 (F1-1), 36 atoms, 500 eV, 4×3×2 k-points: 5.8 min on 16 virtual CPU cores (AMD EPYC)
VASP, LAK, core levels, TbPrHf2F14 (F1-1), 36 atoms, 500 eV, 4×3×2 k-points: 6.0 min on 16 virtual CPU cores (Intel(R) Xeon(R) Processor)
VASP, r²SCAN, permittivity, TbPrHf2F14 (F1-1), 36 atoms, 450 eV, 4×3×2 k-points: 7.2 min on 16 virtual CPU cores (AMD EPYC)
VASP, r²SCAN, ground state, a hole in F2's 1s and its K edge, TbPrHf2F14 (F1-1), 72 atoms, 450 eV, 2×2×2 k-points, then 900 bands on 3×3×3: 22.2 min on 60 virtual CPU cores (AMD EPYC)
VASP, r²SCAN, ground state, a hole in F4's 1s and its K edge, TbPrHf2F14 (F1-1), 72 atoms, 450 eV, 2×2×2 k-points, then 900 bands on 3×3×3: 19.9 min on 60 virtual CPU cores (AMD EPYC)
VASP, r²SCAN, ground state, a hole in F5's 1s and its K edge, TbPrHf2F14 (F1-1), 72 atoms, 450 eV, 2×2×2 k-points, then 900 bands on 3×3×3: 20.0 min on 60 virtual CPU cores (AMD EPYC)
VASP, r²SCAN, ground state, a hole in F7's 1s and its K edge, TbPrHf2F14 (F1-1), 72 atoms, 450 eV, 2×2×2 k-points, then 900 bands on 3×3×3: 11.2 min on 60 virtual CPU cores (Intel(R) Xeon(R) Processor)
VASP, r²SCAN, ground state and a hole in Pr1's 3d, TbPrHf2F14 (F1-1), 72 atoms, 450 eV, 2×2×2 k-points: 11.6 min on 16 virtual CPU cores (AMD EPYC)
VASP, r²SCAN, ground state and a hole in Tb1's 3d, TbPrHf2F14 (F1-1), 72 atoms, 450 eV, 2×2×2 k-points: 11.8 min on 16 virtual CPU cores (AMD EPYC)
VASP, r²SCAN, ground state and a hole in Hf1's 4f, TbPrHf2F14 (F1-1), 72 atoms, 450 eV, 2×2×2 k-points: 14.3 min on 16 virtual CPU cores (AMD EPYC)
VASP, r²SCAN, core levels, HfF4, 40 atoms, 500 eV, 3×3×3 k-points: 3.1 min on 16 virtual CPU cores (AMD EPYC)
VASP, LAK, core levels, HfF4, 40 atoms, 500 eV, 3×3×3 k-points: 2.5 min on 16 virtual CPU cores (Intel(R) Xeon(R) Processor)
VASP, r²SCAN, permittivity, HfF4, 40 atoms, 450 eV, 3×3×3 k-points: 3.5 min on 16 virtual CPU cores (AMD EPYC)
VASP, r²SCAN, ground state, a hole in F1's 1s and its K edge, HfF4, 80 atoms, 450 eV, 2×2×2 k-points, then 840 bands on 3×3×3: 27.3 min on 60 virtual CPU cores (Intel(R) Xeon(R) Processor)
VASP, r²SCAN, ground state, a hole in F2's 1s and its K edge, HfF4, 80 atoms, 450 eV, 2×2×2 k-points, then 840 bands on 3×3×3: 22.3 min on 60 virtual CPU cores (Intel(R) Xeon(R) Processor)
VASP, r²SCAN, ground state, a hole in F6's 1s and its K edge, HfF4, 80 atoms, 450 eV, 2×2×2 k-points, then 840 bands on 3×3×3: 31.7 min on 60 virtual CPU cores (Intel(R) Xeon(R) Processor)
VASP, r²SCAN, ground state and a hole in Hf1's 4f, HfF4, 80 atoms, 450 eV, 2×2×2 k-points: 44.1 min on 16 virtual CPU cores (Intel(R) Xeon(R) Processor)
```

## Valence photoemission of TbPrHf2F14, polymorph F1

An X-ray ejects a valence electron from close to a nucleus, where its orbital is much as in the free atom. So the spectrum is the density of filled states, with each element's s, p, d and f parts weighted by that atomic shell's cross-section: I(E) = Σ (σ/s) × D(E), with s the share that is explained below. The weights fall at different rates as the photons harden, so two photon energies tell the orbitals apart.

The states are from r²SCAN, at a cutoff of 500 eV, on the structure that r²SCAN+rVV10 relaxed, and are repeated in LAK, a meta-GGA of another design, for an error bar. Their energies are Kohn–Sham levels, which put localised bands at too small a binding energy. Spin–orbit splitting, satellites, lifetimes and the angle of emission are left out. Spectra are broadened to 0.6 eV at half height.

A cross-section is for a whole electron, while D(E) counts only the part of each state that lies inside the atoms' spheres. So each cross-section is divided by the share of the free atom's orbital that lies inside the same sphere. That is rough where the share is small, as for a cation's empty outer shells.

Nothing bound by more than 34 eV is shown. The line of Pr 4f, Tb 4f, Hf 4f is missing too, since that shell is frozen, though it would lie among these bands and could be the tallest.

Orderings of polymorph F1: F1-2, P-1, 36 atoms, standing for orderings with 68% of the polymorph's weight at 300 K; F1-1, P21, 36 atoms, standing for orderings with 26% of the polymorph's weight at 300 K. The 4f shell of Pr and Tb is frozen in the core, without spin.

They made up the lowest mixture of competing phases at 0 K in the learned potential of the structure search. DFT may favour another mixture, so a sample that split could hold other phases, with other spectra.

The cross-sections are calculated for free atoms in their ground configurations, in the Hartree–Fock–Slater model, without relativity. For each electron of a shell l they are σ = (4π²αω/3)[l R(l − 1)² + (l + 1) R(l + 1)²]/(2l + 1), with R the radial dipole integral to the continuum. Each orbital is given the cross-section of the element's outermost shell of that kind. Where the filled s or p shell beneath is in the valence too, states within 6 eV of that deep band's peak are given the deep shell's cross-section instead. A d or f part with no such shell in the valence is mostly the neighbours' tails, and gets no weight.

| Shell | Level in the free atom (eV) | Barns per electron at 1.5 keV | Barns per electron at 6 keV | Radius set for the sphere (Å) | Share inside it |
| --- | --- | --- | --- | --- | --- |
| F 2s | -35.9 | 1400 | 29.8 | 0.85 | 0.908 |
| F 2p | -17.0 | 126 | 0.679 | 0.85 | 0.846 |
| Pr 6s | -4.7 | 155 | 10.9 | 1.45 | 0.0915 |
| Pr 5s | -39.7 | 1690 | 119 | 1.45 | 0.976 |
| Pr 6p | -2.8 | 72.5 | 3.8 | 1.45 | 0.0271 |
| Pr 5p | -25.0 | 1550 | 81.4 | 1.45 | 0.936 |
| Pr 5d | -4.9 | 632 | 12 | 1.45 | 0.586 |
| Tb 6s | -5.0 | 166 | 12.1 | 1.45 | 0.127 |
| Tb 6p | -2.9 | 72.5 | 4.23 | 1.45 | 0.0319 |
| Tb 5p | -28.4 | 1830 | 107 | 1.45 | 0.965 |
| Tb 5d | -4.4 | 706 | 16.5 | 1.45 | 0.62 |
| Hf 6s | -6.1 | 230 | 17.5 | 1.45 | 0.241 |
| Hf 6p | -3.2 | 97.7 | 6.38 | 1.45 | 0.0646 |
| Hf 5p | -38.7 | 2380 | 156 | 1.45 | 0.989 |
| Hf 5d | -6.7 | 1160 | 34.4 | 1.45 | 0.795 |

### TbPrHf2F14, polymorph F1, ordering F1-2

In r²SCAN, on a 5×3×3 mesh, the highest filled level is at -2.0886 eV. The settings and the last cycles are below, and then, as a sample of VASP's projections, those of the highest filled band at the first k-point. The atoms are 28 F, 2 Pr, 2 Tb, 4 Hf, in that order.

```
ENCUT = 500
ISMEAR = 0
SIGMA = 0.03
METAGGA = R2SCAN
LORBIT = 1
RWIGS = 0.85 1.45 1.45 1.45

       N       E                     dE             d eps       ncg     rms          rms(c)
DAV:   7    -0.553082996505E+03    0.12353E-03   -0.35620E-05  6428   0.467E-02    0.821E-02
DAV:   8    -0.553082967007E+03    0.29498E-04   -0.18868E-05  5588   0.281E-02
   1 F= -.55308297E+03 E0= -.55308297E+03  d E =-.953173E-11

band   142 # energy   -2.08863064 # occ.  2.00000000
ion      s     py     pz     px    dxy    dyz    dz2    dxz  x2-y2  fy3x2   fxyz   fyz2    fz3   fxz2   fzx2    fx3    tot
    1  0.000  0.004  0.001  0.003  0.000  0.000  0.000  0.000  0.000  0.000  0.000  0.000  0.000  0.000  0.000  0.000  0.007
    2  0.000  0.057  0.036  0.098  0.000  0.000  0.000  0.000  0.000  0.000  0.000  0.000  0.000  0.000  0.000  0.000  0.191
    3  0.000  0.000  0.000  0.003  0.000  0.000  0.000  0.000  0.000  0.000  0.000  0.000  0.000  0.000  0.000  0.000  0.003
    4  0.000  0.000  0.002  0.000  0.000  0.000  0.000  0.000  0.000  0.000  0.000  0.000  0.000  0.000  0.000  0.000  0.002
    5  0.000  0.031  0.027  0.104  0.000  0.000  0.000  0.000  0.000  0.000  0.000  0.000  0.000  0.000  0.000  0.000  0.161
    6  0.000  0.003  0.000  0.003  0.000  0.000  0.000  0.000  0.000  0.000  0.000  0.000  0.000  0.000  0.000  0.000  0.006
    7  0.000  0.000  0.004  0.001  0.000  0.000  0.000  0.000  0.000  0.000  0.000  0.000  0.000  0.000  0.000  0.000  0.005
    8  0.000  0.000  0.001  0.001  0.000  0.000  0.000  0.000  0.000  0.000  0.000  0.000  0.000  0.000  0.000  0.000  0.001
    9  0.000  0.000  0.000  0.003  0.000  0.000  0.000  0.000  0.000  0.000  0.000  0.000  0.000  0.000  0.000  0.000  0.003
   10  0.000  0.000  0.000  0.000  0.000  0.000  0.000  0.000  0.000  0.000  0.000  0.000  0.000  0.000  0.000  0.000  0.000
   11  0.000  0.000  0.000  0.000  0.000  0.000  0.000  0.000  0.000  0.000  0.000  0.000  0.000  0.000  0.000  0.000  0.000
   12  0.000  0.001  0.000  0.002  0.000  0.000  0.000  0.000  0.000  0.000  0.000  0.000  0.000  0.000  0.000  0.000  0.003
   13  0.000  0.001  0.000  0.002  0.000  0.000  0.000  0.000  0.000  0.000  0.000  0.000  0.000  0.000  0.000  0.000  0.003
   14  0.000  0.000  0.000  0.000  0.000  0.000  0.000  0.000  0.000  0.000  0.000  0.000  0.000  0.000  0.000  0.000  0.001
   15  0.000  0.000  0.002  0.000  0.000  0.000  0.000  0.000  0.000  0.000  0.000  0.000  0.000  0.000  0.000  0.000  0.002
   16  0.000  0.057  0.036  0.098  0.000  0.000  0.000  0.000  0.000  0.000  0.000  0.000  0.000  0.000  0.000  0.000  0.191
   17  0.000  0.000  0.000  0.007  0.000  0.000  0.000  0.000  0.000  0.000  0.000  0.000  0.000  0.000  0.000  0.000  0.007
   18  0.000  0.004  0.001  0.003  0.000  0.000  0.000  0.000  0.000  0.000  0.000  0.000  0.000  0.000  0.000  0.000  0.007
   19  0.000  0.031  0.027  0.104  0.000  0.000  0.000  0.000  0.000  0.000  0.000  0.000  0.000  0.000  0.000  0.000  0.161
   20  0.000  0.000  0.004  0.001  0.000  0.000  0.000  0.000  0.000  0.000  0.000  0.000  0.000  0.000  0.000  0.000  0.005
   21  0.000  0.003  0.000  0.003  0.000  0.000  0.000  0.000  0.000  0.000  0.000  0.000  0.000  0.000  0.000  0.000  0.006
   22  0.000  0.000  0.000  0.000  0.000  0.000  0.000  0.000  0.000  0.000  0.000  0.000  0.000  0.000  0.000  0.000  0.001
   23  0.000  0.000  0.000  0.007  0.000  0.000  0.000  0.000  0.000  0.000  0.000  0.000  0.000  0.000  0.000  0.000  0.007
   24  0.000  0.001  0.000  0.002  0.000  0.000  0.000  0.000  0.000  0.000  0.000  0.000  0.000  0.000  0.000  0.000  0.003
   25  0.000  0.001  0.000  0.002  0.000  0.000  0.000  0.000  0.000  0.000  0.000  0.000  0.000  0.000  0.000  0.000  0.003
   26  0.000  0.000  0.001  0.000  0.000  0.000  0.000  0.000  0.000  0.000  0.000  0.000  0.000  0.000  0.000  0.000  0.001
   27  0.000  0.000  0.001  0.000  0.000  0.000  0.000  0.000  0.000  0.000  0.000  0.000  0.000  0.000  0.000  0.000  0.001
   28  0.000  0.000  0.001  0.001  0.000  0.000  0.000  0.000  0.000  0.000  0.000  0.000  0.000  0.000  0.000  0.000  0.001
   29  0.000  0.001  0.000  0.000  0.000  0.000  0.000  0.000  0.000  0.000  0.000  0.000  0.000  0.000  0.000  0.000  0.002
   30  0.000  0.001  0.000  0.000  0.000  0.000  0.000  0.000  0.000  0.000  0.000  0.000  0.000  0.000  0.000  0.000  0.002
   31  0.000  0.000  0.000  0.000  0.000  0.000  0.000  0.000  0.000  0.000  0.000  0.000  0.000  0.000  0.000  0.000  0.001
   32  0.000  0.000  0.000  0.000  0.000  0.000  0.000  0.000  0.000  0.000  0.000  0.000  0.000  0.000  0.000  0.000  0.001
   33  0.000  0.000  0.000  0.000  0.000  0.000  0.000  0.000  0.000  0.000  0.000  0.000  0.000  0.000  0.000  0.000  0.000
   34  0.000  0.000  0.000  0.000  0.000  0.000  0.000  0.000  0.000  0.000  0.000  0.000  0.000  0.000  0.000  0.000  0.000
   35  0.000  0.000  0.000  0.000  0.000  0.000  0.000  0.000  0.000  0.000  0.000  0.000  0.000  0.000  0.000  0.000  0.001
   36  0.000  0.000  0.000  0.000  0.000  0.000  0.000  0.000  0.000  0.000  0.000  0.000  0.000  0.000  0.000  0.000  0.001
tot    0.001  0.199  0.142  0.446  0.001  0.000  0.001  0.001  0.000  0.001  0.001  0.000  0.000  0.000  0.001  0.000  0.793
```

In LAK, on a 5×3×3 mesh, the highest filled level is at -2.0791 eV. The settings and the last cycles are below, and then, as a sample of VASP's projections, those of the highest filled band at the first k-point. The atoms are 28 F, 2 Pr, 2 Tb, 4 Hf, in that order.

```
ENCUT = 500
ISMEAR = 0
SIGMA = 0.03
METAGGA = LAK
LORBIT = 1
RWIGS = 0.85 1.45 1.45 1.45

       N       E                     dE             d eps       ncg     rms          rms(c)
DAV:   6     0.172621131589E+03   -0.13769E-03   -0.16545E-03 13468   0.178E-01    0.518E-01
DAV:   7     0.172621103466E+03   -0.28123E-04   -0.18954E-04  9652   0.643E-02
   1 F= 0.17262110E+03 E0= 0.17262110E+03  d E =-.109283E-32

band   142 # energy   -2.07909603 # occ.  2.00000000
ion      s     py     pz     px    dxy    dyz    dz2    dxz  x2-y2  fy3x2   fxyz   fyz2    fz3   fxz2   fzx2    fx3    tot
    1  0.000  0.004  0.001  0.003  0.000  0.000  0.000  0.000  0.000  0.000  0.000  0.000  0.000  0.000  0.000  0.000  0.007
    2  0.000  0.057  0.036  0.099  0.000  0.000  0.000  0.000  0.000  0.000  0.000  0.000  0.000  0.000  0.000  0.000  0.192
    3  0.000  0.000  0.000  0.003  0.000  0.000  0.000  0.000  0.000  0.000  0.000  0.000  0.000  0.000  0.000  0.000  0.003
    4  0.000  0.000  0.002  0.000  0.000  0.000  0.000  0.000  0.000  0.000  0.000  0.000  0.000  0.000  0.000  0.000  0.002
    5  0.000  0.031  0.025  0.103  0.000  0.000  0.000  0.000  0.000  0.000  0.000  0.000  0.000  0.000  0.000  0.000  0.159
    6  0.000  0.003  0.000  0.003  0.000  0.000  0.000  0.000  0.000  0.000  0.000  0.000  0.000  0.000  0.000  0.000  0.006
    7  0.000  0.000  0.004  0.001  0.000  0.000  0.000  0.000  0.000  0.000  0.000  0.000  0.000  0.000  0.000  0.000  0.005
    8  0.000  0.000  0.001  0.001  0.000  0.000  0.000  0.000  0.000  0.000  0.000  0.000  0.000  0.000  0.000  0.000  0.001
    9  0.000  0.000  0.000  0.003  0.000  0.000  0.000  0.000  0.000  0.000  0.000  0.000  0.000  0.000  0.000  0.000  0.003
   10  0.000  0.000  0.000  0.000  0.000  0.000  0.000  0.000  0.000  0.000  0.000  0.000  0.000  0.000  0.000  0.000  0.000
   11  0.000  0.000  0.000  0.000  0.000  0.000  0.000  0.000  0.000  0.000  0.000  0.000  0.000  0.000  0.000  0.000  0.000
   12  0.000  0.001  0.000  0.002  0.000  0.000  0.000  0.000  0.000  0.000  0.000  0.000  0.000  0.000  0.000  0.000  0.003
   13  0.000  0.001  0.000  0.002  0.000  0.000  0.000  0.000  0.000  0.000  0.000  0.000  0.000  0.000  0.000  0.000  0.003
   14  0.000  0.000  0.000  0.000  0.000  0.000  0.000  0.000  0.000  0.000  0.000  0.000  0.000  0.000  0.000  0.000  0.001
   15  0.000  0.000  0.002  0.000  0.000  0.000  0.000  0.000  0.000  0.000  0.000  0.000  0.000  0.000  0.000  0.000  0.002
   16  0.000  0.057  0.036  0.099  0.000  0.000  0.000  0.000  0.000  0.000  0.000  0.000  0.000  0.000  0.000  0.000  0.192
   17  0.000  0.000  0.000  0.007  0.000  0.000  0.000  0.000  0.000  0.000  0.000  0.000  0.000  0.000  0.000  0.000  0.007
   18  0.000  0.004  0.001  0.003  0.000  0.000  0.000  0.000  0.000  0.000  0.000  0.000  0.000  0.000  0.000  0.000  0.007
   19  0.000  0.031  0.025  0.103  0.000  0.000  0.000  0.000  0.000  0.000  0.000  0.000  0.000  0.000  0.000  0.000  0.159
   20  0.000  0.000  0.004  0.001  0.000  0.000  0.000  0.000  0.000  0.000  0.000  0.000  0.000  0.000  0.000  0.000  0.005
   21  0.000  0.003  0.000  0.003  0.000  0.000  0.000  0.000  0.000  0.000  0.000  0.000  0.000  0.000  0.000  0.000  0.006
   22  0.000  0.000  0.000  0.000  0.000  0.000  0.000  0.000  0.000  0.000  0.000  0.000  0.000  0.000  0.000  0.000  0.001
   23  0.000  0.000  0.000  0.007  0.000  0.000  0.000  0.000  0.000  0.000  0.000  0.000  0.000  0.000  0.000  0.000  0.007
   24  0.000  0.001  0.000  0.002  0.000  0.000  0.000  0.000  0.000  0.000  0.000  0.000  0.000  0.000  0.000  0.000  0.003
   25  0.000  0.001  0.000  0.002  0.000  0.000  0.000  0.000  0.000  0.000  0.000  0.000  0.000  0.000  0.000  0.000  0.003
   26  0.000  0.000  0.001  0.000  0.000  0.000  0.000  0.000  0.000  0.000  0.000  0.000  0.000  0.000  0.000  0.000  0.001
   27  0.000  0.000  0.001  0.000  0.000  0.000  0.000  0.000  0.000  0.000  0.000  0.000  0.000  0.000  0.000  0.000  0.001
   28  0.000  0.000  0.001  0.001  0.000  0.000  0.000  0.000  0.000  0.000  0.000  0.000  0.000  0.000  0.000  0.000  0.001
   29  0.000  0.001  0.000  0.000  0.000  0.000  0.000  0.000  0.000  0.000  0.000  0.000  0.000  0.000  0.000  0.000  0.002
   30  0.000  0.001  0.000  0.000  0.000  0.000  0.000  0.000  0.000  0.000  0.000  0.000  0.000  0.000  0.000  0.000  0.002
   31  0.000  0.000  0.000  0.000  0.000  0.000  0.000  0.000  0.000  0.000  0.000  0.000  0.000  0.000  0.000  0.000  0.001
   32  0.000  0.000  0.000  0.000  0.000  0.000  0.000  0.000  0.000  0.000  0.000  0.000  0.000  0.000  0.000  0.000  0.001
   33  0.000  0.000  0.000  0.000  0.000  0.000  0.000  0.000  0.000  0.000  0.000  0.000  0.000  0.000  0.000  0.000  0.000
   34  0.000  0.000  0.000  0.000  0.000  0.000  0.000  0.000  0.000  0.000  0.000  0.000  0.000  0.000  0.000  0.000  0.000
   35  0.000  0.000  0.000  0.000  0.000  0.000  0.000  0.000  0.000  0.000  0.000  0.000  0.000  0.000  0.000  0.000  0.001
   36  0.000  0.000  0.000  0.000  0.000  0.000  0.000  0.000  0.000  0.000  0.000  0.000  0.000  0.000  0.000  0.000  0.001
tot    0.001  0.200  0.140  0.446  0.001  0.000  0.001  0.001  0.000  0.001  0.001  0.000  0.000  0.000  0.001  0.000  0.792
```

The filled states of r²SCAN, per eV and atom, summed from VASP's projections with a Gaussian of standard deviation 0.15 eV, and the two spectra in barns per eV and atom, are below. Rows with next to no filled states are left out.

| Binding energy (eV) | F s | F p | Pr s | Pr p | Pr d | Tb s | Tb p | Tb d | Hf s | Hf p | Hf d | Hf f | At 1.5 keV | At 6 keV |
| --- | --- | --- | --- | --- | --- | --- | --- | --- | --- | --- | --- | --- | --- | --- |
| -0.4 | 0.000 | 0.003 | 0.000 | 0.000 | 0.000 | 0.000 | 0.000 | 0.000 | 0.000 | 0.000 | 0.000 | 0.000 | 8.5 | 0.0718 |
| -0.2 | 0.000 | 0.085 | 0.000 | 0.000 | 0.000 | 0.000 | 0.000 | 0.000 | 0.000 | 0.000 | 0.000 | 0.000 | 30.5 | 0.265 |
| 0.0 | 0.000 | 0.446 | 0.000 | 0.001 | 0.001 | 0.000 | 0.000 | 0.001 | 0.000 | 0.000 | 0.002 | 0.001 | 68.1 | 0.628 |
| 0.2 | 0.000 | 0.650 | 0.000 | 0.001 | 0.002 | 0.000 | 0.000 | 0.002 | 0.000 | 0.001 | 0.002 | 0.001 | 112 | 1.14 |
| 0.4 | 0.000 | 0.830 | 0.000 | 0.003 | 0.002 | 0.000 | 0.001 | 0.003 | 0.000 | 0.002 | 0.002 | 0.003 | 164 | 1.88 |
| 0.6 | 0.000 | 1.341 | 0.000 | 0.005 | 0.003 | 0.000 | 0.003 | 0.004 | 0.000 | 0.004 | 0.003 | 0.009 | 227 | 2.93 |
| 0.8 | 0.001 | 1.587 | 0.000 | 0.007 | 0.004 | 0.000 | 0.004 | 0.006 | 0.001 | 0.006 | 0.006 | 0.015 | 281 | 4.07 |
| 1.0 | 0.001 | 1.627 | 0.001 | 0.010 | 0.005 | 0.001 | 0.007 | 0.008 | 0.001 | 0.009 | 0.009 | 0.020 | 303 | 4.91 |
| 1.2 | 0.001 | 1.426 | 0.001 | 0.009 | 0.006 | 0.001 | 0.007 | 0.008 | 0.001 | 0.010 | 0.009 | 0.020 | 291 | 5.15 |
| 1.4 | 0.002 | 1.148 | 0.001 | 0.007 | 0.005 | 0.001 | 0.005 | 0.007 | 0.001 | 0.012 | 0.009 | 0.017 | 264 | 5.16 |
| 1.6 | 0.002 | 0.965 | 0.001 | 0.005 | 0.005 | 0.001 | 0.005 | 0.007 | 0.001 | 0.021 | 0.010 | 0.014 | 250 | 5.59 |
| 1.8 | 0.002 | 0.893 | 0.001 | 0.005 | 0.007 | 0.001 | 0.004 | 0.009 | 0.001 | 0.034 | 0.015 | 0.011 | 258 | 6.45 |
| 2.0 | 0.001 | 0.934 | 0.001 | 0.004 | 0.010 | 0.001 | 0.004 | 0.012 | 0.002 | 0.038 | 0.028 | 0.009 | 273 | 7.02 |
| 2.2 | 0.001 | 0.897 | 0.001 | 0.003 | 0.010 | 0.002 | 0.003 | 0.011 | 0.002 | 0.028 | 0.044 | 0.007 | 271 | 6.74 |
| 2.4 | 0.001 | 0.776 | 0.001 | 0.002 | 0.008 | 0.002 | 0.002 | 0.008 | 0.003 | 0.014 | 0.055 | 0.004 | 243 | 5.74 |
| 2.6 | 0.001 | 0.622 | 0.001 | 0.001 | 0.006 | 0.001 | 0.001 | 0.006 | 0.003 | 0.006 | 0.054 | 0.002 | 199 | 4.58 |
| 2.8 | 0.001 | 0.337 | 0.000 | 0.001 | 0.003 | 0.000 | 0.001 | 0.004 | 0.005 | 0.002 | 0.031 | 0.001 | 174 | 4.29 |
| 3.0 | 0.003 | 0.355 | 0.000 | 0.003 | 0.004 | 0.000 | 0.002 | 0.006 | 0.023 | 0.001 | 0.038 | 0.000 | 213 | 5.87 |
| 3.2 | 0.005 | 0.726 | 0.001 | 0.005 | 0.009 | 0.001 | 0.005 | 0.015 | 0.038 | 0.001 | 0.103 | 0.000 | 285 | 7.97 |
| 3.4 | 0.004 | 0.701 | 0.001 | 0.003 | 0.009 | 0.003 | 0.004 | 0.015 | 0.024 | 0.001 | 0.121 | 0.000 | 283 | 7.8 |
| 3.6 | 0.002 | 0.340 | 0.001 | 0.001 | 0.004 | 0.004 | 0.002 | 0.005 | 0.008 | 0.001 | 0.064 | 0.000 | 188 | 5.13 |
| 3.8 | 0.000 | 0.068 | 0.000 | 0.000 | 0.001 | 0.001 | 0.000 | 0.001 | 0.001 | 0.000 | 0.014 | 0.000 | 81.5 | 2.22 |
| 4.0 | 0.000 | 0.004 | 0.000 | 0.000 | 0.000 | 0.000 | 0.000 | 0.000 | 0.000 | 0.000 | 0.001 | 0.000 | 22.3 | 0.608 |
| 13.6 | 0.001 | 0.000 | 0.000 | 0.016 | 0.000 | 0.000 | 0.000 | 0.000 | 0.000 | 0.000 | 0.000 | 0.000 | 180 | 9.19 |
| 13.8 | 0.010 | 0.005 | 0.000 | 0.227 | 0.000 | 0.000 | 0.001 | 0.000 | 0.000 | 0.000 | 0.000 | 0.000 | 488 | 24.9 |
| 14.0 | 0.029 | 0.014 | 0.000 | 0.670 | 0.000 | 0.000 | 0.002 | 0.000 | 0.000 | 0.001 | 0.001 | 0.000 | 741 | 37.8 |
| 14.2 | 0.018 | 0.009 | 0.000 | 0.441 | 0.000 | 0.000 | 0.001 | 0.000 | 0.000 | 0.001 | 0.001 | 0.000 | 628 | 32.1 |
| 14.4 | 0.002 | 0.001 | 0.000 | 0.061 | 0.000 | 0.000 | 0.000 | 0.000 | 0.000 | 0.000 | 0.000 | 0.000 | 298 | 15.2 |
| 14.6 | 0.000 | 0.000 | 0.000 | 0.002 | 0.000 | 0.000 | 0.000 | 0.000 | 0.000 | 0.000 | 0.000 | 0.000 | 78.4 | 4.01 |
| 17.4 | 0.000 | 0.000 | 0.000 | 0.000 | 0.000 | 0.000 | 0.002 | 0.000 | 0.000 | 0.000 | 0.000 | 0.000 | 75.4 | 3.99 |
| 17.6 | 0.011 | 0.001 | 0.000 | 0.001 | 0.000 | 0.000 | 0.050 | 0.000 | 0.000 | 0.000 | 0.000 | 0.000 | 283 | 15 |
| 17.8 | 0.063 | 0.004 | 0.000 | 0.003 | 0.000 | 0.000 | 0.305 | 0.000 | 0.000 | 0.001 | 0.001 | 0.000 | 621 | 33 |
| 18.0 | 0.100 | 0.006 | 0.000 | 0.004 | 0.000 | 0.000 | 0.533 | 0.000 | 0.000 | 0.002 | 0.001 | 0.000 | 817 | 43.6 |
| 18.2 | 0.057 | 0.004 | 0.000 | 0.001 | 0.000 | 0.000 | 0.345 | 0.000 | 0.000 | 0.002 | 0.001 | 0.000 | 649 | 34.8 |
| 18.4 | 0.010 | 0.001 | 0.000 | 0.000 | 0.000 | 0.000 | 0.065 | 0.000 | 0.000 | 0.000 | 0.000 | 0.000 | 309 | 16.6 |
| 18.6 | 0.000 | 0.000 | 0.000 | 0.000 | 0.000 | 0.000 | 0.003 | 0.000 | 0.000 | 0.000 | 0.000 | 0.000 | 86.5 | 4.67 |
| 20.2 | 0.011 | 0.000 | 0.000 | 0.000 | 0.000 | 0.000 | 0.000 | 0.000 | 0.000 | 0.000 | 0.000 | 0.000 | 162 | 3.91 |
| 20.4 | 0.185 | 0.000 | 0.000 | 0.001 | 0.000 | 0.000 | 0.004 | 0.001 | 0.000 | 0.007 | 0.000 | 0.001 | 521 | 12.7 |
| 20.6 | 0.709 | 0.000 | 0.001 | 0.004 | 0.001 | 0.000 | 0.013 | 0.003 | 0.000 | 0.034 | 0.000 | 0.005 | 1050 | 25.9 |
| 20.8 | 1.009 | 0.000 | 0.001 | 0.006 | 0.001 | 0.001 | 0.020 | 0.002 | 0.001 | 0.060 | 0.002 | 0.008 | 1440 | 35.9 |
| 21.0 | 0.931 | 0.001 | 0.001 | 0.009 | 0.001 | 0.001 | 0.042 | 0.001 | 0.001 | 0.054 | 0.004 | 0.007 | 1470 | 37.2 |
| 21.2 | 0.636 | 0.001 | 0.001 | 0.008 | 0.000 | 0.000 | 0.036 | 0.001 | 0.001 | 0.026 | 0.008 | 0.003 | 1320 | 33.1 |
| 21.4 | 0.704 | 0.001 | 0.000 | 0.006 | 0.000 | 0.000 | 0.018 | 0.001 | 0.004 | 0.006 | 0.019 | 0.001 | 1260 | 31 |
| 21.6 | 0.858 | 0.001 | 0.000 | 0.006 | 0.000 | 0.000 | 0.043 | 0.001 | 0.008 | 0.003 | 0.022 | 0.000 | 1250 | 30.8 |
| 21.8 | 0.696 | 0.001 | 0.000 | 0.003 | 0.000 | 0.000 | 0.064 | 0.000 | 0.009 | 0.003 | 0.013 | 0.000 | 1010 | 25.5 |
| 22.0 | 0.233 | 0.000 | 0.000 | 0.001 | 0.000 | 0.000 | 0.025 | 0.000 | 0.004 | 0.001 | 0.003 | 0.000 | 564 | 14.5 |
| 22.2 | 0.019 | 0.000 | 0.000 | 0.000 | 0.000 | 0.000 | 0.002 | 0.000 | 0.000 | 0.000 | 0.000 | 0.000 | 196 | 5.11 |
| 28.6 | 0.001 | 0.000 | 0.000 | 0.000 | 0.000 | 0.000 | 0.000 | 0.000 | 0.000 | 0.026 | 0.000 | 0.000 | 559 | 35.8 |
| 28.8 | 0.022 | 0.004 | 0.000 | 0.000 | 0.000 | 0.000 | 0.000 | 0.000 | 0.000 | 0.489 | 0.000 | 0.000 | 1550 | 99.4 |
| 29.0 | 0.070 | 0.012 | 0.000 | 0.000 | 0.000 | 0.000 | 0.000 | 0.000 | 0.000 | 1.566 | 0.000 | 0.001 | 2320 | 149 |
| 29.2 | 0.038 | 0.007 | 0.000 | 0.000 | 0.000 | 0.000 | 0.000 | 0.000 | 0.000 | 0.852 | 0.000 | 0.001 | 1880 | 120 |
| 29.4 | 0.004 | 0.001 | 0.000 | 0.000 | 0.000 | 0.000 | 0.000 | 0.000 | 0.000 | 0.079 | 0.000 | 0.000 | 822 | 52.7 |
| 29.6 | 0.000 | 0.000 | 0.000 | 0.000 | 0.000 | 0.000 | 0.000 | 0.000 | 0.000 | 0.001 | 0.000 | 0.000 | 194 | 12.5 |
| 32.4 | 0.000 | 0.000 | 0.003 | 0.000 | 0.000 | 0.000 | 0.000 | 0.000 | 0.000 | 0.000 | 0.000 | 0.000 | 60.6 | 4.25 |
| 32.6 | 0.000 | 0.000 | 0.071 | 0.000 | 0.000 | 0.000 | 0.000 | 0.000 | 0.000 | 0.000 | 0.000 | 0.000 | 177 | 12.4 |
| 32.8 | 0.001 | 0.000 | 0.263 | 0.000 | 0.000 | 0.000 | 0.000 | 0.000 | 0.000 | 0.000 | 0.000 | 0.000 | 279 | 19.5 |
| 33.0 | 0.001 | 0.000 | 0.166 | 0.000 | 0.000 | 0.000 | 0.000 | 0.000 | 0.000 | 0.000 | 0.000 | 0.000 | 237 | 16.6 |
| 33.2 | 0.000 | 0.000 | 0.018 | 0.000 | 0.000 | 0.000 | 0.000 | 0.000 | 0.000 | 0.000 | 0.000 | 0.000 | 109 | 7.65 |

The peaks at 1.5 keV are below. A peak's place in LAK is the energy that has the same share of the electrons above it.

| Phase | Binding energy (eV) | In LAK (eV) | Height (b/eV per atom) | Made of |
| --- | --- | --- | --- | --- |
| F1-2 | 1.0 ± <0.1 | 1.0 | 303 | F p 74% |
| F1-2 | 2.1 ± <0.1 | 2.1 | 275 | F p 48%, Hf d 19%, Hf p 16% |
| F1-2 | 3.3 ± <0.1 | 3.3 | 298 | Hf d 45%, F p 30% |
| F1-2 | 14.0 ± 0.1 | 13.9 | 741 | Pr p 95% |
| F1-2 | 18.0 ± <0.1 | 18.0 | 817 | Tb p 86%, F s 13% |
| F1-2 | 20.9 ± 0.6 | 21.5 | 1490 | F s 90% |
| F1-2 | 29.0 ± <0.1 | 29.0 | 2320 | Hf p 97% |
| F1-2 | 32.8 ± 0.1 | 32.7 | 279 | Pr s 100% |

### TbPrHf2F14, polymorph F1, ordering F1-1

In r²SCAN, on a 5×3×3 mesh, the highest filled level is at -2.0592 eV. The settings and the last cycles are below, and then, as a sample of VASP's projections, those of the highest filled band at the first k-point. The atoms are 28 F, 2 Pr, 2 Tb, 4 Hf, in that order.

```
ENCUT = 500
ISMEAR = 0
SIGMA = 0.03
METAGGA = R2SCAN
LORBIT = 1
RWIGS = 0.85 1.45 1.45 1.45

       N       E                     dE             d eps       ncg     rms          rms(c)
DAV:   7    -0.553078953365E+03    0.71353E-04   -0.42302E-05  4236   0.515E-02    0.902E-02
DAV:   8    -0.553078949883E+03    0.34827E-05   -0.22978E-05  3652   0.301E-02
   1 F= -.55307895E+03 E0= -.55307895E+03  d E =-.743070E-30

band   142 # energy   -2.05917447 # occ.  2.00000000
ion      s     py     pz     px    dxy    dyz    dz2    dxz  x2-y2  fy3x2   fxyz   fyz2    fz3   fxz2   fzx2    fx3    tot
    1  0.000  0.004  0.002  0.012  0.000  0.000  0.000  0.000  0.000  0.000  0.000  0.000  0.000  0.000  0.000  0.000  0.018
    2  0.000  0.187  0.083  0.073  0.000  0.000  0.000  0.000  0.000  0.000  0.000  0.000  0.000  0.000  0.000  0.000  0.342
    3  0.000  0.010  0.000  0.001  0.000  0.000  0.000  0.000  0.000  0.000  0.000  0.000  0.000  0.000  0.000  0.000  0.011
    4  0.000  0.001  0.007  0.000  0.000  0.000  0.000  0.000  0.000  0.000  0.000  0.000  0.000  0.000  0.000  0.000  0.008
    5  0.000  0.003  0.000  0.002  0.000  0.000  0.000  0.000  0.000  0.000  0.000  0.000  0.000  0.000  0.000  0.000  0.005
    6  0.000  0.004  0.002  0.012  0.000  0.000  0.000  0.000  0.000  0.000  0.000  0.000  0.000  0.000  0.000  0.000  0.018
    7  0.000  0.001  0.007  0.000  0.000  0.000  0.000  0.000  0.000  0.000  0.000  0.000  0.000  0.000  0.000  0.000  0.008
    8  0.000  0.002  0.001  0.000  0.000  0.000  0.000  0.000  0.000  0.000  0.000  0.000  0.000  0.000  0.000  0.000  0.003
    9  0.000  0.000  0.000  0.000  0.000  0.000  0.000  0.000  0.000  0.000  0.000  0.000  0.000  0.000  0.000  0.000  0.000
   10  0.000  0.000  0.001  0.000  0.000  0.000  0.000  0.000  0.000  0.000  0.000  0.000  0.000  0.000  0.000  0.000  0.001
   11  0.000  0.000  0.000  0.001  0.000  0.000  0.000  0.000  0.000  0.000  0.000  0.000  0.000  0.000  0.000  0.000  0.001
   12  0.000  0.000  0.000  0.001  0.000  0.000  0.000  0.000  0.000  0.000  0.000  0.000  0.000  0.000  0.000  0.000  0.001
   13  0.000  0.001  0.000  0.000  0.000  0.000  0.000  0.000  0.000  0.000  0.000  0.000  0.000  0.000  0.000  0.000  0.001
   14  0.000  0.002  0.001  0.000  0.000  0.000  0.000  0.000  0.000  0.000  0.000  0.000  0.000  0.000  0.000  0.000  0.003
   15  0.000  0.000  0.000  0.000  0.000  0.000  0.000  0.000  0.000  0.000  0.000  0.000  0.000  0.000  0.000  0.000  0.000
   16  0.000  0.003  0.000  0.002  0.000  0.000  0.000  0.000  0.000  0.000  0.000  0.000  0.000  0.000  0.000  0.000  0.005
   17  0.000  0.000  0.000  0.000  0.000  0.000  0.000  0.000  0.000  0.000  0.000  0.000  0.000  0.000  0.000  0.000  0.000
   18  0.000  0.000  0.000  0.000  0.000  0.000  0.000  0.000  0.000  0.000  0.000  0.000  0.000  0.000  0.000  0.000  0.000
   19  0.000  0.187  0.083  0.073  0.000  0.000  0.000  0.000  0.000  0.000  0.000  0.000  0.000  0.000  0.000  0.000  0.342
   20  0.000  0.000  0.000  0.000  0.000  0.000  0.000  0.000  0.000  0.000  0.000  0.000  0.000  0.000  0.000  0.000  0.000
   21  0.000  0.000  0.000  0.000  0.000  0.000  0.000  0.000  0.000  0.000  0.000  0.000  0.000  0.000  0.000  0.000  0.000
   22  0.000  0.000  0.000  0.000  0.000  0.000  0.000  0.000  0.000  0.000  0.000  0.000  0.000  0.000  0.000  0.000  0.000
   23  0.000  0.010  0.000  0.001  0.000  0.000  0.000  0.000  0.000  0.000  0.000  0.000  0.000  0.000  0.000  0.000  0.011
   24  0.000  0.001  0.000  0.000  0.000  0.000  0.000  0.000  0.000  0.000  0.000  0.000  0.000  0.000  0.000  0.000  0.001
   25  0.000  0.000  0.000  0.001  0.000  0.000  0.000  0.000  0.000  0.000  0.000  0.000  0.000  0.000  0.000  0.000  0.001
   26  0.000  0.000  0.000  0.001  0.000  0.000  0.000  0.000  0.000  0.000  0.000  0.000  0.000  0.000  0.000  0.000  0.001
   27  0.000  0.000  0.001  0.000  0.000  0.000  0.000  0.000  0.000  0.000  0.000  0.000  0.000  0.000  0.000  0.000  0.001
   28  0.000  0.000  0.000  0.000  0.000  0.000  0.000  0.000  0.000  0.000  0.000  0.000  0.000  0.000  0.000  0.000  0.000
   29  0.000  0.000  0.000  0.000  0.000  0.000  0.000  0.000  0.000  0.000  0.000  0.000  0.000  0.000  0.000  0.000  0.000
   30  0.000  0.000  0.000  0.000  0.000  0.000  0.000  0.000  0.000  0.000  0.000  0.000  0.000  0.000  0.000  0.000  0.000
   31  0.000  0.000  0.000  0.001  0.000  0.000  0.000  0.000  0.000  0.000  0.000  0.000  0.000  0.000  0.000  0.001  0.002
   32  0.000  0.000  0.000  0.001  0.000  0.000  0.000  0.000  0.000  0.000  0.000  0.000  0.000  0.000  0.000  0.001  0.002
   33  0.000  0.000  0.000  0.000  0.000  0.000  0.000  0.000  0.000  0.000  0.000  0.000  0.000  0.000  0.000  0.000  0.000
   34  0.000  0.000  0.000  0.000  0.000  0.000  0.000  0.000  0.000  0.000  0.000  0.000  0.000  0.000  0.000  0.000  0.001
   35  0.000  0.000  0.000  0.000  0.000  0.000  0.000  0.000  0.000  0.000  0.000  0.000  0.000  0.000  0.000  0.000  0.001
   36  0.000  0.000  0.000  0.000  0.000  0.000  0.000  0.000  0.000  0.000  0.000  0.000  0.000  0.000  0.000  0.000  0.000
tot    0.001  0.419  0.189  0.181  0.001  0.001  0.001  0.000  0.000  0.000  0.001  0.000  0.000  0.000  0.000  0.001  0.795
```

In LAK, on a 5×3×3 mesh, the highest filled level is at -2.0581 eV. The settings and the last cycles are below, and then, as a sample of VASP's projections, those of the highest filled band at the first k-point. The atoms are 28 F, 2 Pr, 2 Tb, 4 Hf, in that order.

```
ENCUT = 500
ISMEAR = 0
SIGMA = 0.03
METAGGA = LAK
LORBIT = 1
RWIGS = 0.85 1.45 1.45 1.45

       N       E                     dE             d eps       ncg     rms          rms(c)
DAV:   8     0.172624929539E+03   -0.20186E-03   -0.33498E-05  3812   0.406E-02    0.140E-01
DAV:   9     0.172624940916E+03    0.11377E-04   -0.42568E-05  3740   0.258E-02
   1 F= 0.17262494E+03 E0= 0.17262494E+03  d E =-.313600E-27

band   142 # energy   -2.05812341 # occ.  2.00000000
ion      s     py     pz     px    dxy    dyz    dz2    dxz  x2-y2  fy3x2   fxyz   fyz2    fz3   fxz2   fzx2    fx3    tot
    1  0.000  0.004  0.002  0.012  0.000  0.000  0.000  0.000  0.000  0.000  0.000  0.000  0.000  0.000  0.000  0.000  0.018
    2  0.000  0.185  0.081  0.072  0.000  0.000  0.000  0.000  0.000  0.000  0.000  0.000  0.000  0.000  0.000  0.000  0.339
    3  0.000  0.011  0.000  0.001  0.000  0.000  0.000  0.000  0.000  0.000  0.000  0.000  0.000  0.000  0.000  0.000  0.011
    4  0.000  0.001  0.007  0.000  0.000  0.000  0.000  0.000  0.000  0.000  0.000  0.000  0.000  0.000  0.000  0.000  0.008
    5  0.000  0.005  0.000  0.003  0.000  0.000  0.000  0.000  0.000  0.000  0.000  0.000  0.000  0.000  0.000  0.000  0.008
    6  0.000  0.004  0.002  0.012  0.000  0.000  0.000  0.000  0.000  0.000  0.000  0.000  0.000  0.000  0.000  0.000  0.018
    7  0.000  0.001  0.007  0.000  0.000  0.000  0.000  0.000  0.000  0.000  0.000  0.000  0.000  0.000  0.000  0.000  0.008
    8  0.000  0.002  0.001  0.000  0.000  0.000  0.000  0.000  0.000  0.000  0.000  0.000  0.000  0.000  0.000  0.000  0.003
    9  0.000  0.000  0.000  0.000  0.000  0.000  0.000  0.000  0.000  0.000  0.000  0.000  0.000  0.000  0.000  0.000  0.000
   10  0.000  0.000  0.001  0.000  0.000  0.000  0.000  0.000  0.000  0.000  0.000  0.000  0.000  0.000  0.000  0.000  0.001
   11  0.000  0.000  0.000  0.001  0.000  0.000  0.000  0.000  0.000  0.000  0.000  0.000  0.000  0.000  0.000  0.000  0.001
   12  0.000  0.000  0.000  0.001  0.000  0.000  0.000  0.000  0.000  0.000  0.000  0.000  0.000  0.000  0.000  0.000  0.001
   13  0.000  0.001  0.000  0.000  0.000  0.000  0.000  0.000  0.000  0.000  0.000  0.000  0.000  0.000  0.000  0.000  0.002
   14  0.000  0.002  0.001  0.000  0.000  0.000  0.000  0.000  0.000  0.000  0.000  0.000  0.000  0.000  0.000  0.000  0.003
   15  0.000  0.000  0.000  0.000  0.000  0.000  0.000  0.000  0.000  0.000  0.000  0.000  0.000  0.000  0.000  0.000  0.000
   16  0.000  0.005  0.000  0.003  0.000  0.000  0.000  0.000  0.000  0.000  0.000  0.000  0.000  0.000  0.000  0.000  0.008
   17  0.000  0.000  0.000  0.000  0.000  0.000  0.000  0.000  0.000  0.000  0.000  0.000  0.000  0.000  0.000  0.000  0.000
   18  0.000  0.000  0.000  0.000  0.000  0.000  0.000  0.000  0.000  0.000  0.000  0.000  0.000  0.000  0.000  0.000  0.000
   19  0.000  0.185  0.081  0.072  0.000  0.000  0.000  0.000  0.000  0.000  0.000  0.000  0.000  0.000  0.000  0.000  0.339
   20  0.000  0.000  0.000  0.000  0.000  0.000  0.000  0.000  0.000  0.000  0.000  0.000  0.000  0.000  0.000  0.000  0.000
   21  0.000  0.000  0.000  0.000  0.000  0.000  0.000  0.000  0.000  0.000  0.000  0.000  0.000  0.000  0.000  0.000  0.000
   22  0.000  0.000  0.000  0.000  0.000  0.000  0.000  0.000  0.000  0.000  0.000  0.000  0.000  0.000  0.000  0.000  0.000
   23  0.000  0.011  0.000  0.001  0.000  0.000  0.000  0.000  0.000  0.000  0.000  0.000  0.000  0.000  0.000  0.000  0.011
   24  0.000  0.001  0.000  0.000  0.000  0.000  0.000  0.000  0.000  0.000  0.000  0.000  0.000  0.000  0.000  0.000  0.002
   25  0.000  0.000  0.000  0.001  0.000  0.000  0.000  0.000  0.000  0.000  0.000  0.000  0.000  0.000  0.000  0.000  0.001
   26  0.000  0.000  0.000  0.001  0.000  0.000  0.000  0.000  0.000  0.000  0.000  0.000  0.000  0.000  0.000  0.000  0.001
   27  0.000  0.000  0.001  0.000  0.000  0.000  0.000  0.000  0.000  0.000  0.000  0.000  0.000  0.000  0.000  0.000  0.001
   28  0.000  0.000  0.000  0.000  0.000  0.000  0.000  0.000  0.000  0.000  0.000  0.000  0.000  0.000  0.000  0.000  0.000
   29  0.000  0.000  0.000  0.000  0.000  0.000  0.000  0.000  0.000  0.000  0.000  0.000  0.000  0.000  0.000  0.000  0.000
   30  0.000  0.000  0.000  0.000  0.000  0.000  0.000  0.000  0.000  0.000  0.000  0.000  0.000  0.000  0.000  0.000  0.000
   31  0.000  0.000  0.000  0.001  0.000  0.000  0.000  0.000  0.000  0.000  0.000  0.000  0.000  0.000  0.000  0.001  0.002
   32  0.000  0.000  0.000  0.001  0.000  0.000  0.000  0.000  0.000  0.000  0.000  0.000  0.000  0.000  0.000  0.001  0.002
   33  0.000  0.000  0.000  0.000  0.000  0.000  0.000  0.000  0.000  0.000  0.000  0.000  0.000  0.000  0.000  0.000  0.000
   34  0.000  0.000  0.000  0.000  0.000  0.000  0.000  0.000  0.000  0.000  0.000  0.000  0.000  0.000  0.000  0.000  0.001
   35  0.000  0.000  0.000  0.000  0.000  0.000  0.000  0.000  0.000  0.000  0.000  0.000  0.000  0.000  0.000  0.000  0.001
   36  0.000  0.000  0.000  0.000  0.000  0.000  0.000  0.000  0.000  0.000  0.000  0.000  0.000  0.000  0.000  0.000  0.000
tot    0.001  0.420  0.187  0.181  0.001  0.001  0.001  0.000  0.000  0.000  0.001  0.000  0.000  0.000  0.000  0.001  0.794
```

The filled states of r²SCAN, per eV and atom, summed from VASP's projections with a Gaussian of standard deviation 0.15 eV, and the two spectra in barns per eV and atom, are below. Rows with next to no filled states are left out.

| Binding energy (eV) | F s | F p | Pr s | Pr p | Pr d | Tb s | Tb p | Tb d | Hf s | Hf p | Hf d | Hf f | At 1.5 keV | At 6 keV |
| --- | --- | --- | --- | --- | --- | --- | --- | --- | --- | --- | --- | --- | --- | --- |
| -0.4 | 0.000 | 0.002 | 0.000 | 0.000 | 0.000 | 0.000 | 0.000 | 0.000 | 0.000 | 0.000 | 0.000 | 0.000 | 6.93 | 0.0573 |
| -0.2 | 0.000 | 0.064 | 0.000 | 0.000 | 0.000 | 0.000 | 0.000 | 0.000 | 0.000 | 0.000 | 0.000 | 0.000 | 26.4 | 0.228 |
| 0.0 | 0.000 | 0.381 | 0.000 | 0.000 | 0.001 | 0.000 | 0.000 | 0.001 | 0.000 | 0.000 | 0.001 | 0.001 | 62.9 | 0.584 |
| 0.2 | 0.000 | 0.651 | 0.000 | 0.001 | 0.002 | 0.000 | 0.000 | 0.001 | 0.000 | 0.001 | 0.002 | 0.001 | 108 | 1.13 |
| 0.4 | 0.000 | 0.810 | 0.000 | 0.004 | 0.003 | 0.000 | 0.001 | 0.002 | 0.000 | 0.002 | 0.002 | 0.003 | 161 | 1.92 |
| 0.6 | 0.000 | 1.291 | 0.000 | 0.007 | 0.004 | 0.000 | 0.002 | 0.003 | 0.000 | 0.004 | 0.003 | 0.008 | 224 | 2.94 |
| 0.8 | 0.001 | 1.582 | 0.001 | 0.010 | 0.005 | 0.000 | 0.003 | 0.004 | 0.001 | 0.006 | 0.006 | 0.014 | 274 | 3.89 |
| 1.0 | 0.001 | 1.582 | 0.001 | 0.009 | 0.006 | 0.000 | 0.004 | 0.005 | 0.001 | 0.008 | 0.008 | 0.019 | 292 | 4.49 |
| 1.2 | 0.001 | 1.399 | 0.001 | 0.006 | 0.005 | 0.001 | 0.006 | 0.007 | 0.001 | 0.009 | 0.009 | 0.020 | 283 | 4.78 |
| 1.4 | 0.002 | 1.203 | 0.000 | 0.005 | 0.004 | 0.001 | 0.008 | 0.008 | 0.001 | 0.012 | 0.009 | 0.018 | 265 | 5.07 |
| 1.6 | 0.002 | 1.018 | 0.001 | 0.005 | 0.005 | 0.001 | 0.006 | 0.008 | 0.001 | 0.020 | 0.010 | 0.015 | 254 | 5.62 |
| 1.8 | 0.002 | 0.897 | 0.001 | 0.005 | 0.007 | 0.001 | 0.005 | 0.009 | 0.001 | 0.032 | 0.014 | 0.011 | 260 | 6.43 |
| 2.0 | 0.002 | 0.930 | 0.001 | 0.004 | 0.010 | 0.001 | 0.004 | 0.012 | 0.002 | 0.038 | 0.026 | 0.009 | 272 | 7.01 |
| 2.2 | 0.001 | 0.908 | 0.001 | 0.003 | 0.010 | 0.002 | 0.003 | 0.012 | 0.002 | 0.030 | 0.041 | 0.007 | 272 | 6.82 |
| 2.4 | 0.001 | 0.784 | 0.001 | 0.002 | 0.008 | 0.002 | 0.002 | 0.008 | 0.003 | 0.016 | 0.053 | 0.004 | 247 | 5.89 |
| 2.6 | 0.001 | 0.648 | 0.001 | 0.001 | 0.006 | 0.001 | 0.002 | 0.006 | 0.003 | 0.007 | 0.055 | 0.002 | 206 | 4.73 |
| 2.8 | 0.001 | 0.383 | 0.000 | 0.001 | 0.003 | 0.000 | 0.001 | 0.005 | 0.004 | 0.002 | 0.035 | 0.001 | 175 | 4.26 |
| 3.0 | 0.002 | 0.319 | 0.000 | 0.003 | 0.003 | 0.000 | 0.002 | 0.006 | 0.019 | 0.001 | 0.033 | 0.000 | 205 | 5.57 |
| 3.2 | 0.005 | 0.682 | 0.001 | 0.005 | 0.008 | 0.001 | 0.005 | 0.014 | 0.037 | 0.001 | 0.093 | 0.000 | 277 | 7.74 |
| 3.4 | 0.005 | 0.732 | 0.002 | 0.004 | 0.010 | 0.003 | 0.004 | 0.016 | 0.026 | 0.001 | 0.124 | 0.000 | 289 | 8 |
| 3.6 | 0.002 | 0.394 | 0.001 | 0.001 | 0.004 | 0.005 | 0.002 | 0.007 | 0.010 | 0.001 | 0.073 | 0.000 | 205 | 5.58 |
| 3.8 | 0.000 | 0.095 | 0.000 | 0.000 | 0.001 | 0.002 | 0.000 | 0.001 | 0.002 | 0.000 | 0.019 | 0.000 | 94.8 | 2.58 |
| 4.0 | 0.000 | 0.007 | 0.000 | 0.000 | 0.000 | 0.000 | 0.000 | 0.000 | 0.000 | 0.000 | 0.001 | 0.000 | 28.1 | 0.768 |
| 13.4 | 0.001 | 0.000 | 0.000 | 0.017 | 0.000 | 0.000 | 0.000 | 0.000 | 0.000 | 0.000 | 0.000 | 0.000 | 99.2 | 5.01 |
| 13.6 | 0.009 | 0.002 | 0.000 | 0.133 | 0.000 | 0.000 | 0.000 | 0.000 | 0.000 | 0.000 | 0.000 | 0.000 | 249 | 12.6 |
| 13.8 | 0.016 | 0.004 | 0.000 | 0.263 | 0.000 | 0.000 | 0.000 | 0.000 | 0.000 | 0.000 | 0.000 | 0.000 | 424 | 21.6 |
| 14.0 | 0.013 | 0.007 | 0.000 | 0.335 | 0.000 | 0.000 | 0.000 | 0.000 | 0.000 | 0.001 | 0.001 | 0.000 | 550 | 28.1 |
| 14.2 | 0.011 | 0.010 | 0.000 | 0.426 | 0.000 | 0.000 | 0.000 | 0.000 | 0.000 | 0.001 | 0.001 | 0.000 | 545 | 28 |
| 14.4 | 0.005 | 0.006 | 0.000 | 0.219 | 0.000 | 0.000 | 0.000 | 0.000 | 0.000 | 0.000 | 0.000 | 0.000 | 369 | 19 |
| 14.6 | 0.001 | 0.001 | 0.000 | 0.028 | 0.000 | 0.000 | 0.000 | 0.000 | 0.000 | 0.000 | 0.000 | 0.000 | 155 | 8 |
| 14.8 | 0.000 | 0.000 | 0.000 | 0.001 | 0.000 | 0.000 | 0.000 | 0.000 | 0.000 | 0.000 | 0.000 | 0.000 | 38.2 | 1.97 |
| 17.2 | 0.001 | 0.000 | 0.000 | 0.000 | 0.000 | 0.000 | 0.004 | 0.000 | 0.000 | 0.000 | 0.000 | 0.000 | 65 | 3.33 |
| 17.4 | 0.017 | 0.000 | 0.000 | 0.000 | 0.000 | 0.000 | 0.059 | 0.000 | 0.000 | 0.000 | 0.000 | 0.000 | 183 | 9.4 |
| 17.6 | 0.053 | 0.001 | 0.000 | 0.000 | 0.000 | 0.000 | 0.186 | 0.000 | 0.000 | 0.001 | 0.000 | 0.000 | 305 | 15.7 |
| 17.8 | 0.039 | 0.001 | 0.000 | 0.000 | 0.000 | 0.000 | 0.143 | 0.000 | 0.000 | 0.000 | 0.000 | 0.000 | 360 | 18.8 |
| 18.0 | 0.024 | 0.001 | 0.000 | 0.000 | 0.000 | 0.000 | 0.140 | 0.000 | 0.000 | 0.001 | 0.000 | 0.000 | 433 | 23.2 |
| 18.2 | 0.045 | 0.004 | 0.000 | 0.000 | 0.000 | 0.000 | 0.322 | 0.000 | 0.000 | 0.002 | 0.001 | 0.000 | 542 | 29.5 |
| 18.4 | 0.038 | 0.004 | 0.000 | 0.000 | 0.000 | 0.000 | 0.329 | 0.000 | 0.000 | 0.002 | 0.001 | 0.000 | 517 | 28.3 |
| 18.6 | 0.013 | 0.002 | 0.000 | 0.000 | 0.000 | 0.000 | 0.128 | 0.000 | 0.000 | 0.001 | 0.000 | 0.000 | 317 | 17.4 |
| 18.8 | 0.001 | 0.000 | 0.000 | 0.000 | 0.000 | 0.000 | 0.011 | 0.000 | 0.000 | 0.000 | 0.000 | 0.000 | 117 | 6.46 |
| 20.2 | 0.018 | 0.000 | 0.000 | 0.000 | 0.000 | 0.000 | 0.000 | 0.000 | 0.000 | 0.000 | 0.000 | 0.000 | 163 | 3.87 |
| 20.4 | 0.200 | 0.000 | 0.001 | 0.003 | 0.001 | 0.000 | 0.001 | 0.000 | 0.000 | 0.005 | 0.000 | 0.001 | 499 | 12 |
| 20.6 | 0.642 | 0.000 | 0.001 | 0.007 | 0.001 | 0.000 | 0.006 | 0.002 | 0.000 | 0.027 | 0.000 | 0.004 | 995 | 24.3 |
| 20.8 | 0.972 | 0.000 | 0.001 | 0.007 | 0.001 | 0.000 | 0.014 | 0.002 | 0.000 | 0.059 | 0.001 | 0.008 | 1380 | 34.2 |
| 21.0 | 0.935 | 0.000 | 0.001 | 0.009 | 0.001 | 0.001 | 0.029 | 0.001 | 0.001 | 0.059 | 0.003 | 0.008 | 1440 | 36.2 |
| 21.2 | 0.648 | 0.001 | 0.000 | 0.007 | 0.000 | 0.000 | 0.034 | 0.001 | 0.001 | 0.029 | 0.007 | 0.004 | 1300 | 32.4 |
| 21.4 | 0.662 | 0.001 | 0.000 | 0.005 | 0.000 | 0.000 | 0.018 | 0.001 | 0.003 | 0.007 | 0.018 | 0.001 | 1240 | 30.2 |
| 21.6 | 0.846 | 0.001 | 0.000 | 0.005 | 0.000 | 0.000 | 0.034 | 0.001 | 0.007 | 0.003 | 0.023 | 0.000 | 1250 | 30.5 |
| 21.8 | 0.726 | 0.001 | 0.000 | 0.003 | 0.000 | 0.000 | 0.067 | 0.000 | 0.009 | 0.003 | 0.014 | 0.000 | 1060 | 26.7 |
| 22.0 | 0.315 | 0.000 | 0.000 | 0.001 | 0.000 | 0.000 | 0.039 | 0.000 | 0.005 | 0.002 | 0.005 | 0.000 | 644 | 16.7 |
| 22.2 | 0.038 | 0.000 | 0.000 | 0.000 | 0.000 | 0.000 | 0.005 | 0.000 | 0.001 | 0.000 | 0.000 | 0.000 | 251 | 6.65 |
| 22.4 | 0.001 | 0.000 | 0.000 | 0.000 | 0.000 | 0.000 | 0.000 | 0.000 | 0.000 | 0.000 | 0.000 | 0.000 | 59.1 | 1.58 |
| 28.6 | 0.001 | 0.000 | 0.000 | 0.000 | 0.000 | 0.000 | 0.000 | 0.000 | 0.000 | 0.016 | 0.000 | 0.000 | 467 | 30 |
| 28.8 | 0.017 | 0.003 | 0.000 | 0.000 | 0.000 | 0.000 | 0.000 | 0.000 | 0.000 | 0.369 | 0.000 | 0.000 | 1400 | 89.9 |
| 29.0 | 0.067 | 0.012 | 0.000 | 0.000 | 0.000 | 0.000 | 0.000 | 0.000 | 0.000 | 1.482 | 0.000 | 0.001 | 2280 | 146 |
| 29.2 | 0.046 | 0.008 | 0.000 | 0.000 | 0.000 | 0.000 | 0.000 | 0.000 | 0.000 | 1.023 | 0.000 | 0.001 | 2000 | 128 |
| 29.4 | 0.005 | 0.001 | 0.000 | 0.000 | 0.000 | 0.000 | 0.000 | 0.000 | 0.000 | 0.121 | 0.000 | 0.000 | 951 | 61 |
| 29.6 | 0.000 | 0.000 | 0.000 | 0.000 | 0.000 | 0.000 | 0.000 | 0.000 | 0.000 | 0.002 | 0.000 | 0.000 | 244 | 15.7 |
| 32.4 | 0.000 | 0.000 | 0.003 | 0.000 | 0.000 | 0.000 | 0.000 | 0.000 | 0.000 | 0.000 | 0.000 | 0.000 | 61.7 | 4.32 |
| 32.6 | 0.000 | 0.000 | 0.073 | 0.000 | 0.000 | 0.000 | 0.000 | 0.000 | 0.000 | 0.000 | 0.000 | 0.000 | 179 | 12.5 |
| 32.8 | 0.001 | 0.000 | 0.264 | 0.000 | 0.000 | 0.000 | 0.000 | 0.000 | 0.000 | 0.000 | 0.000 | 0.000 | 279 | 19.6 |
| 33.0 | 0.001 | 0.000 | 0.163 | 0.000 | 0.000 | 0.000 | 0.000 | 0.000 | 0.000 | 0.000 | 0.000 | 0.000 | 236 | 16.5 |
| 33.2 | 0.000 | 0.000 | 0.017 | 0.000 | 0.000 | 0.000 | 0.000 | 0.000 | 0.000 | 0.000 | 0.000 | 0.000 | 108 | 7.55 |

The peaks at 1.5 keV are below. A peak's place in LAK is the energy that has the same share of the electrons above it.

| Phase | Binding energy (eV) | In LAK (eV) | Height (b/eV per atom) | Made of |
| --- | --- | --- | --- | --- |
| F1-1 | 1.0 ± <0.1 | 1.0 | 292 | F p 76% |
| F1-1 | 2.1 ± <0.1 | 2.1 | 275 | F p 48%, Hf d 18%, Hf p 17% |
| F1-1 | 3.3 ± <0.1 | 3.3 | 296 | Hf d 45%, F p 30% |
| F1-1 | 14.1 ± 0.1 | 14.0 | 570 | Pr p 96% |
| F1-1 | 18.3 ± 0.1 | 18.2 | 556 | Tb p 90% |
| F1-1 | 20.9 ± 0.6 | 21.5 | 1450 | F s 90% |
| F1-1 | 29.1 ± <0.1 | 29.1 | 2300 | Hf p 97% |
| F1-1 | 32.8 ± 0.1 | 32.7 | 279 | Pr s 100% |

### HfF4, a competing phase

In r²SCAN, on a 4×4×4 mesh, the highest filled level is at 0.7955 eV. The settings and the last cycles are below, and then, as a sample of VASP's projections, those of the highest filled band at the first k-point. The atoms are 32 F, 8 Hf, in that order.

```
ENCUT = 500
ISMEAR = 0
SIGMA = 0.03
METAGGA = R2SCAN
LORBIT = 1
RWIGS = 0.85 1.45

       N       E                     dE             d eps       ncg     rms          rms(c)
DAV:   6    -0.646907084818E+03    0.74618E-04   -0.38261E-04  8984   0.976E-02    0.284E-01
DAV:   7    -0.646907050467E+03    0.34351E-04   -0.14936E-05  5408   0.273E-02
   1 F= -.64690705E+03 E0= -.64690705E+03  d E =-.482069E-43

band   160 # energy    0.52028491 # occ.  2.00000000
ion      s     py     pz     px    dxy    dyz    dz2    dxz  x2-y2  fy3x2   fxyz   fyz2    fz3   fxz2   fzx2    fx3    tot
    1  0.000  0.000  0.007  0.000  0.000  0.000  0.000  0.000  0.000  0.000  0.000  0.000  0.000  0.000  0.000  0.000  0.007
    2  0.000  0.001  0.009  0.013  0.000  0.000  0.000  0.000  0.000  0.000  0.000  0.000  0.000  0.000  0.000  0.000  0.023
    3  0.000  0.008  0.000  0.000  0.000  0.000  0.000  0.000  0.000  0.000  0.000  0.000  0.000  0.000  0.000  0.000  0.008
    4  0.000  0.001  0.009  0.013  0.000  0.000  0.000  0.000  0.000  0.000  0.000  0.000  0.000  0.000  0.000  0.000  0.023
    5  0.000  0.077  0.005  0.000  0.000  0.000  0.000  0.000  0.000  0.000  0.000  0.000  0.000  0.000  0.000  0.000  0.082
    6  0.000  0.003  0.000  0.001  0.000  0.000  0.000  0.000  0.000  0.000  0.000  0.000  0.000  0.000  0.000  0.000  0.004
    7  0.000  0.108  0.000  0.056  0.000  0.000  0.000  0.000  0.000  0.000  0.000  0.000  0.000  0.000  0.000  0.000  0.165
    8  0.000  0.077  0.005  0.000  0.000  0.000  0.000  0.000  0.000  0.000  0.000  0.000  0.000  0.000  0.000  0.000  0.082
    9  0.000  0.000  0.001  0.000  0.000  0.000  0.000  0.000  0.000  0.000  0.000  0.000  0.000  0.000  0.000  0.000  0.001
   10  0.000  0.008  0.000  0.000  0.000  0.000  0.000  0.000  0.000  0.000  0.000  0.000  0.000  0.000  0.000  0.000  0.008
   11  0.000  0.001  0.000  0.005  0.000  0.000  0.000  0.000  0.000  0.000  0.000  0.000  0.000  0.000  0.000  0.000  0.006
   12  0.000  0.008  0.000  0.000  0.000  0.000  0.000  0.000  0.000  0.000  0.000  0.000  0.000  0.000  0.000  0.000  0.008
   13  0.000  0.077  0.005  0.000  0.000  0.000  0.000  0.000  0.000  0.000  0.000  0.000  0.000  0.000  0.000  0.000  0.082
   14  0.000  0.001  0.000  0.005  0.000  0.000  0.000  0.000  0.000  0.000  0.000  0.000  0.000  0.000  0.000  0.000  0.006
   15  0.000  0.000  0.001  0.000  0.000  0.000  0.000  0.000  0.000  0.000  0.000  0.000  0.000  0.000  0.000  0.000  0.001
   16  0.000  0.003  0.000  0.001  0.000  0.000  0.000  0.000  0.000  0.000  0.000  0.000  0.000  0.000  0.000  0.000  0.004
   17  0.000  0.077  0.005  0.000  0.000  0.000  0.000  0.000  0.000  0.000  0.000  0.000  0.000  0.000  0.000  0.000  0.082
   18  0.000  0.001  0.009  0.013  0.000  0.000  0.000  0.000  0.000  0.000  0.000  0.000  0.000  0.000  0.000  0.000  0.023
   19  0.000  0.000  0.001  0.000  0.000  0.000  0.000  0.000  0.000  0.000  0.000  0.000  0.000  0.000  0.000  0.000  0.001
   20  0.000  0.000  0.000  0.000  0.000  0.000  0.000  0.000  0.000  0.000  0.000  0.000  0.000  0.000  0.000  0.000  0.000
   21  0.000  0.000  0.001  0.000  0.000  0.000  0.000  0.000  0.000  0.000  0.000  0.000  0.000  0.000  0.000  0.000  0.001
   22  0.000  0.000  0.000  0.000  0.000  0.000  0.000  0.000  0.000  0.000  0.000  0.000  0.000  0.000  0.000  0.000  0.000
   23  0.000  0.000  0.000  0.000  0.000  0.000  0.000  0.000  0.000  0.000  0.000  0.000  0.000  0.000  0.000  0.000  0.000
   24  0.000  0.008  0.000  0.000  0.000  0.000  0.000  0.000  0.000  0.000  0.000  0.000  0.000  0.000  0.000  0.000  0.008
   25  0.000  0.000  0.001  0.000  0.000  0.000  0.000  0.000  0.000  0.000  0.000  0.000  0.000  0.000  0.000  0.000  0.001
   26  0.000  0.003  0.000  0.001  0.000  0.000  0.000  0.000  0.000  0.000  0.000  0.000  0.000  0.000  0.000  0.000  0.004
   27  0.000  0.000  0.001  0.000  0.000  0.000  0.000  0.000  0.000  0.000  0.000  0.000  0.000  0.000  0.000  0.000  0.001
   28  0.000  0.108  0.000  0.056  0.000  0.000  0.000  0.000  0.000  0.000  0.000  0.000  0.000  0.000  0.000  0.000  0.165
   29  0.000  0.003  0.000  0.001  0.000  0.000  0.000  0.000  0.000  0.000  0.000  0.000  0.000  0.000  0.000  0.000  0.004
   30  0.000  0.000  0.000  0.000  0.000  0.000  0.000  0.000  0.000  0.000  0.000  0.000  0.000  0.000  0.000  0.000  0.000
   31  0.000  0.001  0.009  0.013  0.000  0.000  0.000  0.000  0.000  0.000  0.000  0.000  0.000  0.000  0.000  0.000  0.023
   32  0.000  0.000  0.007  0.000  0.000  0.000  0.000  0.000  0.000  0.000  0.000  0.000  0.000  0.000  0.000  0.000  0.007
   33  0.000  0.001  0.000  0.000  0.000  0.000  0.000  0.000  0.000  0.000  0.000  0.000  0.000  0.000  0.000  0.000  0.001
   34  0.000  0.001  0.000  0.000  0.000  0.000  0.000  0.000  0.000  0.000  0.000  0.000  0.000  0.000  0.000  0.000  0.001
   35  0.000  0.001  0.000  0.000  0.000  0.000  0.000  0.000  0.000  0.000  0.000  0.000  0.000  0.000  0.000  0.000  0.001
   36  0.000  0.000  0.000  0.000  0.000  0.000  0.000  0.000  0.000  0.000  0.000  0.000  0.000  0.000  0.000  0.000  0.001
   37  0.000  0.001  0.000  0.000  0.000  0.000  0.000  0.000  0.000  0.000  0.000  0.000  0.000  0.000  0.000  0.000  0.001
   38  0.000  0.000  0.000  0.000  0.000  0.000  0.000  0.000  0.000  0.000  0.000  0.000  0.000  0.000  0.000  0.000  0.001
   39  0.000  0.000  0.000  0.000  0.000  0.000  0.000  0.000  0.000  0.000  0.000  0.000  0.000  0.000  0.000  0.000  0.001
   40  0.000  0.000  0.000  0.000  0.000  0.000  0.000  0.000  0.000  0.000  0.000  0.000  0.000  0.000  0.000  0.000  0.001
tot    0.000  0.579  0.077  0.178  0.002  0.000  0.000  0.000  0.002  0.002  0.000  0.001  0.000  0.000  0.000  0.001  0.843
```

In LAK, on a 4×4×4 mesh, the highest filled level is at 0.8551 eV. The settings and the last cycles are below, and then, as a sample of VASP's projections, those of the highest filled band at the first k-point. The atoms are 32 F, 8 Hf, in that order.

```
ENCUT = 500
ISMEAR = 0
SIGMA = 0.03
METAGGA = LAK
LORBIT = 1
RWIGS = 0.85 1.45

       N       E                     dE             d eps       ncg     rms          rms(c)
DAV:   7     0.157931493761E+03   -0.53780E-04   -0.60431E-05  5592   0.373E-02    0.324E-01
DAV:   8     0.157931469108E+03   -0.24653E-04   -0.69724E-05  5704   0.485E-02
   1 F= 0.15793147E+03 E0= 0.15793147E+03  d E =-.206504E-11

band   160 # energy    0.57424487 # occ.  2.00000000
ion      s     py     pz     px    dxy    dyz    dz2    dxz  x2-y2  fy3x2   fxyz   fyz2    fz3   fxz2   fzx2    fx3    tot
    1  0.000  0.000  0.006  0.000  0.000  0.000  0.000  0.000  0.000  0.000  0.000  0.000  0.000  0.000  0.000  0.000  0.006
    2  0.000  0.001  0.008  0.014  0.000  0.000  0.000  0.000  0.000  0.000  0.000  0.000  0.000  0.000  0.000  0.000  0.023
    3  0.000  0.008  0.000  0.002  0.000  0.000  0.000  0.000  0.000  0.000  0.000  0.000  0.000  0.000  0.000  0.000  0.011
    4  0.000  0.001  0.008  0.014  0.000  0.000  0.000  0.000  0.000  0.000  0.000  0.000  0.000  0.000  0.000  0.000  0.023
    5  0.000  0.075  0.004  0.000  0.000  0.000  0.000  0.000  0.000  0.000  0.000  0.000  0.000  0.000  0.000  0.000  0.080
    6  0.000  0.002  0.001  0.001  0.000  0.000  0.000  0.000  0.000  0.000  0.000  0.000  0.000  0.000  0.000  0.000  0.004
    7  0.000  0.112  0.000  0.057  0.000  0.000  0.000  0.000  0.000  0.000  0.000  0.000  0.000  0.000  0.000  0.000  0.169
    8  0.000  0.075  0.004  0.000  0.000  0.000  0.000  0.000  0.000  0.000  0.000  0.000  0.000  0.000  0.000  0.000  0.080
    9  0.000  0.000  0.001  0.000  0.000  0.000  0.000  0.000  0.000  0.000  0.000  0.000  0.000  0.000  0.000  0.000  0.001
   10  0.000  0.008  0.000  0.002  0.000  0.000  0.000  0.000  0.000  0.000  0.000  0.000  0.000  0.000  0.000  0.000  0.011
   11  0.000  0.001  0.000  0.002  0.000  0.000  0.000  0.000  0.000  0.000  0.000  0.000  0.000  0.000  0.000  0.000  0.003
   12  0.000  0.008  0.000  0.002  0.000  0.000  0.000  0.000  0.000  0.000  0.000  0.000  0.000  0.000  0.000  0.000  0.011
   13  0.000  0.075  0.004  0.000  0.000  0.000  0.000  0.000  0.000  0.000  0.000  0.000  0.000  0.000  0.000  0.000  0.080
   14  0.000  0.001  0.000  0.002  0.000  0.000  0.000  0.000  0.000  0.000  0.000  0.000  0.000  0.000  0.000  0.000  0.003
   15  0.000  0.000  0.001  0.000  0.000  0.000  0.000  0.000  0.000  0.000  0.000  0.000  0.000  0.000  0.000  0.000  0.001
   16  0.000  0.002  0.001  0.001  0.000  0.000  0.000  0.000  0.000  0.000  0.000  0.000  0.000  0.000  0.000  0.000  0.004
   17  0.000  0.075  0.004  0.000  0.000  0.000  0.000  0.000  0.000  0.000  0.000  0.000  0.000  0.000  0.000  0.000  0.080
   18  0.000  0.001  0.008  0.014  0.000  0.000  0.000  0.000  0.000  0.000  0.000  0.000  0.000  0.000  0.000  0.000  0.023
   19  0.000  0.000  0.001  0.000  0.000  0.000  0.000  0.000  0.000  0.000  0.000  0.000  0.000  0.000  0.000  0.000  0.001
   20  0.000  0.000  0.000  0.000  0.000  0.000  0.000  0.000  0.000  0.000  0.000  0.000  0.000  0.000  0.000  0.000  0.000
   21  0.000  0.000  0.001  0.000  0.000  0.000  0.000  0.000  0.000  0.000  0.000  0.000  0.000  0.000  0.000  0.000  0.001
   22  0.000  0.000  0.000  0.000  0.000  0.000  0.000  0.000  0.000  0.000  0.000  0.000  0.000  0.000  0.000  0.000  0.000
   23  0.000  0.000  0.000  0.000  0.000  0.000  0.000  0.000  0.000  0.000  0.000  0.000  0.000  0.000  0.000  0.000  0.000
   24  0.000  0.008  0.000  0.002  0.000  0.000  0.000  0.000  0.000  0.000  0.000  0.000  0.000  0.000  0.000  0.000  0.011
   25  0.000  0.000  0.001  0.000  0.000  0.000  0.000  0.000  0.000  0.000  0.000  0.000  0.000  0.000  0.000  0.000  0.001
   26  0.000  0.002  0.001  0.001  0.000  0.000  0.000  0.000  0.000  0.000  0.000  0.000  0.000  0.000  0.000  0.000  0.004
   27  0.000  0.000  0.001  0.000  0.000  0.000  0.000  0.000  0.000  0.000  0.000  0.000  0.000  0.000  0.000  0.000  0.001
   28  0.000  0.112  0.000  0.057  0.000  0.000  0.000  0.000  0.000  0.000  0.000  0.000  0.000  0.000  0.000  0.000  0.169
   29  0.000  0.002  0.001  0.001  0.000  0.000  0.000  0.000  0.000  0.000  0.000  0.000  0.000  0.000  0.000  0.000  0.004
   30  0.000  0.000  0.000  0.000  0.000  0.000  0.000  0.000  0.000  0.000  0.000  0.000  0.000  0.000  0.000  0.000  0.000
   31  0.000  0.001  0.008  0.014  0.000  0.000  0.000  0.000  0.000  0.000  0.000  0.000  0.000  0.000  0.000  0.000  0.023
   32  0.000  0.000  0.006  0.000  0.000  0.000  0.000  0.000  0.000  0.000  0.000  0.000  0.000  0.000  0.000  0.000  0.006
   33  0.000  0.001  0.000  0.000  0.000  0.000  0.000  0.000  0.000  0.000  0.000  0.000  0.000  0.000  0.000  0.000  0.001
   34  0.000  0.001  0.000  0.000  0.000  0.000  0.000  0.000  0.000  0.000  0.000  0.000  0.000  0.000  0.000  0.000  0.001
   35  0.000  0.001  0.000  0.000  0.000  0.000  0.000  0.000  0.000  0.000  0.000  0.000  0.000  0.000  0.000  0.000  0.001
   36  0.000  0.000  0.000  0.000  0.000  0.000  0.000  0.000  0.000  0.000  0.000  0.000  0.000  0.000  0.000  0.000  0.001
   37  0.000  0.001  0.000  0.000  0.000  0.000  0.000  0.000  0.000  0.000  0.000  0.000  0.000  0.000  0.000  0.000  0.001
   38  0.000  0.000  0.000  0.000  0.000  0.000  0.000  0.000  0.000  0.000  0.000  0.000  0.000  0.000  0.000  0.000  0.001
   39  0.000  0.000  0.000  0.000  0.000  0.000  0.000  0.000  0.000  0.000  0.000  0.000  0.000  0.000  0.000  0.000  0.001
   40  0.000  0.000  0.000  0.000  0.000  0.000  0.000  0.000  0.000  0.000  0.000  0.000  0.000  0.000  0.000  0.000  0.001
tot    0.000  0.568  0.075  0.189  0.002  0.000  0.000  0.000  0.002  0.002  0.000  0.001  0.000  0.000  0.000  0.001  0.842
```

The filled states of r²SCAN, per eV and atom, summed from VASP's projections with a Gaussian of standard deviation 0.15 eV, and the two spectra in barns per eV and atom, are below. Rows with next to no filled states are left out.

| Binding energy (eV) | F s | F p | Hf s | Hf p | Hf d | Hf f | At 1.5 keV | At 6 keV |
| --- | --- | --- | --- | --- | --- | --- | --- | --- |
| -0.4 | 0.000 | 0.001 | 0.000 | 0.000 | 0.000 | 0.000 | 3 | 0.0237 |
| -0.2 | 0.000 | 0.027 | 0.000 | 0.000 | 0.000 | 0.000 | 11.5 | 0.0918 |
| 0.0 | 0.000 | 0.160 | 0.000 | 0.000 | 0.001 | 0.001 | 28.2 | 0.227 |
| 0.2 | 0.000 | 0.313 | 0.000 | 0.001 | 0.002 | 0.001 | 50.5 | 0.419 |
| 0.4 | 0.000 | 0.410 | 0.000 | 0.001 | 0.002 | 0.002 | 80.7 | 0.713 |
| 0.6 | 0.001 | 0.717 | 0.000 | 0.003 | 0.005 | 0.003 | 125 | 1.2 |
| 0.8 | 0.001 | 1.083 | 0.000 | 0.005 | 0.012 | 0.006 | 175 | 1.8 |
| 1.0 | 0.002 | 1.268 | 0.001 | 0.006 | 0.017 | 0.010 | 209 | 2.25 |
| 1.2 | 0.002 | 1.284 | 0.001 | 0.006 | 0.018 | 0.013 | 217 | 2.44 |
| 1.4 | 0.002 | 1.141 | 0.001 | 0.006 | 0.019 | 0.013 | 203 | 2.4 |
| 1.6 | 0.003 | 0.897 | 0.002 | 0.005 | 0.017 | 0.011 | 176 | 2.24 |
| 1.8 | 0.003 | 0.725 | 0.002 | 0.006 | 0.016 | 0.011 | 152 | 2.11 |
| 2.0 | 0.003 | 0.637 | 0.002 | 0.006 | 0.016 | 0.011 | 138 | 2.11 |
| 2.2 | 0.003 | 0.575 | 0.002 | 0.007 | 0.016 | 0.011 | 138 | 2.41 |
| 2.4 | 0.003 | 0.631 | 0.002 | 0.013 | 0.020 | 0.013 | 157 | 3.21 |
| 2.6 | 0.003 | 0.697 | 0.002 | 0.024 | 0.028 | 0.015 | 188 | 4.46 |
| 2.8 | 0.003 | 0.755 | 0.002 | 0.036 | 0.039 | 0.015 | 218 | 5.66 |
| 3.0 | 0.003 | 0.738 | 0.003 | 0.037 | 0.048 | 0.013 | 234 | 6.31 |
| 3.2 | 0.003 | 0.675 | 0.004 | 0.032 | 0.053 | 0.010 | 237 | 6.44 |
| 3.4 | 0.003 | 0.605 | 0.005 | 0.027 | 0.061 | 0.008 | 240 | 6.5 |
| 3.6 | 0.003 | 0.605 | 0.007 | 0.023 | 0.078 | 0.007 | 255 | 6.81 |
| 3.8 | 0.003 | 0.648 | 0.009 | 0.019 | 0.101 | 0.007 | 275 | 7.24 |
| 4.0 | 0.002 | 0.633 | 0.009 | 0.016 | 0.114 | 0.006 | 282 | 7.36 |
| 4.2 | 0.002 | 0.566 | 0.009 | 0.011 | 0.113 | 0.004 | 266 | 7 |
| 4.4 | 0.002 | 0.438 | 0.014 | 0.007 | 0.090 | 0.003 | 238 | 6.53 |
| 4.6 | 0.002 | 0.421 | 0.029 | 0.006 | 0.077 | 0.002 | 211 | 6.24 |
| 4.8 | 0.002 | 0.410 | 0.042 | 0.005 | 0.062 | 0.002 | 172 | 5.49 |
| 5.0 | 0.001 | 0.222 | 0.030 | 0.002 | 0.026 | 0.001 | 110 | 3.71 |
| 5.2 | 0.000 | 0.051 | 0.008 | 0.000 | 0.005 | 0.000 | 48.3 | 1.71 |
| 5.4 | 0.000 | 0.004 | 0.001 | 0.000 | 0.000 | 0.000 | 13.8 | 0.505 |
| 20.8 | 0.002 | 0.000 | 0.000 | 0.000 | 0.000 | 0.000 | 111 | 2.68 |
| 21.0 | 0.073 | 0.000 | 0.000 | 0.006 | 0.001 | 0.000 | 472 | 11.4 |
| 21.2 | 0.677 | 0.000 | 0.000 | 0.048 | 0.007 | 0.004 | 1170 | 27.8 |
| 21.4 | 1.446 | 0.001 | 0.000 | 0.087 | 0.019 | 0.010 | 1760 | 41.7 |
| 21.6 | 1.150 | 0.001 | 0.001 | 0.052 | 0.020 | 0.008 | 1840 | 43.1 |
| 21.8 | 0.981 | 0.001 | 0.004 | 0.036 | 0.020 | 0.007 | 1580 | 36.6 |
| 22.0 | 0.785 | 0.001 | 0.005 | 0.025 | 0.017 | 0.004 | 1240 | 28.4 |
| 22.2 | 0.481 | 0.001 | 0.007 | 0.014 | 0.009 | 0.002 | 891 | 20.5 |
| 22.4 | 0.366 | 0.001 | 0.008 | 0.008 | 0.005 | 0.001 | 632 | 14.5 |
| 22.6 | 0.295 | 0.001 | 0.008 | 0.005 | 0.004 | 0.000 | 435 | 9.98 |
| 22.8 | 0.129 | 0.000 | 0.004 | 0.002 | 0.001 | 0.000 | 246 | 5.65 |
| 23.0 | 0.028 | 0.000 | 0.001 | 0.000 | 0.000 | 0.000 | 99.8 | 2.29 |
| 23.2 | 0.002 | 0.000 | 0.000 | 0.000 | 0.000 | 0.000 | 27.1 | 0.621 |
| 29.0 | 0.000 | 0.000 | 0.000 | 0.001 | 0.000 | 0.000 | 158 | 10.3 |
| 29.2 | 0.001 | 0.000 | 0.000 | 0.060 | 0.000 | 0.000 | 745 | 48.3 |
| 29.4 | 0.009 | 0.005 | 0.000 | 0.669 | 0.000 | 0.000 | 2060 | 133 |
| 29.6 | 0.043 | 0.011 | 0.000 | 1.866 | 0.000 | 0.000 | 3430 | 222 |
| 29.8 | 0.074 | 0.008 | 0.000 | 1.909 | 0.000 | 0.000 | 3560 | 229 |
| 30.0 | 0.043 | 0.003 | 0.000 | 0.858 | 0.000 | 0.000 | 2320 | 149 |
| 30.2 | 0.007 | 0.000 | 0.000 | 0.124 | 0.000 | 0.000 | 941 | 60.3 |
| 30.4 | 0.000 | 0.000 | 0.000 | 0.004 | 0.000 | 0.000 | 232 | 14.8 |

The peaks at 1.5 keV are below. A peak's place in LAK is the energy that has the same share of the electrons above it.

| Phase | Binding energy (eV) | In LAK (eV) | Height (b/eV per atom) | Made of |
| --- | --- | --- | --- | --- |
| HfF4 | 1.2 ± <0.1 | 1.2 | 217 | F p 82%, Hf d 12% |
| HfF4 | 4.0 ± <0.1 | 4.0 | 282 | Hf d 55%, F p 32% |
| HfF4 | 21.5 ± 0.6 | 22.1 | 1870 | F s 94% |
| HfF4 | 29.7 ± <0.1 | 29.7 | 3710 | Hf p 98% |

### Wall times

Each is the whole time from the start to the converged result. Like runs can differ several times over from one machine to another.

```
VASP, r²SCAN, valence states, TbPrHf2F14 (F1-2), 36 atoms, 500 eV, 5×3×3 k-points: 9.3 min on 16 virtual CPU cores (AMD EPYC)
VASP, LAK, valence states, TbPrHf2F14 (F1-2), 36 atoms, 500 eV, 5×3×3 k-points: 12.6 min on 16 virtual CPU cores (AMD EPYC)
VASP, r²SCAN, valence states, TbPrHf2F14 (F1-1), 36 atoms, 500 eV, 5×3×3 k-points: 6.3 min on 16 virtual CPU cores (AMD EPYC)
VASP, LAK, valence states, TbPrHf2F14 (F1-1), 36 atoms, 500 eV, 5×3×3 k-points: 7.8 min on 16 virtual CPU cores (AMD EPYC)
VASP, r²SCAN, valence states, HfF4, 40 atoms, 500 eV, 4×4×4 k-points: 9.4 min on 16 virtual CPU cores (Intel(R) Xeon(R) Processor)
VASP, LAK, valence states, HfF4, 40 atoms, 500 eV, 4×4×4 k-points: 6.7 min on 16 virtual CPU cores (Intel(R) Xeon(R) Processor)
```

## X-ray absorption at the K edges of TbPrHf2F14, polymorph F1

At a K edge an X-ray lifts a 1s electron into the empty states that have p character at the same atom. The edge's place follows the atom's charge, and its shape the neighbours' arrangement, so it is a fingerprint of the site that needs no long-range order. An electron-loss spectrum at small angles has the same shape.

The hole pulls those states down, so it is put in. For each absorbing site a supercell is converged in r²SCAN at a cutoff of 450 eV, with the atoms held and one electron taken from that atom's 1s shell. With that density held, many more bands are found on a mesh at least as fine, and VASP sums the dipole transitions into the imaginary permittivity ε₂. It prints that multiplied by the factor CH_AMPLIFICATION, and the cross-section is σ = ωε₂V/c, with V the supercell's volume.

A transition's energy is the cost of making the hole, plus the empty level's own energy, which in a metal is counted from the Fermi level. That holds a constant of the absorber's PAW file, so only differences between crystals have meaning. The absorbing atom can have a fuller PAW file than the others, with its hole or without, so one supercell's energy and count of electrons can differ from one absorbing element to the next. The holes are made on sites that are picked to differ in the ground state's core levels and in neighbours, and each stands for the sites that are most like it in both. Quadrupole transitions, spin–orbit coupling, vibrations, multiplets and the hole's lifetime are left out.

Orderings of polymorph F1: F1-2, P-1, 36 atoms, standing for orderings with 68% of the polymorph's weight at 300 K; F1-1, P21, 36 atoms, standing for orderings with 26% of the polymorph's weight at 300 K. The 4f shell of Pr and Tb is frozen in the core, without spin.

They made up the lowest mixture of competing phases at 0 K in the learned potential of the structure search. DFT may favour another mixture, so a sample that split could hold other phases, with other spectra.

### TbPrHf2F14, polymorph F1, ordering F1-2

Within 0.02 Å its space group is P-1, and its cell of 36 atoms has these vectors in Å, which fix x, y and z: a₁ = (5.6274, 0.0005, 0.0007); a₂ = (0.0136, 9.0970, 0.0003); a₃ = (0.0190, 3.3108, 10.8353). Each atom's number in VASP's tables for this cell (a supercell has its own), its site and its fractional coordinates are:

(This output is printed above, under “Field gradients at the nuclei of TbPrHf2F14, polymorph F1”.)

(This table is printed above, under “Field gradients at the nuclei of TbPrHf2F14, polymorph F1”.)

Its holes are made in a supercell of 72 atoms, in which a hole's images lie at least 10.7 Å away. The electron leaves the cell, whose charge a uniform background cancels.

With this electronic permittivity, from r²SCAN for independent particles, the images' energy is 0.875 eV.

(This output is printed above, under “Core-level photoemission of TbPrHf2F14, polymorph F1”.)

A hole in F2's 1s shell, on a 2×2×2 mesh. The settings with the hole are below, and then the last cycles without it and with it.

(This output is printed above, under “Core-level photoemission of TbPrHf2F14, polymorph F1”.)

The transitions use 900 bands on a 3×3×3 mesh, and are amplified 20000 times. These are VASP's rows round the strongest, with the energy in eV on its own scale and ε₂ along xx, yy and zz, cut of the off-diagonal columns, which aren't used:

```
    667.257017086285      0.001305907044      0.000821128628      0.000567870999
    667.280602019809      0.013780503112      0.008664436418      0.005995555530
    667.304186953334      0.093320769420      0.058671897818      0.040623033418
    667.327771886858      0.405557705421      0.254965435033      0.176635834302
    667.351356820383      1.131067513610      0.711040328064      0.492888753401
    667.374941753907      2.024352250148      1.272532994866      0.882637661357
    667.398526687432      2.325119251664      1.461522992457      1.014329393576
    667.422111620957      1.713821663718      1.077218176804      0.748062492132
    667.445696554481      0.810674815092      0.509521488597      0.354044707948
    667.469281488006      0.246086362274      0.154661167990      0.107532187690
    667.492866421530      0.047938796021      0.030127208866      0.020959336460
    667.516451355055      0.005992996771      0.003766118341      0.002621642756
    667.540036288579      0.000480791378      0.000302123722      0.000210438119
```

In the strongest row the mean of xx, yy and zz is 1.6, so before any further broadening σ = 667.4 eV × (1.6/20000) × 1109 Å³/(ħc = 1973.3 eV Å) = 3 Mb, as 1 Å² is 100 Mb. The table's scale differs from the bands' by a constant, and on theirs that row is at 4.02 eV.

With the PAW file's arbitrary constant, the hole changes the energy by (-1261.812) − (-1085.164) = -176.648 eV, and the lowest empty level is at 4.007 eV. So on the scale with that constant, which isn't the photon's energy, the transitions begin at -172.641 eV. This site stands for F2, F5.

A hole in F3's 1s shell, on a 2×2×2 mesh. The settings with the hole are below, and then the last cycles without it and with it.

(This output is printed above, under “Core-level photoemission of TbPrHf2F14, polymorph F1”.)

The transitions use 900 bands on a 3×3×3 mesh, and are amplified 20000 times. These are VASP's rows round the strongest, with the energy in eV on its own scale and ε₂ along xx, yy and zz, cut of the off-diagonal columns, which aren't used:

```
    666.216671396769      0.001329449112      0.000905659389      0.001798948066
    666.240199288406      0.015605559720      0.009558417331      0.019238545009
    666.263727180043      0.119256107480      0.064924612465      0.132796795306
    666.287255071680      0.593117181298      0.283953996161      0.592230371756
    666.310782963317      1.918590282907      0.800125654109      1.708263874733
    666.334310854954      4.032874211158      1.453599794247      3.190731766561
    666.357838746591      5.502591070382      1.703982127188      3.863884284746
    666.381366638228      4.867732110124      1.290117109828      3.037208442955
    666.404894529865      2.788497967022      0.631535543375      1.551376559638
    666.428422421503      1.033220138906      0.200111947324      0.515404002194
    666.451950313140      0.247357392815      0.041094328924      0.111441556488
    666.475478204777      0.038224711235      0.005475859345      0.015687506973
    666.499006096414      0.003809610774      0.000474002940      0.001437639905
```

In the strongest row the mean of xx, yy and zz is 3.69, so before any further broadening σ = 666.4 eV × (3.69/20000) × 1109 Å³/(ħc = 1973.3 eV Å) = 6.91 Mb, as 1 Å² is 100 Mb. The table's scale differs from the bands' by a constant, and on theirs that row is at 2.97 eV.

With the PAW file's arbitrary constant, the hole changes the energy by (-1260.955) − (-1085.172) = -175.783 eV, and the lowest empty level is at 2.970 eV. So on the scale with that constant, which isn't the photon's energy, the transitions begin at -172.814 eV. This site stands for F3, F4, F6, F8, F9, F10.

A hole in F13's 1s shell, on a 2×2×2 mesh. The settings with the hole are below, and then the last cycles without it and with it.

(This output is printed above, under “Core-level photoemission of TbPrHf2F14, polymorph F1”.)

The transitions use 900 bands on a 3×3×3 mesh, and are amplified 20000 times. These are VASP's rows round the strongest, with the energy in eV on its own scale and ε₂ along xx, yy and zz, cut of the off-diagonal columns, which aren't used:

```
    666.265965529055      0.008768397236      0.029218607646      0.001656199997
    666.289454261850      0.057907761375      0.188040480706      0.012412063764
    666.312942994644      0.253383676058      0.779522074167      0.067303873471
    666.336431727439      0.755082146735      2.085290531560      0.272022383027
    666.359920460233      1.595666151570      3.613509582884      0.813495378453
    666.383409193028      2.487540011562      4.088814734627      1.733081293859
    666.406897925822      2.893450694261      3.069664471940      2.523719627029
    666.430386658617      2.445131562732      1.573155278357      2.440275630896
    666.453875391411      1.438203201287      0.573423114311      1.541448907768
    666.477364124206      0.568307555229      0.154507379399      0.630868038022
    666.500852857000      0.147628663297      0.031046513013      0.166631570154
    666.524341589795      0.024924490833      0.004520729361      0.028352244271
    666.547830322589      0.002719760791      0.000456949358      0.003104994528
```

In the strongest row the mean of xx, yy and zz is 2.83, so before any further broadening σ = 666.4 eV × (2.83/20000) × 1109 Å³/(ħc = 1973.3 eV Å) = 5.3 Mb, as 1 Å² is 100 Mb. The table's scale differs from the bands' by a constant, and on theirs that row is at 3.02 eV.

With the PAW file's arbitrary constant, the hole changes the energy by (-1260.707) − (-1085.167) = -175.540 eV, and the lowest empty level is at 2.993 eV. So on the scale with that constant, which isn't the photon's energy, the transitions begin at -172.547 eV. This site stands for F1, F7, F11, F12, F13, F14.

### TbPrHf2F14, polymorph F1, ordering F1-1

Within 0.02 Å its space group is P21, and its cell of 36 atoms has these vectors in Å, which fix x, y and z: a₁ = (0.0000, -5.6166, 0.0000); a₂ = (-9.0960, 0.0000, -0.0003); a₃ = (3.3111, 0.0000, -10.8534). Each atom's number in VASP's tables for this cell (a supercell has its own), its site and its fractional coordinates are:

(This output is printed above, under “Field gradients at the nuclei of TbPrHf2F14, polymorph F1”.)

(This table is printed above, under “Field gradients at the nuclei of TbPrHf2F14, polymorph F1”.)

Its holes are made in a supercell of 72 atoms, in which a hole's images lie at least 10.7 Å away. The electron leaves the cell, whose charge a uniform background cancels.

With this electronic permittivity, from r²SCAN for independent particles, the images' energy is 0.875 eV.

```
  frequency dependent      REAL DIELECTRIC FUNCTION (independent particle, no local field effects) density-density
     E(ev)        X           Y           Z
  ------------------------------------------------
    0.000000    2.296044    2.267760    2.274244
```

Only the diagonal is shown and used.

A hole in F2's 1s shell, on a 2×2×2 mesh. The settings with the hole are below, and then the last cycles without it and with it.

(This output is printed above, under “Core-level photoemission of TbPrHf2F14, polymorph F1”.)

The transitions use 900 bands on a 3×3×3 mesh, and are amplified 20000 times. These are VASP's rows round the strongest, with the energy in eV on its own scale and ε₂ along xx, yy and zz, cut of the off-diagonal columns, which aren't used:

```
    667.562712037296      0.000440870007      0.000505569569      0.000257319497
    667.586000690550      0.005193797416      0.005957499524      0.003032118981
    667.609289343804      0.039818629558      0.045685026089      0.023253541191
    667.632577997058      0.198685153975      0.228014096246      0.116078777883
    667.655866650313      0.645321107684      0.740766380127      0.377216841798
    667.679155303567      1.364499790331      1.566710059823      0.798103492150
    667.702443956821      1.878519576507      2.157453935663      1.099546727741
    667.725732610075      1.684073988998      1.934632750439      0.986532277075
    667.749021263329      0.983275928378      1.129845780284      0.576518906880
    667.772309916583      0.374191473018      0.429842159245      0.219579916674
    667.795598569838      0.095047461565      0.106992272594      0.055543795585
    667.818887223092      0.029625171938      0.020167951103      0.015654701828
    667.842175876346      0.060589988823      0.013739086588      0.028732675625
```

In the strongest row the mean of xx, yy and zz is 1.71, so before any further broadening σ = 667.7 eV × (1.71/20000) × 1109 Å³/(ħc = 1973.3 eV Å) = 3.21 Mb, as 1 Å² is 100 Mb. The table's scale differs from the bands' by a constant, and on theirs that row is at 4.32 eV.

With the PAW file's arbitrary constant, the hole changes the energy by (-1261.659) − (-1085.119) = -176.540 eV, and the lowest empty level is at 4.318 eV. So on the scale with that constant, which isn't the photon's energy, the transitions begin at -172.222 eV. This site stands for F2.

A hole in F4's 1s shell, on a 2×2×2 mesh. The settings with the hole are below, and then the last cycles without it and with it.

(This output is printed above, under “Core-level photoemission of TbPrHf2F14, polymorph F1”.)

The transitions use 900 bands on a 3×3×3 mesh, and are amplified 20000 times. These are VASP's rows round the strongest, with the energy in eV on its own scale and ε₂ along xx, yy and zz, cut of the off-diagonal columns, which aren't used:

```
    666.204061422772      0.000941951877      0.000703194992      0.000999279927
    666.227545087097      0.010221946648      0.007631037331      0.010844079946
    666.251028751423      0.071359354757      0.053272361490      0.075702471182
    666.274512415749      0.320473800604      0.239238470125      0.339975180500
    666.297996080074      0.926076275795      0.691149757726      0.982344324874
    666.321479744400      1.724509050854      1.284505452692      1.828098681194
    666.344963408726      2.092253970101      1.536034202261      2.207408144568
    666.368447073051      1.782830576250      1.183441012965      1.821977328860
    666.391930737377      1.517264727919      0.593220476372      1.355901352745
    666.415414401703      1.977063278911      0.206960981666      1.500480465591
    666.438898066028      2.665815575035      0.069850286043      1.924605364518
    666.462381730354      2.552251987497      0.035947820799      1.827881187384
    666.485865394680      1.594799379452      0.019796865277      1.140799461876
```

In the strongest row the mean of xx, yy and zz is 1.95, so before any further broadening σ = 666.3 eV × (1.95/20000) × 1109 Å³/(ħc = 1973.3 eV Å) = 3.64 Mb, as 1 Å² is 100 Mb. The table's scale differs from the bands' by a constant, and on theirs that row is at 2.96 eV.

With the PAW file's arbitrary constant, the hole changes the energy by (-1260.683) − (-1085.127) = -175.556 eV, and the lowest empty level is at 2.959 eV. So on the scale with that constant, which isn't the photon's energy, the transitions begin at -172.597 eV. This site stands for F1, F3, F4, F9, F11, F14.

A hole in F5's 1s shell, on a 2×2×2 mesh. The settings with the hole are below, and then the last cycles without it and with it.

(This output is printed above, under “Core-level photoemission of TbPrHf2F14, polymorph F1”.)

The transitions use 900 bands on a 3×3×3 mesh, and are amplified 20000 times. These are VASP's rows round the strongest, with the energy in eV on its own scale and ε₂ along xx, yy and zz, cut of the off-diagonal columns, which aren't used:

```
    667.164635685712      0.000432570381      0.000682675621      0.000142522297
    667.188229213876      0.005208303968      0.008234609230      0.001723577476
    667.211822742039      0.040656620513      0.064403421283      0.013517252038
    667.235416270203      0.205820199641      0.326681619585      0.068762069019
    667.259009798366      0.675786089153      1.074774575080      0.226891037886
    667.282603326530      1.438966710972      2.293118140296      0.485522756057
    667.306196854693      1.986479635335      3.171814726668      0.673532630924
    667.329790382857      1.777075346820      2.842785540899      0.605377340293
    667.353383911020      1.029558083704      1.649904734512      0.352304498373
    667.376977439184      0.386019149847      0.619631500623      0.132648593978
    667.400570967347      0.093592573047      0.150461094720      0.032286940809
    667.424164495511      0.014662638175      0.023603590240      0.005076772577
    667.447758023674      0.001495684054      0.002390404196      0.000531911311
```

In the strongest row the mean of xx, yy and zz is 1.94, so before any further broadening σ = 667.3 eV × (1.94/20000) × 1109 Å³/(ħc = 1973.3 eV Å) = 3.65 Mb, as 1 Å² is 100 Mb. The table's scale differs from the bands' by a constant, and on theirs that row is at 3.92 eV.

With the PAW file's arbitrary constant, the hole changes the energy by (-1261.828) − (-1085.120) = -176.708 eV, and the lowest empty level is at 3.918 eV. So on the scale with that constant, which isn't the photon's energy, the transitions begin at -172.789 eV. This site stands for F5.

A hole in F7's 1s shell, on a 2×2×2 mesh. The settings with the hole are below, and then the last cycles without it and with it.

(This output is printed above, under “Core-level photoemission of TbPrHf2F14, polymorph F1”.)

The transitions use 900 bands on a 3×3×3 mesh, and are amplified 20000 times. These are VASP's rows round the strongest, with the energy in eV on its own scale and ε₂ along xx, yy and zz, cut of the off-diagonal columns, which aren't used:

```
    666.232371031122      0.000075428496      0.002975850367      0.000116583485
    666.255888264653      0.001240476590      0.031486260636      0.001857227224
    666.279405498184      0.013118504360      0.214067462955      0.019230989109
    666.302922731715      0.089183552247      0.935214031110      0.128942466344
    666.326439965245      0.389673673943      2.625545923361      0.558341603449
    666.349957198776      1.094148119314      4.737003804843      1.558609031723
    666.373474432307      1.974118678351      5.492952261318      2.801508253761
    666.396991665838      2.288595080166      4.094416073485      3.239856033614
    666.420508899368      1.704700695867      1.962297407788      2.409451458428
    666.444026132899      0.815832721904      0.604899815599      1.151930953284
    666.467543366430      0.250854389745      0.120003352879      0.353963277167
    666.491060599961      0.049557104033      0.015334566811      0.069896260006
    666.514577833491      0.006290008281      0.001263837824      0.008869013374
```

In the strongest row the mean of xx, yy and zz is 3.42, so before any further broadening σ = 666.4 eV × (3.42/20000) × 1109 Å³/(ħc = 1973.3 eV Å) = 6.41 Mb, as 1 Å² is 100 Mb. The table's scale differs from the bands' by a constant, and on theirs that row is at 2.99 eV.

With the PAW file's arbitrary constant, the hole changes the energy by (-1260.964) − (-1085.125) = -175.839 eV, and the lowest empty level is at 2.986 eV. So on the scale with that constant, which isn't the photon's energy, the transitions begin at -172.853 eV. This site stands for F6, F7, F8, F10, F12, F13.

### HfF4, a competing phase

Within 0.02 Å its space group is P42/m, and its cell of 40 atoms has these vectors in Å, which fix x, y and z: a₁ = (0.0000, 0.0000, 7.6378); a₂ = (7.8188, 0.0000, 0.0000); a₃ = (0.0000, 7.8188, 0.0000). Each atom's number in VASP's tables for this cell (a supercell has its own), its site and its fractional coordinates are:

(This output is printed above, under “Field gradients at the nuclei of TbPrHf2F14, polymorph F1”.)

(This table is printed above, under “Field gradients at the nuclei of TbPrHf2F14, polymorph F1”.)

Its holes are made in a supercell of 80 atoms, in which a hole's images lie at least 10.9 Å away. The electron leaves the cell, whose charge a uniform background cancels.

With this electronic permittivity, from r²SCAN for independent particles, the images' energy is 0.815 eV.

(This output is printed above, under “Core-level photoemission of TbPrHf2F14, polymorph F1”.)

A hole in F1's 1s shell, on a 2×2×2 mesh. The settings with the hole are below, and then the last cycles without it and with it.

(This output is printed above, under “Core-level photoemission of TbPrHf2F14, polymorph F1”.)

The transitions use 840 bands on a 3×3×3 mesh, and are amplified 20000 times. These are VASP's rows round the strongest, with the energy in eV on its own scale and ε₂ along xx, yy and zz, cut of the off-diagonal columns, which aren't used:

```
    669.486927772784      0.067239033025      0.425230127636      0.999851474850
    669.510296243038      0.102006021138      0.525496511443      1.532026097536
    669.533664713293      0.140538639121      0.601515128212      2.329241854755
    669.557033183547      0.198891911904      0.680525716956      4.087463624212
    669.580401653802      0.286246913290      0.743767921529      7.167155431633
    669.603770124056      0.381678828452      0.739223159526     10.156828888104
    669.627138594311      0.455227537166      0.678611700892     10.587781466191
    669.650507064566      0.498144478189      0.637104737864      7.984815119680
    669.673875534820      0.531634599138      0.649822113969      4.520023493370
    669.697244005075      0.594258137563      0.685458338991      2.231620761171
    669.720612475329      0.686889107436      0.690027349498      1.367531704757
    669.743980945584      0.748521169894      0.622782080419      1.232822477554
    669.767349415838      0.723005627714      0.487976608111      1.237522191256
```

In the strongest row the mean of xx, yy and zz is 3.91, so before any further broadening σ = 669.6 eV × (3.91/20000) × 934 Å³/(ħc = 1973.3 eV Å) = 6.19 Mb, as 1 Å² is 100 Mb. The table's scale differs from the bands' by a constant, and on theirs that row is at 6.24 eV.

With the PAW file's arbitrary constant, the hole changes the energy by (-1428.347) − (-1250.952) = -177.395 eV, and the lowest empty level is at 4.723 eV. So on the scale with that constant, which isn't the photon's energy, the transitions begin at -172.672 eV. This site stands for F1, F3, F4.

A hole in F2's 1s shell, on a 2×2×2 mesh. The settings with the hole are below, and then the last cycles without it and with it.

(This output is printed above, under “Core-level photoemission of TbPrHf2F14, polymorph F1”.)

The transitions use 840 bands on a 3×3×3 mesh, and are amplified 20000 times. These are VASP's rows round the strongest, with the energy in eV on its own scale and ε₂ along xx, yy and zz, cut of the off-diagonal columns, which aren't used:

```
    669.674953364894      0.367833652998      2.573010907842      0.092229396020
    669.698359837141      0.296699907253      2.291937325377      0.084652098579
    669.721766309388      0.228648306166      2.162935417855      0.082123653890
    669.745172781634      0.203619916122      2.611836631253      0.093905802882
    669.768579253881      0.223406710005      3.790515921156      0.128849870814
    669.791985726127      0.266109686594      5.122669920163      0.177106101972
    669.815392198374      0.322728191387      5.584131918230      0.206563480782
    669.838798670621      0.398338627103      4.880459648475      0.200210395839
    669.862205142867      0.474357202600      3.753430572772      0.176867978259
    669.885611615114      0.508976675245      2.939889993291      0.158900243656
    669.909018087361      0.483811755742      2.483675898113      0.145049640378
    669.932424559607      0.426799934734      2.034303093027      0.123971288560
    669.955831031854      0.419381798196      1.461993923152      0.099645320431
```

In the strongest row the mean of xx, yy and zz is 2.04, so before any further broadening σ = 669.8 eV × (2.04/20000) × 934 Å³/(ħc = 1973.3 eV Å) = 3.23 Mb, as 1 Å² is 100 Mb. The table's scale differs from the bands' by a constant, and on theirs that row is at 6.43 eV.

With the PAW file's arbitrary constant, the hole changes the energy by (-1428.125) − (-1250.942) = -177.183 eV, and the lowest empty level is at 4.471 eV. So on the scale with that constant, which isn't the photon's energy, the transitions begin at -172.712 eV. This site stands for F2.

A hole in F6's 1s shell, on a 2×2×2 mesh. The settings with the hole are below, and then the last cycles without it and with it.

(This output is printed above, under “Core-level photoemission of TbPrHf2F14, polymorph F1”.)

The transitions use 840 bands on a 3×3×3 mesh, and are amplified 20000 times. These are VASP's rows round the strongest, with the energy in eV on its own scale and ε₂ along xx, yy and zz, cut of the off-diagonal columns, which aren't used:

```
    667.858600646470      0.001233908399      0.000051227774      0.079450148392
    667.882072284078      0.011301055909      0.000419100818      0.050273307051
    667.905543921686      0.099271004030      0.003651442126      0.020497397081
    667.929015559293      0.574972211194      0.021143370513      0.005389979651
    667.952487196901      2.147783485159      0.078988796119      0.000933331802
    667.975958834509      5.169306030766      0.190137510581      0.000152070168
    667.999430472117      8.016391605364      0.294904683769      0.000087784891
    668.022902109725      8.010476031472      0.294737148758      0.000080056358
    668.046373747332      5.158227659101      0.189826898298      0.000050669970
    668.069845384940      2.140606720589      0.078791971882      0.000020721850
    668.093317022548      0.572532447378      0.021078534436      0.000005456869
    668.116788660156      0.098701534690      0.003634687053      0.000000925192
    668.140260297764      0.010968391912      0.000404014217      0.000000100994
```

In the strongest row the mean of xx, yy and zz is 2.77, so before any further broadening σ = 668.0 eV × (2.77/20000) × 934 Å³/(ħc = 1973.3 eV Å) = 4.38 Mb, as 1 Å² is 100 Mb. The table's scale differs from the bands' by a constant, and on theirs that row is at 4.62 eV.

With the PAW file's arbitrary constant, the hole changes the energy by (-1427.708) − (-1250.940) = -176.769 eV, and the lowest empty level is at 4.459 eV. So on the scale with that constant, which isn't the photon's energy, the transitions begin at -172.309 eV. This site stands for F5, F6.

### The spectra

Each is the mean over directions and sites, broadened by a Gaussian of 0.7 eV and a Lorentzian of 0.4 eV. Energies are counted from where the reference's curve first reaches half its greatest height. Two crystals' maxima need not be the same features. So the reference's whole curve is moved, in steps of 0.01 eV up to 4 either way, and scaled, until it fits the other best by least squares, leaving out the last 4 eV. The misfit is the root mean square of what is left, as a share of the curve's own, and the shift is given only where that is under 15%. Transitions are kept up to 20 eV above the lowest empty level, or until bands run out, so an edge with weak low states ends soon after its main peak. A charged cell's images would raise a tightly bound final state by their energy and lower a free one by as much, so they aren't corrected for. The error bar is the largest of the difference between two crystals' image energies, the fit's own uncertainty, taken as half the range of shifts whose misfit is within a tenth of the best, and the spectra's step of 0.05 eV. Pr's edge in TbPrHf2F14 wasn't calculated. Tb's edge in TbPrHf2F14 wasn't calculated. Hf's edge in TbPrHf2F14 wasn't calculated. In F1-2 these sites' edges stand in for their element's other sites: F2, F3 and F13 (of 14 sites). In F1-1 these sites' edges stand in for their element's other sites: F2, F4, F5 and F7 (of 14 sites). The polymorph's curves are means of F1-2 and F1-1, weighted by their shares at 300 K.

#### F

The curves' zero, the half height of HfF4's, lies at -171.76 eV on the scale with the file's constant. The cross-sections are in Mb per atom.

| Energy (eV) | TbPrHf2F14 (F1) | HfF4 |
| --- | --- | --- |
| -4.10 | 0.0049 | 0.00498 |
| -3.85 | 0.0059 | 0.00577 |
| -3.60 | 0.00734 | 0.00676 |
| -3.35 | 0.00923 | 0.00797 |
| -3.10 | 0.0117 | 0.00945 |
| -2.85 | 0.0149 | 0.0113 |
| -2.60 | 0.0195 | 0.0139 |
| -2.35 | 0.0269 | 0.0174 |
| -2.10 | 0.041 | 0.023 |
| -1.85 | 0.0728 | 0.0332 |
| -1.60 | 0.146 | 0.0549 |
| -1.35 | 0.278 | 0.0979 |
| -1.10 | 0.419 | 0.161 |
| -0.85 | 0.462 | 0.226 |
| -0.60 | 0.376 | 0.278 |
| -0.35 | 0.25 | 0.32 |
| -0.10 | 0.174 | 0.366 |
| +0.15 | 0.161 | 0.465 |
| +0.40 | 0.194 | 0.631 |
| +0.65 | 0.249 | 0.757 |
| +0.90 | 0.304 | 0.743 |
| +1.15 | 0.345 | 0.625 |
| +1.40 | 0.384 | 0.505 |
| +1.65 | 0.438 | 0.43 |
| +1.90 | 0.523 | 0.385 |
| +2.15 | 0.635 | 0.36 |
| +2.40 | 0.729 | 0.345 |
| +2.65 | 0.751 | 0.328 |
| +2.90 | 0.687 | 0.305 |
| +3.15 | 0.585 | 0.284 |
| +3.40 | 0.506 | 0.265 |
| +3.65 | 0.473 | 0.248 |
| +3.90 | 0.464 | 0.237 |
| +4.15 | 0.449 | 0.235 |
| +4.40 | 0.422 | 0.237 |
| +4.65 | 0.393 | 0.239 |
| +4.90 | 0.369 | 0.249 |
| +5.15 | 0.348 | 0.271 |
| +5.40 | 0.332 | 0.305 |
| +5.65 | 0.324 | 0.337 |
| +5.90 | 0.324 | 0.36 |
| +6.15 | 0.33 | 0.377 |
| +6.40 | 0.339 | 0.4 |
| +6.65 | 0.348 | 0.431 |
| +6.90 | 0.354 | 0.469 |
| +7.15 | 0.358 | 0.504 |
| +7.40 | 0.363 | 0.527 |
| +7.65 | 0.37 | 0.529 |
| +7.90 | 0.377 | 0.508 |
| +8.15 | 0.381 | 0.48 |
| +8.40 | 0.384 | 0.459 |
| +8.65 | 0.391 | 0.443 |
| +8.90 | 0.396 | 0.425 |
| +9.15 | 0.391 | 0.406 |
| +9.40 | 0.378 | 0.389 |
| +9.65 | 0.366 | 0.376 |
| +9.90 | 0.358 | 0.367 |
| +10.15 | 0.349 | 0.364 |
| +10.40 | 0.333 | 0.368 |
| +10.65 | 0.313 | 0.38 |
| +10.90 | 0.294 | 0.393 |
| +11.15 | 0.279 | 0.403 |
| +11.40 | 0.27 | 0.411 |
| +11.65 | 0.267 | 0.41 |
| +11.90 | 0.268 | 0.396 |
| +12.15 | 0.273 | 0.376 |
| +12.40 | 0.279 | 0.362 |
| +12.65 | 0.285 | 0.361 |
| +12.90 | 0.287 | 0.366 |
| +13.15 | 0.285 | 0.369 |
| +13.40 | 0.28 | 0.371 |
| +13.65 | 0.276 | 0.38 |
| +13.90 | 0.273 | 0.392 |
| +14.15 | 0.268 | 0.398 |
| +14.40 | 0.263 | 0.394 |
| +14.65 | 0.26 | 0.383 |
| +14.90 | 0.261 | 0.372 |
| +15.15 | 0.262 | 0.36 |
| +15.40 | 0.264 | 0.348 |
| +15.65 | 0.263 | 0.336 |
| +15.90 | 0.26 | 0.323 |
| +16.15 | 0.256 | 0.31 |
| +16.40 | 0.254 | 0.297 |
| +16.65 | 0.252 | 0.286 |
| +16.90 | 0.249 | 0.277 |
| +17.15 | 0.247 | 0.267 |
| +17.40 | 0.245 | 0.256 |
| +17.65 | 0.244 | 0.244 |
| +17.90 |  | 0.235 |
| +18.15 |  |  |
| +18.40 |  |  |
| +18.65 |  |  |
| +18.90 |  |  |
| +19.15 |  |  |

| Element | Phase | Reference | Up to five most prominent maxima, in eV (height in Mb) | Misfit to the reference (%) | Shift that aligns them (eV) |
| --- | --- | --- | --- | --- | --- |
| F | TbPrHf2F14 (F1) | HfF4 | -0.9 (0.465), +2.6 (0.754), +8.9 (0.396) | 34.6 | shapes differ |
| F | HfF4 | HfF4 | +0.8 (0.77), +7.5 (0.531), +11.5 (0.412), +14.1 (0.398) | the reference |  |

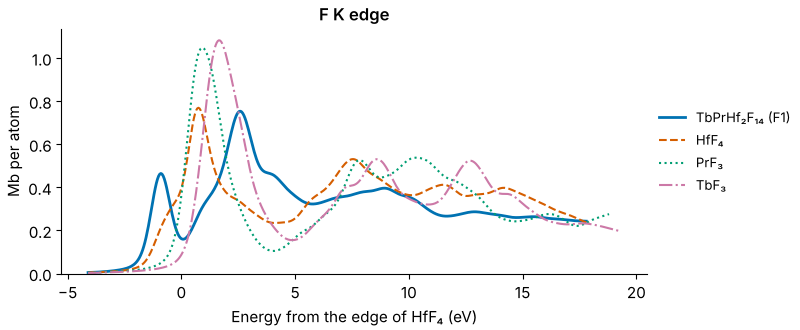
The K edges of a powder of TbPrHf2F14 (F1) and of its competing phases, with a whole core hole, in r²SCAN. Lines are broadened by a Gaussian of 0.7 eV and a Lorentzian of 0.4 eV. The hole's lifetime isn't included, and would blur a heavy element's edge much more. The polymorph's curves are means of F1-2 and F1-1, weighted by their shares at 300 K.

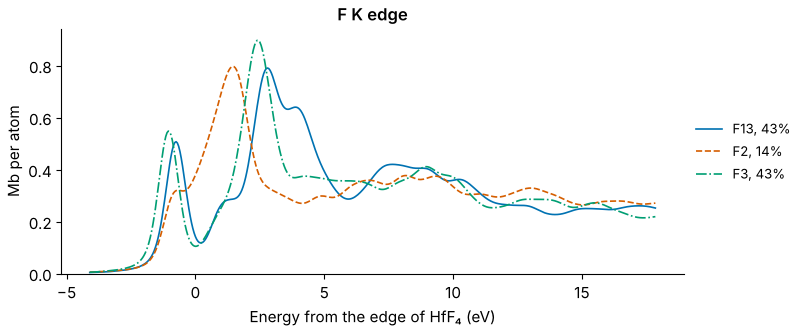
The K edges of single sites of TbPrHf2F14 (F1-2), each with the share of the element's atoms that it stands for.

### Wall times

Each is the whole time from the start to the converged result. Like runs can differ several times over from one machine to another.

```
VASP, r²SCAN, ground state, a hole in F2's 1s and its K edge, TbPrHf2F14 (F1-2), 72 atoms, 450 eV, 2×2×2 k-points, then 900 bands on 3×3×3: 13.3 min on 60 virtual CPU cores (AMD EPYC)
VASP, r²SCAN, ground state, a hole in F3's 1s and its K edge, TbPrHf2F14 (F1-2), 72 atoms, 450 eV, 2×2×2 k-points, then 900 bands on 3×3×3: 11.8 min on 60 virtual CPU cores (Intel(R) Xeon(R) Processor)
VASP, r²SCAN, ground state, a hole in F13's 1s and its K edge, TbPrHf2F14 (F1-2), 72 atoms, 450 eV, 2×2×2 k-points, then 900 bands on 3×3×3: 11.9 min on 60 virtual CPU cores (Intel(R) Xeon(R) Processor)
VASP, r²SCAN, ground state, a hole in F2's 1s and its K edge, TbPrHf2F14 (F1-1), 72 atoms, 450 eV, 2×2×2 k-points, then 900 bands on 3×3×3: 22.2 min on 60 virtual CPU cores (AMD EPYC)
VASP, r²SCAN, ground state, a hole in F4's 1s and its K edge, TbPrHf2F14 (F1-1), 72 atoms, 450 eV, 2×2×2 k-points, then 900 bands on 3×3×3: 19.9 min on 60 virtual CPU cores (AMD EPYC)
VASP, r²SCAN, ground state, a hole in F5's 1s and its K edge, TbPrHf2F14 (F1-1), 72 atoms, 450 eV, 2×2×2 k-points, then 900 bands on 3×3×3: 20.0 min on 60 virtual CPU cores (AMD EPYC)
VASP, r²SCAN, ground state, a hole in F7's 1s and its K edge, TbPrHf2F14 (F1-1), 72 atoms, 450 eV, 2×2×2 k-points, then 900 bands on 3×3×3: 11.2 min on 60 virtual CPU cores (Intel(R) Xeon(R) Processor)
VASP, r²SCAN, ground state, a hole in F1's 1s and its K edge, HfF4, 80 atoms, 450 eV, 2×2×2 k-points, then 840 bands on 3×3×3: 27.3 min on 60 virtual CPU cores (Intel(R) Xeon(R) Processor)
VASP, r²SCAN, ground state, a hole in F2's 1s and its K edge, HfF4, 80 atoms, 450 eV, 2×2×2 k-points, then 840 bands on 3×3×3: 22.3 min on 60 virtual CPU cores (Intel(R) Xeon(R) Processor)
VASP, r²SCAN, ground state, a hole in F6's 1s and its K edge, HfF4, 80 atoms, 450 eV, 2×2×2 k-points, then 840 bands on 3×3×3: 31.7 min on 60 virtual CPU cores (Intel(R) Xeon(R) Processor)
```

## Surface energies, cleavage and equilibrium shape of TbPrHf₂F₁₄, polymorph F1

### Set-up

The slabs are cut from F1-2, the ordering of polymorph F1 that stands for the most weight at 300 K, 68%. Miller indices refer to the conventional P-1 cell with a = 5.627, b = 9.097 and c = 11.330 Å, α = 73.0°, β = 89.9° and γ = 89.9°.

A face's energy γ is what it costs to make a unit of its area, found from a slab with two faces: γ = (E_slab − N e_crystal)/2A, where the slab has N atoms and A is the area of one side. It sets which faces a crystal shows, where it cleaves, and how much small particles or thin films pay for their surface.

The many faces and cuts are ranked first in PET-OMat, an open machine-learned potential trained on PBE and PBE+U, with the D3 dispersion correction added. The faces tried are the lattice's densest planes and those whose planes of atoms lie furthest apart. Each is cut between every two planes of atoms, through a plane whose atoms can be shared between the two sides, and along the path that breaks the weakest bonds, which needn't be flat. Every slab has the crystal's own composition. The lowest cuts are relaxed with their middle held, first in their own symmetry and then after a random shake of 0.1 Å.

### The ranking in PET-OMat

| Face | Spacing of lattice planes (Å) | Widest empty space between planes of atoms (Å) | Faces of its kind, with their opposites |
| --- | --- | --- | --- |
| (001) | 10.84 | 0.90 | 2 |
| (010) | 8.70 | 1.39 | 2 |
| (011) | 8.03 | 1.51 | 2 |
| (0 1 −1) | 5.98 | 0.55 | 2 |
| (100) | 5.63 | 0.77 | 2 |
| (012) | 5.35 | 0.40 | 2 |
| (101) | 5.00 | 0.43 | 2 |
| (1 0 −1) | 4.99 | 0.46 | 2 |
| (110) | 4.73 | 0.34 | 2 |
| (1 −1 0) | 4.72 | 0.37 | 2 |
| (102) | 3.91 | 0.99 | 2 |
| (1 −1 1) | 4.10 | 0.93 | 2 |

For the cuts that were relaxed the program returned the following, with energies in J/m². Each relaxation has at most 90 steps, and a shake is kept only if it gains over 0.02 J/m² and 4%. A result is rejected if an atom moves over 3 Å, atoms come too close, the slab swells by 2.4 Å or its surface energy falls below −0.03 J/m², which may also drop a real reconstruction. Broken bonds are counted for one surface cell, whose area is given. A bond's cutoff is put in the widest gap among that pair's distances in the crystal, between 1.15 and 1.4 times the shortest, which gives 2.54 Å for Hf–F, 2.94 Å for Pr–F and 2.79 Å for Tb–F.

| Face | Atoms | Area (Å²) | Like sides | Broken bonds | Largest move (Å) | As cut | Relaxed | Shaken |
| --- | --- | --- | --- | --- | --- | --- | --- | --- |
| (011) | 72 | 69.1 | yes | 2 Tb–F, 2 Pr–F | 0.59 | 0.459 | 0.333 | 0.333 |
| (1 −1 1) | 108 | 135.3 | yes | 4 Tb–F, 6 Pr–F | 1.30 | 0.694 | 0.524 | 0.524 |
| (102) | 108 | 142.0 | yes | 8 Pr–F, 6 Tb–F | 1.55 | 1.077 | 0.680 | 0.680 |
| (0 1 −1) | 72 | 92.7 | yes | 4 Tb–F, 4 Pr–F | 0.52 | 0.957 | 0.693 | 0.693 |
| (1 0 −1) | 72 | 111.1 | yes | 6 Pr–F, 6 Tb–F | 1.77 | 1.024 | 0.712 | 0.712 |
| (102) | 108 | 142.0 | yes | 6 Tb–F, 8 Pr–F | 1.41 | 1.042 | 0.750 | 0.750 |
| (001) | 72 | 51.2 | no | 2 Hf–F, 2 Tb–F, 2 Pr–F | 2.70 | 1.609 | 0.755 | 0.751 |
| (010) | 72 | 63.8 | yes | 6 Pr–F | 1.01 | 1.313 | 0.783 | 0.783 |
| (011) | 72 | 69.1 | yes | 4 Tb–F, 4 Pr–F | 2.27 | 1.108 | 0.785 | 0.784 |
| (010) | 72 | 63.8 | yes | 6 Tb–F | 0.55 | 1.350 | 0.786 | 0.786 |
| (001) | 72 | 51.2 | yes | 4 Pr–F, 2 Tb–F | 0.62 | 1.238 | 0.792 | 0.792 |
| (1 −1 0) | 72 | 117.4 | yes | 6 Tb–F, 6 Pr–F | 0.32 | 0.955 | 0.800 | 0.800 |
| (100) | 72 | 98.6 | yes | 6 Pr–F, 4 Tb–F | 1.57 | 1.161 | 0.810 | 0.810 |
| (010) | 72 | 63.8 | no | 3 Hf–F, 5 Pr–F | 2.95 | 2.247 | 0.858 | 0.813 |
| (1 −1 1) | 108 | 135.3 | yes | 4 Pr–F, 4 Hf–F, 2 Tb–F | 2.47 | 1.379 | 0.818 | rejected |
| (110) | 72 | 117.3 | yes | 8 Pr–F, 4 Tb–F | 2.66 | 1.393 | 0.835 | 0.834 |
| (012) | 72 | 103.6 | yes | 4 Tb–F, 6 Pr–F | 0.63 | 1.234 | 0.837 | 0.837 |
| (1 0 −1) | 72 | 111.1 | yes | 4 Tb–F, 8 Pr–F | 1.38 | 1.373 | 0.843 | 0.843 |
| (012) | 72 | 103.6 | yes | 4 Hf–F, 6 Pr–F | 1.88 | 1.887 | 0.877 (cut to 40 steps, as more were rejected) | rejected |
| (101) | 72 | 111.0 | yes | 4 Tb–F, 8 Pr–F | 1.07 | 1.396 | 0.886 | 0.886 |
| (110) | 72 | 117.3 | no | 7 Pr–F, 5 Tb–F | 2.66 | 1.324 | 0.902 | 0.902 |
| (0 1 −1) | 72 | 92.7 | yes | 2 Pr–F, 6 Hf–F | 2.71 | 2.016 | 0.903 | 0.901 |
| (110) | 72 | 117.3 | yes | 6 Pr–F, 6 Tb–F | 1.38 | 1.291 | 0.904 | 0.903 |
| (1 −1 0) | 72 | 117.4 | yes | 8 Pr–F, 4 Tb–F | 2.03 | 1.242 | 0.928 | 0.927 |
| (101) | 72 | 111.0 | yes | 4 Hf–F, 8 Tb–F | 2.07 | 2.039 | 0.931 | 0.931 |
| (1 0 −1) | 72 | 111.1 | no | 6 Tb–F, 4 Hf–F, 2 Pr–F | 2.39 | 1.726 | 0.933 | 0.933 |
| (0 1 −1) | 72 | 92.7 | yes | 6 Tb–F, 6 Pr–F | 1.40 | 1.421 | 0.938 | 0.938 |
| (100) | 72 | 98.6 | yes | 4 Hf–F, 2 Tb–F, 4 Pr–F | 2.10 | 1.436 | 0.945 | 0.944 |
| (012) | 72 | 103.6 | yes | 4 Hf–F, 6 Tb–F | 2.81 | 1.896 | 0.948 | rejected |
| (1 0 −1) | 72 | 111.1 | yes | 4 Hf–F, 8 Pr–F | 1.77 | 1.967 | 0.959 | 0.959 |
| (100) | 72 | 98.6 | yes | 2 Pr–F, 4 Hf–F, 4 Tb–F | 1.77 | 1.428 | 0.994 | 0.994 |
| (100) | 72 | 98.6 | no | 3 Tb–F, 3 Hf–F, 4 Pr–F | 2.10 | 1.450 | 1.007 | 1.007 |
| (012) | 72 | 103.6 | no | 7 Pr–F, 4 Hf–F, 1 Tb–F | 2.69 | 2.023 | 1.056 | 1.012 |
| (101) | 72 | 111.0 | no | 7 Tb–F, 4 Hf–F, 1 Pr–F | 2.12 | 1.908 | 1.027 (cut to 40 steps, as more were rejected) | rejected |
| (101) | 72 | 111.0 | no | 2 Pr–F, 6 Tb–F, 4 Hf–F | 2.83 | 1.833 | 1.034 | 1.034 |
| (1 −1 0) | 72 | 117.4 | no | 4 Tb–F, 4 Pr–F, 4 Hf–F | 2.93 | 1.771 | 1.035 | 1.032 |
| (110) | 72 | 117.3 | no | 4 Tb–F, 4 Pr–F, 4 Hf–F | 1.46 | 1.751 | 1.050 (cut to 40 steps, as more were rejected) | rejected |
| (011) | 72 | 69.1 | yes | 4 Hf–F | 0.82 | 1.485 | 1.050 | 1.050 |
| (1 −1 0) | 72 | 117.4 | no | 5 Hf–F, 4 Pr–F, 3 Tb–F | 2.73 | 1.890 | 1.055 (cut to 40 steps, as more were rejected) | rejected |
| (1 0 −1) | 72 | 111.1 | no | 7 Tb–F, 3 Hf–F, 2 Pr–F | 2.27 | 1.725 | 1.059 | 1.058 |
| (1 0 −1) | 72 | 111.1 | no | 2 Tb–F, 4 Hf–F, 6 Pr–F | 2.25 | 1.784 | 1.092 (cut to 40 steps, as more were rejected) | rejected |
| (0 1 −1) | 72 | 92.7 | no | 5 Tb–F, 1 Hf–F, 6 Pr–F | 1.52 | 1.735 | 1.114 | 1.114 |
| (0 1 −1) | 72 | 92.7 | no | 1 Hf–F, 5 Pr–F, 6 Tb–F | 1.65 | 1.739 | 1.135 | 1.135 |
| (110) | 72 | 117.3 | no | 4 Hf–F, 5 Pr–F, 3 Tb–F | 2.29 | 1.736 | 1.158 (cut to 40 steps, as more were rejected) | rejected |
| (102) | 108 | 142.0 | yes | 6 Hf–F, 6 Pr–F, 2 Tb–F | 1.19 | 2.068 | 1.196 (cut to 15 steps, as more were rejected) | rejected |
| (010) | 72 | 63.8 | no | 2 Hf–F, 6 Pr–F | 2.13 | 2.225 | 1.259 | 1.251 |
| (1 −1 0) | 72 | 117.4 | no | 4 Hf–F, 3 Pr–F, 5 Tb–F | 1.76 | 2.005 | 1.298 (cut to 15 steps, as more were rejected) | rejected |
| (101) | 72 | 111.0 | no | 5 Tb–F, 4 Hf–F, 3 Pr–F | 2.61 | 1.970 | 1.339 (cut to 40 steps, as more were rejected) | rejected |
| (012) | 72 | 103.6 | no | 5 Tb–F, 5 Pr–F | 0.84 | 1.474 | 1.343 | 1.343 |
| (001) | 72 | 51.2 | no | 2 Pr–F, 1 Hf–F, 3 Tb–F | 1.46 | 1.818 | 1.374 | 1.373 |
| (001) | 72 | 51.2 | no | 2 Tb–F, 1 Hf–F, 3 Pr–F | 1.08 | 1.815 | 1.421 | 1.421 |
| (1 −1 0) | 72 | 117.4 | no | 6 Tb–F, 6 Pr–F | 1.48 | 1.751 | 1.427 | 1.427 |
| (110) | 72 | 117.3 | yes | 6 Hf–F, 2 Pr–F, 4 Tb–F | 1.53 | 2.341 | 1.491 (cut to 15 steps, as more were rejected) | rejected |
| (0 1 −1) | 72 | 92.7 | no | 7 Pr–F, 3 Tb–F | 0.63 | 1.863 | 1.550 | 1.550 |
| (1 −1 0) | 72 | 117.4 | yes | 6 Hf–F, 2 Tb–F, 4 Pr–F | 1.76 | 2.342 | 1.601 (cut to 15 steps, as more were rejected) | rejected |
| (001) | 72 | 51.2 | yes | 6 Hf–F | 1.61 | 3.899 | 1.885 (cut to 15 steps, as more were rejected) | rejected |
| (1 −1 1) | 108 | 135.3 | yes | 10 Hf–F, 8 Pr–F, 8 Tb–F | 1.99 | 3.873 | 2.158 (cut to 15 steps, as more were rejected) | rejected |
| (001) | 72 | 51.2 | no | 3 Tb–F, 3 Pr–F | 1.11 | 2.562 | 2.367 | 2.367 |

A face's best cut is its lowest, though a tie within 5% goes to one with like sides, and then to the one with fewest atoms. The whole ranking took 14 minutes on a machine with 16 CPU cores.

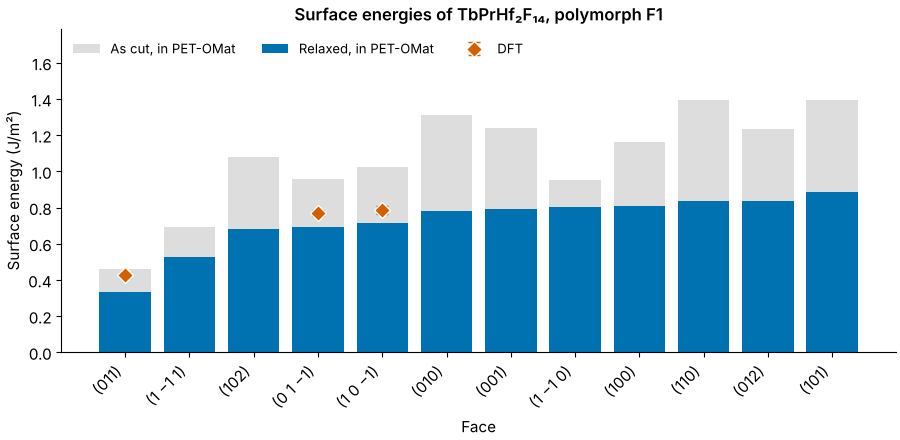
The energy of each face's best cut, before and after relaxing in PET-OMat, and in DFT for the faces that were run there, with their numerical errors where those are larger than the markers.

### The equilibrium shape

By Wulff's construction, the shape of least surface energy for its volume has each face at a distance from the centre in proportion to its γ. A face whose plane lies outside the others' doesn't appear. Where a slab's sides differ, both get their mean energy.

| Face | γ (J/m²) | Share of the area |
| --- | --- | --- |
| (011) | 0.333 | 47% |
| (1 −1 1) | 0.524 | 23% |
| (102) | 0.680 | none |
| (0 1 −1) | 0.693 | 11% |
| (1 0 −1) | 0.712 | 15% |
| (010) | 0.783 | none |
| (001) | 0.792 | 2% |
| (1 −1 0) | 0.800 | none |
| (100) | 0.810 | under 1% |
| (110) | 0.835 | 1% |
| (012) | 0.837 | none |
| (101) | 0.886 | none |

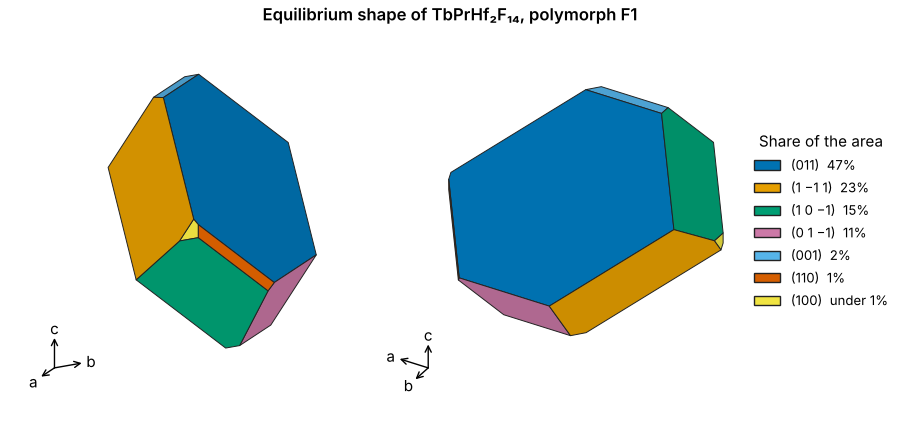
The equilibrium shape by Wulff's construction from PET-OMat's surface energies, seen from two directions. Faces that symmetry makes equal share a colour with their opposites, and the arrows are the cell's edges.

The mean over the area is Σ share × γ = 0.490 J/m², and the faces' spread about it is 34% of that. With the distances in units of γ, the shape has an area of 5.923 and a volume of 0.9673, so its shape factor A/V^(2/3) is 6.06, against (36π)^(1/3) = 4.84 for a sphere. The crystal has 15.41 Å³ an atom, so a particle whose volume is that of a cube of side L has a surface energy per atom of 30.58 meV/Å² × 6.06 × 15.41 Å³/L, which is 57 meV for 5 nm, 14 meV for 20 nm and 3 meV for 100 nm.

### Slabs in DFT

The faces (011), (0 1 −1) and (1 0 −1) are calculated in r²SCAN+rVV10, in VASP with a 600 eV cutoff. Each run starts from PET-OMat's slab. After each DFT point, the next geometry is the least of PET-OMat's energy with its slope corrected to DFT's forces, within 0.2 Å.

#### The (011) face

The slab has 72 atoms in 2 repeats of the crystal, and as cut is 16.5 Å thick between its outermost atoms, with 15.6 Å of vacuum. Its surface cell is 5.627 by 12.283 Å at 90.0°, with an area of 69.12 Å², and its k-mesh is 3×1×1. The cut breaks 2 Tb–F bonds and 2 Pr–F bonds in each surface cell. For speed the projectors are applied in real space, here and in the crystal's run. A symmetry turns one side into the other, so the slab has no dipole. The 28 atoms nearest the middle are held.

The crystal itself is calculated first, in a cell with the same surface vectors and a 3×1×2 mesh, so that errors of the mesh cancel. VASP printed:

```
  FREE ENERGIE OF THE ION-ELECTRON SYSTEM (eV)
  ---------------------------------------------------
  free  energy   TOTEN  =      -542.65087532 eV

  energy  without entropy=     -542.65087532  energy(sigma->0) =     -542.65087532

 POSITION                                       TOTAL-FORCE (eV/Angst)
 -----------------------------------------------------------------------------------
      5.39345      4.13920      2.67961         0.001863     -0.001185     -0.000718
      3.35933      2.94269      4.61172        -0.000979     -0.000186     -0.001623
      4.16346      5.65218      4.73687        -0.000784      0.000359     -0.001360
      5.32468     14.21838      7.15378        -0.001407     -0.000115     -0.000144
      5.04132      9.12408      4.72130        -0.000397     -0.001164     -0.000812
      2.52679     14.77576      7.27051         0.001604      0.001038     -0.000055
      2.52547      4.65447      2.73977        -0.001759      0.000451     -0.001143
      1.24647      8.81679      1.08368         0.000567     -0.000878     -0.000494
      1.50717      7.20272      5.20857         0.000784     -0.000359      0.001360
      0.19287      6.92374      2.77761         0.000055      0.000178      0.000775
      5.47776      5.93116      7.16784        -0.000055     -0.000178     -0.000775
      3.13386      7.42940      2.84203        -0.000249      0.000375      0.000343
      2.53677      5.42550      7.10341         0.000249     -0.000375     -0.000343
      4.11574      5.84999      0.75405         0.002240      0.000652     -0.003460
      0.33962     10.91972      2.79166         0.001407      0.000115      0.000144
      2.31130      9.91221      5.33372         0.000979      0.000186      0.001623
      4.28227     11.77443      4.81084        -0.000685     -0.000341      0.001888
      0.27718      8.71571      7.26584        -0.001863      0.001185      0.000718
      0.62932      3.73082      5.22415         0.000397      0.001164      0.000812
      3.14516      8.20043      7.20568         0.001759     -0.000451      0.001143
      3.13752     10.36234      2.67494        -0.001604     -0.001038      0.000055
      1.54049      2.71995      1.16684        -0.002240     -0.000652      0.003460
      1.38204     13.36367      5.13460         0.000685      0.000341     -0.001888
      5.39415     13.65251      2.95852         0.002243      0.002266      0.002203
      0.27015     11.48559      6.98693        -0.002243     -0.002266     -0.002203
      2.67776     13.19247      2.78467         0.000325     -0.000072     -0.000147
      2.98655     11.94563      7.16077        -0.000325      0.000072      0.000147
      4.40343     12.03634      0.83721        -0.000567      0.000878      0.000494
      1.38104      8.89249      3.48322        -0.000062     -0.000482      0.001640
      4.28959      3.96242      6.46223         0.000062      0.000482     -0.001640
      1.48540      2.74949      3.46935        -0.000813     -0.001924      0.000933
      4.18523     10.10542      6.47610         0.000813      0.001924     -0.000933
      1.45635      7.10940      7.20187        -0.000317      0.000112      0.002547
      4.21428      5.74550      2.74357         0.000317     -0.000112     -0.002547
      1.39050     13.14456      7.11846         0.000382      0.001730     -0.003536
      4.27381     11.99354      2.82699        -0.000382     -0.001730      0.003536
 -----------------------------------------------------------------------------------
    total drift:                               -0.000079     -0.003734      0.002550
```

Its 36 atoms have −542.6509 eV, or −15.07364 eV each, and its largest force is 0.004 eV/Å. Those leftover forces are taken off the slab's, and the work that they do is added back to its energy, so that only the face moves the atoms.

The slab's point 1:

```
       N       E                     dE             d eps       ncg     rms          rms(c)
DAV:   1    -0.108168622250E+04   -0.10817E+04   -0.18035E+01  1760   0.163E+01    0.982E+01
DAV:   2    -0.108163051450E+04    0.55708E-01   -0.98642E-01  2416   0.341E+00    0.822E+01
DAV:   3    -0.108177283608E+04   -0.14232E+00   -0.27603E+00  2152   0.575E+00    0.946E+00
DAV:   4    -0.108156916230E+04    0.20367E+00   -0.40755E-01  2184   0.253E+00    0.440E+00
DAV:   5    -0.108151186815E+04    0.57294E-01   -0.47174E-01  2184   0.249E+00    0.734E+00
DAV:   6    -0.108151205910E+04   -0.19095E-03   -0.22240E-02  2128   0.546E-01    0.394E+00
DAV:   7    -0.108151169219E+04    0.36691E-03   -0.13584E-03  2416   0.124E-01    0.305E+00
DAV:   8    -0.108150986684E+04    0.18254E-02   -0.87393E-03  2176   0.364E-01    0.574E-01
DAV:   9    -0.108151005823E+04   -0.19139E-03   -0.45579E-04  2056   0.100E-01    0.369E-01
DAV:  10    -0.108151005454E+04    0.36914E-05   -0.23540E-05  1008   0.349E-02
   1 F= -.10815101E+04 E0= -.10815101E+04  d E =-.107726E-31

  FREE ENERGIE OF THE ION-ELECTRON SYSTEM (eV)
  ---------------------------------------------------
  free  energy   TOTEN  =     -1081.51005454 eV

  energy  without entropy=    -1081.51005454  energy(sigma->0) =    -1081.51005454

 POSITION                                       TOTAL-FORCE (eV/Angst)
 -----------------------------------------------------------------------------------
      4.21423      5.69358      7.61174         0.020739     -0.039757      0.561852
      4.25439     12.03994      7.72739         0.027580     -0.073679      0.499957
      2.90612     10.39173      9.61232         0.031895      0.023413      0.084585
     -0.00087      4.14759      9.60890        -0.024487     -0.000326      0.096282
      2.76712      4.18864      9.48588        -0.117640      0.019382      0.080101
      5.60808      7.06410      9.67439         0.053089     -0.031836      0.065792
      2.81329      1.01712      9.75249        -0.132575     -0.017935      0.005001
      0.08347     10.50248      9.54744         0.088248      0.041090      0.027398
      2.85915      7.12304      9.68377         0.023055     -0.025713      0.102616
      5.60021      1.15303      9.81359        -0.010098     -0.004913      0.112719
      3.33823      2.84049     11.72138         0.018360      0.003854      0.026310
      5.06962      9.03117     11.80451        -0.025459      0.005256      0.036194
      4.13221      5.47429     11.57827        -0.007589     -0.016962      0.070857
      4.31368     11.63893     11.68217         0.006674     -0.018166      0.072918
      1.37001      1.00850     12.15287         0.004206      0.002140      0.033208
      1.50796      7.13426     12.22830        -0.001335     -0.003225      0.044834
      0.64928      3.67335     12.26481        -0.014297     -0.002832      0.044141
      2.30351      9.83584     12.34730         0.009198      0.004714      0.053231
      0.27015     11.48559     14.01288        -0.043950     -0.023470      0.004122
      2.53677      5.42550     14.12936         0.021888      0.008571      0.016097
      5.33101      1.93518     14.17973         0.031303     -0.032084      0.012101
      2.98655     11.94563     14.18672         0.050257     -0.045417     -0.094198
      5.47776      5.93116     14.19379        -0.033791      0.014155     -0.060716
      3.14516      8.20043     14.23163        -0.026278     -0.042877      0.021203
      0.27718      8.71571     14.29179         0.058637     -0.036854      0.071702
      2.53312      2.49256     14.29646        -0.063177     -0.055372      0.055828
      4.13014     10.13496     15.80456         0.004022      0.017725      0.018183
      4.42417      4.03811     15.88772        -0.005699      0.024941      0.030760
      1.26720      0.81856     16.13419         0.005699     -0.024941     -0.030760
      1.55490      7.00491     16.21734        -0.004022     -0.017725     -0.018183
      3.15825      2.36411     17.72545         0.063177      0.055372     -0.055828
      5.40786      8.42416     17.73012        -0.058637      0.036854     -0.071702
      2.53988      8.93944     17.79028         0.026278      0.042877     -0.021203
      0.20728     11.20870     17.82811         0.033791     -0.014155      0.060716
      2.69849      5.19424     17.83518        -0.050257      0.045417      0.094198
      0.36036      2.92149     17.84217        -0.031303      0.032084     -0.012101
      3.14827     11.71437     17.89254        -0.021888     -0.008571     -0.016097
      5.41489      5.65428     18.00903         0.043950      0.023470     -0.004122
      3.38153      7.30403     19.67460        -0.009198     -0.004714     -0.053231
      5.04208      1.18333     19.75709         0.014297      0.002832     -0.044141
      4.17708     10.00561     19.79360         0.001335      0.003225     -0.044834
      4.32136      3.84817     19.86903        -0.004206     -0.002140     -0.033208
      1.37136      5.50094     20.33973        -0.006674      0.018166     -0.072918
      1.55283     11.66558     20.44363         0.007589      0.016962     -0.070857
      0.61542      8.10870     20.21740         0.025459     -0.005256     -0.036194
      2.35313      2.01618     20.30052        -0.018360     -0.003854     -0.026310
      0.09115      3.70364     22.20832         0.010098      0.004913     -0.112719
      2.82589     10.01683     22.33813        -0.023055      0.025713     -0.102616
      5.60157      6.63739     22.47446        -0.088248     -0.041090     -0.027398
      2.87807      3.83955     22.26942         0.132575      0.017935     -0.005001
      0.07696     10.07577     22.34752        -0.053089      0.031836     -0.065792
      2.92425      0.66803     22.53602         0.117640     -0.019382     -0.080101
      0.06482      0.70909     22.41300         0.024487      0.000326     -0.096282
      2.77892      6.74814     22.40959        -0.031895     -0.023413     -0.084585
      1.43065      5.09993     24.29452        -0.027580      0.073679     -0.499957
      1.47081     11.44629     24.41017        -0.020739      0.039757     -0.561852
      1.37357      8.79923     10.53222         0.031794      0.000280     -0.090818
      4.28959      3.96242     13.48817        -0.031112      0.137188     -0.355631
      1.40178      0.89426     18.53373         0.031112     -0.137188      0.355631
      4.31147      8.34064     21.48968        -0.031794     -0.000280      0.090818
      1.49460      2.66640     10.54892         0.005529     -0.009618     -0.032066
      4.18523     10.10542     13.50205         0.062598      0.077874     -0.477330
      1.49981      7.03445     18.51985        -0.062598     -0.077874      0.477330
      4.19676      2.19027     21.47298        -0.005529      0.009618      0.032066
      4.21612      5.61220      9.52865         0.020320      0.058438     -0.623826
      4.25616     11.90611      9.63950        -0.009022      0.035041     -0.585686
      1.39682      0.86136     14.14441        -0.023482      0.061125      0.078750
      1.45635      7.10940     14.22782        -0.003269      0.025210      0.043649
      4.22869     10.03047     17.79408         0.003269     -0.025210     -0.043649
      4.29454      3.99531     17.87750         0.023482     -0.061125     -0.078750
      1.42888      5.23376     22.38241         0.009022     -0.035041      0.585686
      1.46892     11.52767     22.49325        -0.020320     -0.058438      0.623826
 -----------------------------------------------------------------------------------
    total drift:                               -0.000040     -0.000367     -0.000537
```

The slab's point 2:

```
       N       E                     dE             d eps       ncg     rms          rms(c)
DAV:   1    -0.104007442023E+04   -0.10401E+04   -0.10097E+04  2136   0.376E+02    0.349E+01
DAV:   2    -0.108122139816E+04   -0.41147E+02   -0.43138E+02  2072   0.605E+01    0.860E+00
DAV:   3    -0.108217340902E+04   -0.95201E+00   -0.11258E+01  2176   0.118E+01    0.825E+00
DAV:   4    -0.108187606186E+04    0.29735E+00   -0.79351E-01  2408   0.348E+00    0.664E+00
DAV:   5    -0.108161541989E+04    0.26064E+00   -0.60862E-01  2240   0.406E+00    0.292E+00
DAV:   6    -0.108164433668E+04   -0.28917E-01   -0.74376E-01  2208   0.385E+00    0.228E+00
DAV:   7    -0.108162509877E+04    0.19238E-01   -0.13032E-01  2256   0.209E+00    0.157E+00
DAV:   8    -0.108162233125E+04    0.27675E-02   -0.28831E-02  2168   0.637E-01    0.898E-01
DAV:   9    -0.108161703415E+04    0.52971E-02   -0.46940E-02  2352   0.138E+00    0.629E-01
DAV:  10    -0.108161801885E+04   -0.98470E-03   -0.10573E-02  2024   0.331E-01    0.513E-01
DAV:  11    -0.108161777885E+04    0.24000E-03   -0.21985E-03  2192   0.274E-01    0.181E-01
DAV:  12    -0.108161798665E+04   -0.20780E-03   -0.71357E-04  2040   0.918E-02    0.524E-02
DAV:  13    -0.108161841040E+04   -0.42374E-03   -0.20849E-04  1904   0.113E-01    0.417E-02
DAV:  14    -0.108161906754E+04   -0.65714E-03   -0.14478E-04  1600   0.100E-01    0.306E-02
DAV:  15    -0.108161963737E+04   -0.56983E-03   -0.39628E-04  2000   0.836E-02    0.501E-02
DAV:  16    -0.108162031314E+04   -0.67577E-03   -0.16820E-04  1856   0.640E-02    0.198E-02
DAV:  17    -0.108162109439E+04   -0.78125E-03   -0.14266E-04  1440   0.122E-01    0.370E-02
DAV:  18    -0.108162144929E+04   -0.35490E-03   -0.40272E-04  2096   0.595E-02    0.298E-02
DAV:  19    -0.108162159922E+04   -0.14993E-03   -0.40440E-05  1112   0.326E-02    0.183E-02
DAV:  20    -0.108162173491E+04   -0.13569E-03   -0.22114E-05  1224   0.220E-02    0.278E-02
DAV:  21    -0.108162183653E+04   -0.10162E-03   -0.18640E-05  1192   0.214E-02    0.259E-02
DAV:  22    -0.108162186363E+04   -0.27096E-04   -0.86810E-06  1072   0.121E-02    0.215E-02
DAV:  23    -0.108162188844E+04   -0.24809E-04   -0.60767E-06  1064   0.135E-02    0.129E-02
DAV:  24    -0.108162189075E+04   -0.23071E-05   -0.56327E-06  1032   0.112E-02
   1 F= -.10816219E+04 E0= -.10816219E+04  d E =-.312651E-28

  FREE ENERGIE OF THE ION-ELECTRON SYSTEM (eV)
  ---------------------------------------------------
  free  energy   TOTEN  =     -1081.62189075 eV

  energy  without entropy=    -1081.62189075  energy(sigma->0) =    -1081.62189075
```

The slab's point 3:

```
       N       E                     dE             d eps       ncg     rms          rms(c)
DAV:   1    -0.106370064729E+04   -0.10637E+04   -0.36297E+03  1856   0.223E+02    0.126E+01
DAV:   2    -0.108090390225E+04   -0.17203E+02   -0.18225E+02  1804   0.552E+01    0.367E+00
DAV:   3    -0.108184063506E+04   -0.93673E+00   -0.90415E+00  2144   0.106E+01    0.427E+00
DAV:   4    -0.108172561413E+04    0.11502E+00   -0.26785E-01  2208   0.175E+00    0.375E+00
DAV:   5    -0.108167318108E+04    0.52433E-01   -0.67008E-02  2224   0.112E+00    0.280E+00
DAV:   6    -0.108161148094E+04    0.61700E-01   -0.41682E-01  2248   0.348E+00    0.140E+00
DAV:   7    -0.108164010892E+04   -0.28628E-01   -0.14716E-01  2152   0.118E+00    0.203E+00
DAV:   8    -0.108161807002E+04    0.22039E-01   -0.74178E-02  2224   0.147E+00    0.646E-01
DAV:   9    -0.108161958866E+04   -0.15186E-02   -0.11854E-02  1976   0.362E-01    0.464E-01
DAV:  10    -0.108161937193E+04    0.21673E-03   -0.27690E-03  2376   0.267E-01    0.410E-01
DAV:  11    -0.108161983970E+04   -0.46777E-03   -0.60767E-04  2096   0.115E-01    0.224E-01
DAV:  12    -0.108162025096E+04   -0.41126E-03   -0.12147E-03  2032   0.172E-01    0.158E-01
DAV:  13    -0.108162030004E+04   -0.49084E-04   -0.24601E-04  1920   0.473E-02    0.107E-01
DAV:  14    -0.108162030835E+04   -0.83025E-05   -0.11307E-05  1080   0.157E-02
   1 F= -.10816203E+04 E0= -.10816203E+04  d E =-.171603E-20

  FREE ENERGIE OF THE ION-ELECTRON SYSTEM (eV)
  ---------------------------------------------------
  free  energy   TOTEN  =     -1081.62030835 eV

  energy  without entropy=    -1081.62030835  energy(sigma->0) =    -1081.62030835
```

The slab's point 4, which is its lowest:

```
       N       E                     dE             d eps       ncg     rms          rms(c)
DAV:   1    -0.106162373288E+04   -0.10616E+04   -0.37492E+03  1832   0.225E+02    0.136E+01
DAV:   2    -0.108079671421E+04   -0.19173E+02   -0.20165E+02  1772   0.596E+01    0.373E+00
DAV:   3    -0.108187877862E+04   -0.10821E+01   -0.10396E+01  2160   0.114E+01    0.453E+00
DAV:   4    -0.108176887834E+04    0.10990E+00   -0.28091E-01  2192   0.164E+00    0.432E+00
DAV:   5    -0.108173743352E+04    0.31445E-01   -0.33264E-02  2456   0.661E-01    0.375E+00
DAV:   6    -0.108161378761E+04    0.12365E+00   -0.35091E-01  2264   0.311E+00    0.120E+00
DAV:   7    -0.108165618480E+04   -0.42397E-01   -0.35430E-01  2336   0.231E+00    0.267E+00
DAV:   8    -0.108163690509E+04    0.19280E-01   -0.57398E-02  2288   0.119E+00    0.144E+00
DAV:   9    -0.108163142843E+04    0.54767E-02   -0.27391E-02  2128   0.728E-01    0.567E-01
DAV:  10    -0.108162948504E+04    0.19434E-02   -0.95422E-03  2144   0.447E-01    0.391E-01
DAV:  11    -0.108162980680E+04   -0.32176E-03   -0.16284E-03  2024   0.135E-01    0.261E-01
DAV:  12    -0.108162994003E+04   -0.13323E-03   -0.31631E-04  1928   0.887E-02    0.152E-01
DAV:  13    -0.108163019718E+04   -0.25715E-03   -0.77724E-04  2096   0.133E-01    0.167E-01
DAV:  14    -0.108163025913E+04   -0.61947E-04   -0.21642E-04  1912   0.529E-02    0.127E-01
DAV:  15    -0.108163034210E+04   -0.82972E-04   -0.31787E-05  1104   0.311E-02    0.797E-02
DAV:  16    -0.108163049210E+04   -0.15000E-03   -0.17775E-04  1744   0.517E-02    0.839E-02
DAV:  17    -0.108163052996E+04   -0.37860E-04   -0.28575E-05  1208   0.317E-02    0.811E-02
DAV:  18    -0.108163057210E+04   -0.42135E-04   -0.17857E-05  1072   0.220E-02    0.544E-02
DAV:  19    -0.108163060620E+04   -0.34106E-04   -0.26784E-05  1152   0.155E-02    0.250E-02
DAV:  20    -0.108163062728E+04   -0.21081E-04   -0.12569E-05  1136   0.163E-02
   1 F= -.10816306E+04 E0= -.10816306E+04  d E =-.400440E-17

  FREE ENERGIE OF THE ION-ELECTRON SYSTEM (eV)
  ---------------------------------------------------
  free  energy   TOTEN  =     -1081.63062728 eV

  energy  without entropy=    -1081.63062728  energy(sigma->0) =    -1081.63062728

 POSITION                                       TOTAL-FORCE (eV/Angst)
 -----------------------------------------------------------------------------------
      4.29599      5.63598      7.70495        -0.045422      0.011574     -0.068589
      4.42544     12.01987      7.82285        -0.063665      0.005924     -0.017607
      3.01184     10.35321      9.67140        -0.024291     -0.015527      0.007304
      5.53421      4.11024      9.73409        -0.004171     -0.006821     -0.004608
      2.63010      4.35514      9.57730         0.102030     -0.004146      0.033515
      0.07343      7.01027      9.72958        -0.030773      0.006445      0.010253
      2.68418      0.95864      9.70358         0.069961      0.013611      0.037206
      0.21076     10.68926      9.71096         0.006410     -0.022030      0.017335
      2.95613      7.22840      9.73987        -0.002914     -0.003328     -0.002430
      5.47402      1.26897      9.96828         0.012147      0.033278     -0.001284
      3.37687      2.83274     11.69232         0.001835      0.007251     -0.006561
      5.04142      9.03502     11.79109         0.003113     -0.003993     -0.007486
      4.12862      5.50955     11.65210         0.003465      0.003420     -0.020989
      4.27663     11.67125     11.75227         0.002312     -0.004267      0.002133
      1.39755      1.01033     12.15591         0.004879      0.000726      0.001002
      1.50848      7.15005     12.23088         0.003171     -0.002291     -0.009532
      0.68961      3.68017     12.32843         0.005154      0.000215      0.001552
      2.27722      9.84935     12.38810        -0.003565      0.000015     -0.015576
      0.27015     11.48559     14.01288        -0.025331     -0.008623      0.005601
      2.53677      5.42550     14.12936         0.012073      0.018631      0.024294
      5.33101      1.93518     14.17973         0.031445     -0.065426     -0.002222
      2.98655     11.94563     14.18672         0.014014     -0.019611     -0.032346
      5.47776      5.93116     14.19379        -0.020304      0.017674     -0.047458
      3.14516      8.20043     14.23163        -0.021289     -0.062198      0.025512
      0.27718      8.71571     14.29179         0.040772     -0.030611      0.041828
      2.53312      2.49256     14.29646        -0.031286     -0.044896      0.026082
      4.13014     10.13496     15.80456         0.006193      0.012586      0.023129
      4.42417      4.03811     15.88772        -0.012018      0.021969      0.017622
      1.26720      0.81856     16.13419         0.012018     -0.021969     -0.017622
      1.55490      7.00491     16.21734        -0.006193     -0.012586     -0.023129
      3.15825      2.36411     17.72545         0.031286      0.044896     -0.026082
      5.40786      8.42416     17.73012        -0.040772      0.030611     -0.041828
      2.53988      8.93944     17.79028         0.021289      0.062198     -0.025512
      0.20728     11.20870     17.82811         0.020304     -0.017674      0.047458
      2.69849      5.19424     17.83518        -0.014014      0.019611      0.032346
      0.36036      2.92149     17.84217        -0.031445      0.065426      0.002222
      3.14827     11.71437     17.89254        -0.012073     -0.018631     -0.024294
      5.41489      5.65428     18.00903         0.025331      0.008623     -0.005601
      3.40782      7.29052     19.63380         0.003565     -0.000015      0.015576
      5.00176      1.17650     19.69348        -0.005154     -0.000215     -0.001552
      4.17656      9.98982     19.79102        -0.003171      0.002291      0.009532
      4.29382      3.84634     19.86600        -0.004879     -0.000726     -0.001002
      1.40841      5.46862     20.26963        -0.002312      0.004267     -0.002133
      1.55642     11.63032     20.36981        -0.003465     -0.003420      0.020989
      0.64362      8.10485     20.23082        -0.003113      0.003993      0.007486
      2.31449      2.02394     20.32958        -0.001835     -0.007251      0.006561
      0.21734      3.58770     22.05363        -0.012147     -0.033278      0.001284
      2.72891      9.91147     22.28204         0.002914      0.003328      0.002430
      5.47428      6.45061     22.31094        -0.006410      0.022030     -0.017335
      3.00719      3.89803     22.31832        -0.069961     -0.013611     -0.037206
      5.61161     10.12960     22.29233         0.030773     -0.006445     -0.010253
      3.06127      0.50153     22.44460        -0.102030      0.004146     -0.033515
      0.15716      0.74643     22.28782         0.004171      0.006821      0.004608
      2.67320      6.78666     22.35050         0.024291      0.015527     -0.007304
      1.25960      5.12000     24.19905         0.063665     -0.005924      0.017607
      1.38905     11.50389     24.31695         0.045422     -0.011574      0.068589
      1.37892      8.83325     10.55859         0.013773      0.019123     -0.005507
      4.28959      3.96242     13.48817        -0.035806      0.110657     -0.156043
      1.40178      0.89426     18.53373         0.035806     -0.110657      0.156043
      4.30612      8.30662     21.46331        -0.013773     -0.019123      0.005507
      1.49274      2.68918     10.58819        -0.024189     -0.004994     -0.016268
      4.18523     10.10542     13.50205         0.036764      0.100585     -0.264680
      1.49981      7.03445     18.51985        -0.036764     -0.100585      0.264680
      4.19862      2.16750     21.43371         0.024189      0.004994      0.016268
      4.21710      5.64549      9.59907        -0.014220     -0.027678      0.085969
      4.24723     11.95380      9.71179        -0.011133      0.011892      0.003534
      1.39682      0.86136     14.14441        -0.008025     -0.006384      0.219619
      1.45635      7.10940     14.22782         0.011531     -0.012262      0.150201
      4.22869     10.03047     17.79408        -0.011531      0.012262     -0.150201
      4.29454      3.99531     17.87750         0.008025      0.006384     -0.219619
      1.43781      5.18607     22.31011         0.011133     -0.011892     -0.003534
      1.46794     11.49438     22.42283         0.014220      0.027678     -0.085969
 -----------------------------------------------------------------------------------
    total drift:                               -0.000061     -0.000490     -0.000063
```

The whole job in r²SCAN+rVV10, with the crystal's run, took 75 minutes on a machine with 16 CPU cores. For each point the relaxation's driver returned the following. Its force is the largest on a free atom, after the crystal's are taken off.

| Point | Energy (eV) | Work added back (eV) | Largest force (eV/Å) | Surface energy (J/m²) | Expected further fall (J/m²) | Electronic cycles |
| --- | --- | --- | --- | --- | --- | --- |
| 1 | −1081.5101 | 0.0012 | 0.625 | 0.4396 | 0.0185 | 10 |
| 2 | −1081.6219 | 0.0011 | 0.229 | 0.4266 | 0.0061 | 24 |
| 3 | −1081.6203 | 0.0011 | 0.102 | 0.4268 | 0.0073 | 14 |
| 4 | −1081.6306 | 0.0015 | 0.109 | 0.4256 | 0.0029 | 20 |

At the lowest point, γ = (E_slab + W − N e_crystal)/2A = (−1081.6306 + (0.0015) − 72 × (−15.07364))/(2 × 69.12) = 0.02657 eV/Å², or 0.426 J/m². PET-OMat gave 0.333. The largest force on a held atom is 0.29 eV/Å. The relaxation ends here, since a further step is expected to gain under 0.004 J/m².

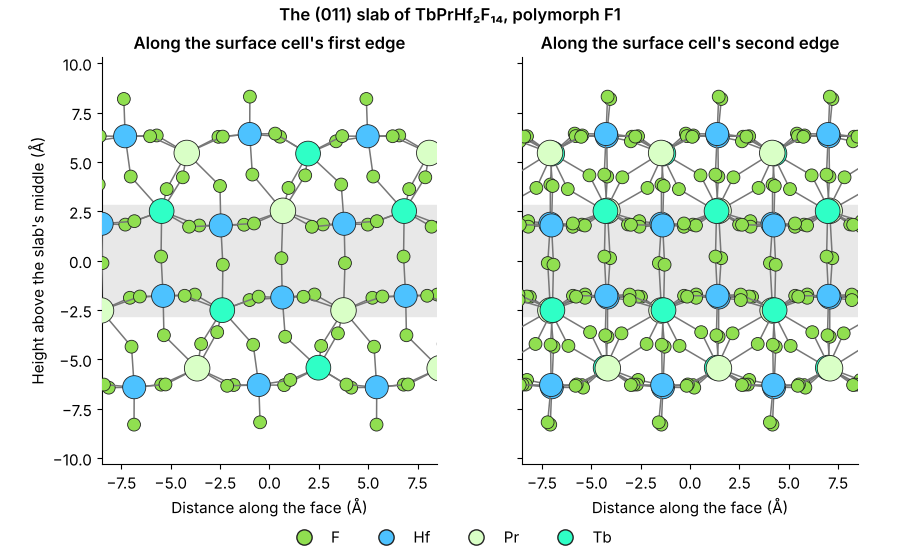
The (011) slab at its lowest point in DFT, seen edge on from two directions, with vacuum above and below. The grey band spans the atoms that were held where the crystal has them.

To test the thickness, the same cut is relaxed in PET-OMat with more repeats and a deeper skin of free atoms, in the cut's own symmetry. It returned:

| Atoms | Thickness (Å) | Energy (eV) | Crystal's energy per atom (eV) | γ (J/m²) |
| --- | --- | --- | --- | --- |
| 72 | 16.46 | −508.4790 | −7.102079 | 0.3327 |
| 108 | 24.49 | −764.2251 | −7.102079 | 0.3244 |

To test the mesh, the first point is run again on 4×2×1, with the crystal on 4×2×3. The crystal's energy and then the slab's:

```
  FREE ENERGIE OF THE ION-ELECTRON SYSTEM (eV)
  ---------------------------------------------------
  free  energy   TOTEN  =      -542.65185719 eV

  energy  without entropy=     -542.65185719  energy(sigma->0) =     -542.65185719

  FREE ENERGIE OF THE ION-ELECTRON SYSTEM (eV)
  ---------------------------------------------------
  free  energy   TOTEN  =     -1081.51209003 eV

  energy  without entropy=    -1081.51209003  energy(sigma->0) =    -1081.51209003
```

With 0.0003 eV of work added back, they give 0.4395 J/m² against 0.4396, a change of −0.0001.

Once relaxed it has F outermost. The atom that moved most is F 5, by 0.37 Å. The atoms are numbered in the order of VASP's output. In the table x and y lie in the face and z is the height above the slab's middle, all in Å. The move is from the atom's place in the crystal, and a positive outward move is away from the middle. Neighbours are counted out to the bonds' cutoffs.

| Atom | x | y | z | Move | Outward | Neighbours in the crystal, as cut and relaxed |
| --- | --- | --- | --- | --- | --- | --- |
| F 1 | 4.296 | 5.636 | −8.306 | 0.290 | +0.075 | 2, 1, 1 |
| F 2 | 4.425 | 12.020 | −8.188 | 0.049 | +0.040 | 2, 1, 1 |
| F 3 | 3.012 | 10.353 | −6.340 | 0.129 | +0.029 | 2, 2, 2 |
| F 4 | 5.534 | 4.110 | −6.277 | 0.147 | −0.029 | 2, 2, 2 |
| F 5 | 2.630 | 4.355 | −6.434 | 0.369 | +0.188 | 2, 2, 2 |
| F 6 | 0.073 | 7.010 | −6.281 | 0.165 | +0.074 | 2, 2, 2 |
| F 7 | 2.684 | 0.959 | −6.307 | 0.118 | +0.107 | 2, 2, 2 |
| F 8 | 0.211 | 10.689 | −6.300 | 0.285 | +0.107 | 2, 2, 2 |
| F 9 | 2.956 | 7.228 | −6.271 | 0.297 | +0.128 | 2, 2, 2 |
| F 10 | 5.474 | 1.269 | −6.043 | 0.125 | +0.016 | 2, 2, 2 |
| F 11 | 3.377 | 2.833 | −4.319 | 0.124 | −0.055 | 2, 2, 2 |
| F 12 | 5.041 | 9.035 | −4.220 | 0.099 | −0.044 | 2, 2, 2 |
| F 13 | 4.129 | 5.510 | −4.359 | 0.184 | +0.111 | 2, 2, 2 |
| F 14 | 4.277 | 11.671 | −4.259 | 0.134 | +0.085 | 2, 2, 2 |
| F 15 | 1.398 | 1.010 | −3.855 | 0.071 | +0.005 | 2, 2, 2 |
| F 16 | 1.508 | 7.150 | −3.780 | 0.053 | +0.004 | 2, 2, 2 |
| F 17 | 0.690 | 3.680 | −3.683 | 0.111 | −0.078 | 2, 2, 2 |
| F 18 | 2.277 | 9.849 | −3.623 | 0.077 | −0.028 | 2, 2, 2 |
| F 19 | 0.270 | 11.486 | −1.998 | held |  | 2, 2, 2 |
| F 20 | 2.537 | 5.426 | −1.882 | held |  | 2, 2, 2 |
| F 21 | 5.331 | 1.935 | −1.831 | held |  | 2, 2, 2 |
| F 22 | 2.987 | 11.946 | −1.824 | held |  | 2, 2, 2 |
| F 23 | 5.478 | 5.931 | −1.817 | held |  | 2, 2, 2 |
| F 24 | 3.145 | 8.200 | −1.779 | held |  | 2, 2, 2 |
| F 25 | 0.277 | 8.716 | −1.719 | held |  | 2, 2, 2 |
| F 26 | 2.533 | 2.493 | −1.714 | held |  | 2, 2, 2 |
| F 27 | 4.130 | 10.135 | −0.206 | held |  | 2, 2, 2 |
| F 28 | 4.424 | 4.038 | −0.123 | held |  | 2, 2, 2 |
| F 29 | 1.267 | 0.819 | 0.123 | held |  | 2, 2, 2 |
| F 30 | 1.555 | 7.005 | 0.206 | held |  | 2, 2, 2 |
| F 31 | 3.158 | 2.364 | 1.714 | held |  | 2, 2, 2 |
| F 32 | 5.408 | 8.424 | 1.719 | held |  | 2, 2, 2 |
| F 33 | 2.540 | 8.939 | 1.779 | held |  | 2, 2, 2 |
| F 34 | 0.207 | 11.209 | 1.817 | held |  | 2, 2, 2 |
| F 35 | 2.698 | 5.194 | 1.824 | held |  | 2, 2, 2 |
| F 36 | 0.360 | 2.921 | 1.831 | held |  | 2, 2, 2 |
| F 37 | 3.148 | 11.714 | 1.882 | held |  | 2, 2, 2 |
| F 38 | 5.415 | 5.654 | 1.998 | held |  | 2, 2, 2 |
| F 39 | 3.408 | 7.291 | 3.623 | 0.077 | −0.028 | 2, 2, 2 |
| F 40 | 5.002 | 1.177 | 3.683 | 0.111 | −0.078 | 2, 2, 2 |
| F 41 | 4.177 | 9.990 | 3.780 | 0.053 | +0.004 | 2, 2, 2 |
| F 42 | 4.294 | 3.846 | 3.855 | 0.071 | +0.005 | 2, 2, 2 |
| F 43 | 1.408 | 5.469 | 4.259 | 0.133 | +0.085 | 2, 2, 2 |
| F 44 | 1.556 | 11.630 | 4.359 | 0.184 | +0.111 | 2, 2, 2 |
| F 45 | 0.644 | 8.105 | 4.220 | 0.099 | −0.044 | 2, 2, 2 |
| F 46 | 2.314 | 2.024 | 4.319 | 0.124 | −0.055 | 2, 2, 2 |
| F 47 | 0.217 | 3.588 | 6.043 | 0.125 | +0.016 | 2, 2, 2 |
| F 48 | 2.729 | 9.911 | 6.271 | 0.297 | +0.128 | 2, 2, 2 |
| F 49 | 5.474 | 6.451 | 6.300 | 0.285 | +0.107 | 2, 2, 2 |
| F 50 | 3.007 | 3.898 | 6.307 | 0.118 | +0.107 | 2, 2, 2 |
| F 51 | 5.612 | 10.130 | 6.281 | 0.165 | +0.074 | 2, 2, 2 |
| F 52 | 3.061 | 0.502 | 6.434 | 0.369 | +0.188 | 2, 2, 2 |
| F 53 | 0.157 | 0.746 | 6.277 | 0.147 | −0.029 | 2, 2, 2 |
| F 54 | 2.673 | 6.787 | 6.340 | 0.129 | +0.029 | 2, 2, 2 |
| F 55 | 1.260 | 5.120 | 8.188 | 0.049 | +0.040 | 2, 1, 1 |
| F 56 | 1.389 | 11.504 | 8.306 | 0.290 | +0.075 | 2, 1, 1 |
| Pr 57 | 1.379 | 8.833 | −5.452 | 0.077 | −0.049 | 8, 7, 7 |
| Pr 58 | 4.290 | 3.962 | −2.523 | held |  | 8, 8, 8 |
| Pr 59 | 1.402 | 0.894 | 2.523 | held |  | 8, 8, 8 |
| Pr 60 | 4.306 | 8.307 | 5.452 | 0.077 | −0.049 | 8, 7, 7 |
| Tb 61 | 1.493 | 2.689 | −5.423 | 0.111 | −0.093 | 8, 7, 7 |
| Tb 62 | 4.185 | 10.105 | −2.509 | held |  | 8, 8, 8 |
| Tb 63 | 1.500 | 7.034 | 2.509 | held |  | 8, 8, 8 |
| Tb 64 | 4.199 | 2.167 | 5.423 | 0.111 | −0.093 | 8, 7, 7 |
| Hf 65 | 4.217 | 5.645 | −6.412 | 0.198 | +0.170 | 6, 6, 6 |
| Hf 66 | 4.247 | 11.954 | −6.299 | 0.149 | +0.141 | 6, 6, 6 |
| Hf 67 | 1.397 | 0.861 | −1.867 | held |  | 6, 6, 6 |
| Hf 68 | 1.456 | 7.109 | −1.783 | held |  | 6, 6, 6 |
| Hf 69 | 4.229 | 10.030 | 1.783 | held |  | 6, 6, 6 |
| Hf 70 | 4.295 | 3.995 | 1.867 | held |  | 6, 6, 6 |
| Hf 71 | 1.438 | 5.186 | 6.299 | 0.149 | +0.141 | 6, 6, 6 |
| Hf 72 | 1.468 | 11.494 | 6.412 | 0.198 | +0.170 | 6, 6, 6 |

These are the cut slab's bonds that have an atom within 2 Å of the outermost ones, with the same pairs of atoms after relaxing.

| Bond | Count | Mean and range as cut (Å) | Relaxed (Å) |
| --- | --- | --- | --- |
| Hf–F | 18 | 1.997 (1.99 to 2.01) | 2.003 (1.90 to 2.06) |
| Pr–F | 2 | 2.429 (2.43) | 2.401 (2.40) |
| Tb–F | 4 | 2.295 (2.29 to 2.30) | 2.268 (2.26 to 2.28) |

The surface stress f is the face's pull on the crystal along it. VASP printed these stresses for the slab's lowest point and then for the crystal, where a negative one is tension. x and y are those of the coordinates above, in which the surface cell's edges are (5.627, 0.000) and (−0.006, 12.283) Å.

```
  Direction    XX          YY          ZZ          XY          YZ          ZX
  in kB      -5.81457    -8.38847    -0.91291     0.23311    -0.49723     0.36848

  Direction    XX          YY          ZZ          XY          YZ          ZX
  in kB      -3.08493    -3.06106    -3.18263    -0.01341     0.00824     0.00426
```

With the slab's cell of 2213.4 Å³, and the 1109.4 Å³ that its atoms fill in the crystal, f = −0.01 (σ_slab V_slab − σ_crystal V_crystal)/2A in N/m. So f_xx = −0.01 × (−5.815 × 2213.4 − (−3.085) × 1109.4)/(2 × 69.12) = 0.68 N/m, and likewise f_yy = 1.10 and f_xy = −0.04. Its principal values are 0.68 and 1.10 N/m. A positive value means that the face would shrink, and each is the mean of the slab's two sides.

At point 3, one step from the lowest, the slab's stress was:

```
  Direction    XX          YY          ZZ          XY          YZ          ZX
  in kB      -5.05520    -7.96360    -1.13283     0.31989    -0.29614    -0.09679
```

That step changes a principal value by at most 0.12 N/m.

At the starting geometry the slab's stress on the usual mesh, and then the slab's and the crystal's on the finer mesh, were:

```
  Direction    XX          YY          ZZ          XY          YZ          ZX
  in kB      -5.43332    -9.20589    -6.96074     0.00154     0.20083    -0.20963

  Direction    XX          YY          ZZ          XY          YZ          ZX
  in kB      -5.27138    -9.05971    -6.84194     0.00076     0.19442    -0.21051

  Direction    XX          YY          ZZ          XY          YZ          ZX
  in kB      -3.11260    -3.13078    -3.16969    -0.01356     0.00534     0.00105
```

There f_xx, f_yy and f_xy are 0.62, 1.23 and 0.00 N/m on the usual mesh, and 0.59, 1.20 and 0.00 on the finer. The largest change of a principal value is 0.03 N/m.

The error bar of this face's principal stresses, in N/m, is 0.124 for the last step and 0.029 for the mesh, which combine as √(0.124² + 0.029²) = 0.127. It leaves out the thickness and the held atoms.

By Tersoff and Hamann's rule, an STM's current follows the density of the states between the Fermi level and the bias, at the tip. The tip is set to follow the density that those states have on average 2.5 Å above the outermost atom, or 8 times their largest near 5 Å if that is more. From VASP's partial densities the program returned:

| States | Window on the slab's zero (eV) | Levels in it | Density followed (e/Å³) | Lowest and highest tip (Å) | Corrugation (Å) |
| --- | --- | --- | --- | --- | --- |
| empty | 1.51 to 2.02 | 36 | 5.00e−05 | 1.24 and 2.47 | at least 1.23 |

The tip is kept between −2.0 and 5 Å. An image that rests on few levels depends on the k-mesh. A crystal with a gap would have to be doped, or be a thin film on a conductor, to be imaged.

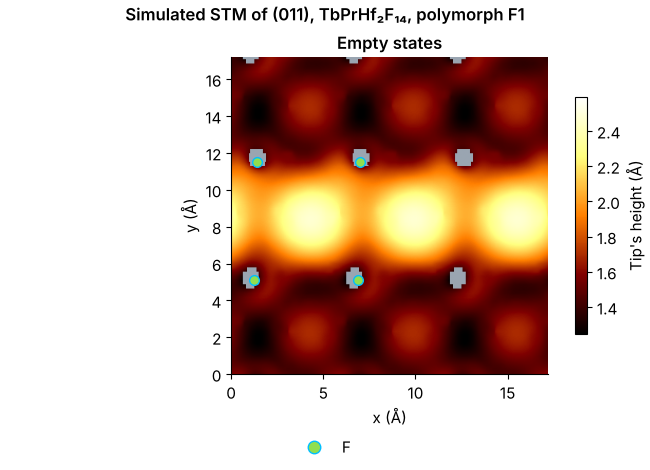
The (011) slab's upper side in a simulated constant-current STM, from its empty states within 0.5 eV of the gap. Heights are from the outermost atom, and the atoms within 1.2 Å of that are marked in the left half. In the grey areas the tip came within 1.5 Å of an atom, or within 0.15 Å of its lowest allowed height, before it reached that current, and gaps of under about 1 Å between such areas are grey too.

#### The (0 1 −1) face

The slab has 72 atoms in 2 repeats of the crystal, and as cut is 13.2 Å thick between its outermost atoms, with 15.6 Å of vacuum. Its surface cell is 5.627 by 16.473 Å at 90.1°, with an area of 92.70 Å², and its k-mesh is 3×1×1. The cut breaks 4 Tb–F bonds and 4 Pr–F bonds in each surface cell. For speed the projectors are applied in real space, here and in the crystal's run. A symmetry turns one side into the other, so the slab has no dipole. The 28 atoms nearest the middle are held.

The crystal itself is calculated first, in a cell with the same surface vectors and a 3×1×3 mesh, so that errors of the mesh cancel. VASP printed:

```
  FREE ENERGIE OF THE ION-ELECTRON SYSTEM (eV)
  ---------------------------------------------------
  free  energy   TOTEN  =      -542.65276404 eV

  energy  without entropy=     -542.65276404  energy(sigma->0) =     -542.65276404

 POSITION                                       TOTAL-FORCE (eV/Angst)
 -----------------------------------------------------------------------------------
      5.35831      7.91317      5.02472         0.000456      0.000369     -0.001118
      3.32419      5.76107      4.29453        -0.000506      0.000272     -0.000534
      4.11392     13.10204      0.97897         0.000313      0.001324      0.000457
      5.29587      3.05733      3.88597        -0.001139     -0.000789     -0.000260
      5.02691     -2.57326      4.35800         0.000363      0.000544     -0.000848
      2.49798      3.06925      4.45531         0.000277     -0.000605      0.000564
      2.49033      7.97070      5.54029        -0.001483     -0.000760     -0.001217
      1.23206      0.90148      3.23865        -0.000064      0.000382      0.000063
      1.45762     12.99199      2.59592        -0.000313     -0.001324     -0.000457
      0.17846     -1.17558      1.77615        -0.000203      0.000859     -0.000030
      5.42821     10.79652      1.79874         0.000203     -0.000859      0.000030
      3.11945     -1.12437      2.28332         0.000097      0.000117      0.000795
      2.48723     10.74531      1.29157        -0.000097     -0.000117     -0.000795
      4.10133      0.55386      0.27390         0.001881      0.002112     -0.000204
      0.32522     -0.28852      5.67246         0.001139      0.000789      0.000260
      2.29690     -2.99227      5.26390         0.000506     -0.000272      0.000534
      4.25346      4.78907      0.97679         0.000538     -0.001101     -0.000130
      0.26277     -5.14436      4.53371        -0.000456     -0.000369      0.001118
      0.59418      5.34206      5.20043        -0.000363     -0.000544      0.000848
      3.09561     11.27119      4.01814         0.001483      0.000760      0.001217
      3.12311     -0.30044      5.10311        -0.000277      0.000605     -0.000564
      1.50535      9.06709      3.30099        -0.001881     -0.002112      0.000204
      1.35322      4.83188      2.59810        -0.000538      0.001101      0.000130
      5.36534      7.01706      2.38899         0.001659     -0.000166      0.002383
      0.24134      2.60388      1.18590        -0.001659      0.000166     -0.002383
      2.64894      7.08274      1.90161        -0.000533      0.002369      0.000331
      2.95773      2.53821      1.67329         0.000533     -0.002369     -0.000331
      4.37462      8.71947      0.33624         0.000064     -0.000382     -0.000063
      1.36664     -1.41925      3.85328        -0.000678     -0.000882      0.000428
      4.25445      4.18805      5.70514         0.000678      0.000882     -0.000428
      1.45026      6.83049      3.84879         0.000512     -0.003871      0.002393
      4.17082     -4.06169      5.70963        -0.000512      0.003871     -0.002393
      1.40680     11.02896      2.95432        -0.000349     -0.002688      0.000530
      4.16473     15.06507      0.62057         0.000349      0.002688     -0.000530
      1.36169      2.84969      2.83182         0.000552      0.004291      0.000300
      4.24499      6.77126      0.74307        -0.000552     -0.004291     -0.000300
 -----------------------------------------------------------------------------------
    total drift:                                0.000576      0.001067      0.003063
```

Its 36 atoms have −542.6528 eV, or −15.07369 eV each, and its largest force is 0.005 eV/Å. Those leftover forces are taken off the slab's, and the work that they do is added back to its energy, so that only the face moves the atoms.

The slab's point 1:

```
       N       E                     dE             d eps       ncg     rms          rms(c)
DAV:   1    -0.107700776077E+04   -0.10770E+04   -0.21562E+01  1912   0.149E+01    0.111E+02
DAV:   2    -0.107659802449E+04    0.40974E+00   -0.16460E+00  2200   0.534E+00    0.915E+01
DAV:   3    -0.107709445536E+04   -0.49643E+00   -0.82556E+00  2144   0.107E+01    0.851E+00
DAV:   4    -0.107652993507E+04    0.56452E+00   -0.11574E+00  2176   0.468E+00    0.710E+00
DAV:   5    -0.107631502640E+04    0.21491E+00   -0.11889E+00  2144   0.398E+00    0.861E+00
DAV:   6    -0.107632393977E+04   -0.89134E-02   -0.74958E-02  2104   0.107E+00    0.316E+00
DAV:   7    -0.107632637325E+04   -0.24335E-02   -0.21967E-02  2384   0.521E-01    0.340E+00
DAV:   8    -0.107632362682E+04    0.27464E-02   -0.13509E-02  2192   0.585E-01    0.101E+00
DAV:   9    -0.107632377750E+04   -0.15068E-03   -0.15658E-03  2040   0.247E-01    0.165E-01
DAV:  10    -0.107632384278E+04   -0.65278E-04   -0.11137E-03  2120   0.192E-01    0.112E-01
DAV:  11    -0.107632380350E+04    0.39278E-04   -0.21027E-04  1808   0.811E-02    0.623E-02
DAV:  12    -0.107632385707E+04   -0.53575E-04   -0.23981E-04  1632   0.863E-02    0.878E-02
DAV:  13    -0.107632385725E+04   -0.17213E-06   -0.48801E-05  1280   0.539E-02
   1 F= -.10763239E+04 E0= -.10763239E+04  d E =-.642732E-64

  FREE ENERGIE OF THE ION-ELECTRON SYSTEM (eV)
  ---------------------------------------------------
  free  energy   TOTEN  =     -1076.32385725 eV

  energy  without entropy=    -1076.32385725  energy(sigma->0) =    -1076.32385725

 POSITION                                       TOTAL-FORCE (eV/Angst)
 -----------------------------------------------------------------------------------
      0.24740      2.65431      7.79693         0.203425      0.047159      0.226140
      2.46862     10.92328      7.88135        -0.148943      0.010037      0.191823
      3.05636      3.03849      8.36960        -0.116906     -0.024873      0.126256
      5.29848     10.89041      8.54136         0.082432      0.002372      0.080821
      1.44694     13.13991      9.21705         0.006570     -0.205379      0.099582
      1.17325      5.03691      9.23043         0.032567     -0.135915      0.132705
      1.41867      0.84298      9.60747        -0.002779      0.155279      0.078255
      1.47615      8.95681      9.68879         0.000951      0.090870      0.099995
      5.45751      3.07213     10.64104         0.034994      0.011287     -0.027878
      2.91749     11.31962     10.76172        -0.016546      0.007290     -0.016618
      3.37452      5.88868     10.80793        -0.026299     -0.034555      0.089315
      4.93178     14.05271     10.92062         0.013449     -0.032020      0.056752
      2.48793      3.19687     11.06270        -0.009960     -0.003295     -0.057248
      0.21713     11.47062     11.13360        -0.004754     -0.009715     -0.044180
      5.30982      7.93626     11.55091         0.023702     -0.005036      0.012386
      3.11651     16.19910     11.65286        -0.019718     -0.003489      0.008319
      0.60231      5.48176     11.93441         0.004121     -0.020219      0.000638
      2.27294     13.64107     11.93941         0.000653     -0.017149     -0.000106
      2.49033      7.97070     12.13438        -0.162711      0.090410      0.052030
      0.29008     16.18456     12.26655         0.181882      0.065707     -0.034608
      4.08060     10.17480     12.85153         0.068179     -0.168629      0.102402
      4.38903      1.86733     12.91387        -0.035555     -0.136012      0.110930
      4.23272     14.41001     13.55442         0.095442      0.120593      0.044296
      4.12832      6.24990     13.55660        -0.081110      0.118575     -0.025959
      0.22061     12.22483     13.76353         0.060011      0.046586      0.229103
      2.50163      3.89317     13.86920        -0.052638      0.033747      0.227466
      2.93700     12.15915     14.25092        -0.042737      0.028915      0.106749
      0.15773      8.44537     14.35378        -0.043426     -0.024823     -0.176911
      5.44262      3.94438     14.37637         0.043426      0.024823      0.176911
      2.66335      0.23059     14.47924         0.042737     -0.028915     -0.106749
      3.09872      8.49658     14.86095         0.052638     -0.033747     -0.227466
      5.37975      0.16492     14.96662        -0.060011     -0.046586     -0.229103
      1.47203      6.13985     15.17355         0.081110     -0.118575      0.025959
      1.33249     14.45282     15.17573        -0.095442     -0.120593     -0.044296
      1.21133     10.52242     15.81628         0.035555      0.136012     -0.110930
      1.51976      2.21495     15.87862        -0.068179      0.168629     -0.102402
      5.27513     12.67827     16.46360        -0.181882     -0.065707      0.034608
      3.11002      4.41904     16.59577         0.162711     -0.090410     -0.052030
      3.29228     15.22177     16.79074        -0.000653      0.017149      0.000106
      4.99804      6.90799     16.79574        -0.004121      0.020219     -0.000638
      2.44870     12.66373     17.07729         0.019718      0.003489     -0.008319
      0.29053      4.45348     17.17924        -0.023702      0.005036     -0.012386
      5.38322      0.91913     17.59655         0.004754      0.009715      0.044180
      3.11242      9.19287     17.66745         0.009960      0.003295      0.057248
      0.63343     14.81012     17.80953        -0.013449      0.032020     -0.056752
      2.22584      6.50107     17.92223         0.026299      0.034555     -0.089315
      2.68286      1.07013     17.96844         0.016546     -0.007290      0.016618
      0.14284      9.31762     18.08911        -0.034994     -0.011287      0.027878
      4.12420      3.43294     19.04136        -0.000951     -0.090870     -0.099995
      4.18168     11.54677     19.12268         0.002779     -0.155279     -0.078255
      4.42710      7.35284     19.49972        -0.032567      0.135915     -0.132705
      4.11828     15.72293     19.51310        -0.006570      0.205379     -0.099582
      0.30187      1.49934     20.18879        -0.082432     -0.002372     -0.080821
      2.54399      9.35126     20.36055         0.116906      0.024873     -0.126256
      3.13173      1.46647     20.84881         0.148943     -0.010037     -0.191823
      5.35295      9.73544     20.93322        -0.203425     -0.047159     -0.226140
      1.32319     15.06943     10.50417         0.015699     -0.026022      0.007704
      4.25445      4.18805     12.29924        -0.084941     -0.140877     -0.609066
      1.34590      8.20170     16.43091         0.084941      0.140877      0.609066
      4.24202     13.79340     18.22598        -0.015699      0.026022     -0.007704
      1.44728      6.82966     10.52374         0.007772     -0.023796      0.067859
      4.13568     12.41140     12.30373        -0.019369     -0.069791     -0.631942
      1.42953     16.45144     16.42642         0.019369      0.069791      0.631942
      4.15307      5.56009     18.20641        -0.007772      0.023796     -0.067859
      1.39484      2.91932      9.29537        -0.101713     -0.015090     -0.127938
      1.35479     11.04050      9.41800         0.097155      0.019736     -0.192914
      4.17914      8.21293     13.19820         0.186349      0.271045      0.215939
      4.22426     16.39220     13.32070        -0.222524      0.184927      0.240599
      1.34095     12.47064     15.40945         0.222524     -0.184927     -0.240599
      1.42121      4.17682     15.53195        -0.186349     -0.271045     -0.215939
      4.24556      1.34925     19.31216        -0.097155     -0.019736      0.192914
      4.20551      9.47043     19.43478         0.101713      0.015090      0.127938
 -----------------------------------------------------------------------------------
    total drift:                               -0.000231      0.002605     -0.000447
```

The slab's point 2, which is its lowest:

```
       N       E                     dE             d eps       ncg     rms          rms(c)
DAV:   1    -0.105116063570E+04   -0.10512E+04   -0.48108E+03  1848   0.215E+02    0.313E+01
DAV:   2    -0.107618460360E+04   -0.25024E+02   -0.25835E+02  1900   0.471E+01    0.658E+00
DAV:   3    -0.107674434368E+04   -0.55974E+00   -0.82078E+00  2192   0.975E+00    0.659E+00
DAV:   4    -0.107640497438E+04    0.33937E+00   -0.10807E+00  2272   0.442E+00    0.372E+00
DAV:   5    -0.107638842026E+04    0.16554E-01   -0.22477E-01  2120   0.140E+00    0.233E+00
DAV:   6    -0.107639511734E+04   -0.66971E-02   -0.11935E-01  2096   0.108E+00    0.425E-01
DAV:   7    -0.107640352577E+04   -0.84084E-02   -0.44968E-02  2296   0.526E-01    0.457E-01
DAV:   8    -0.107640414451E+04   -0.61874E-03   -0.26873E-03  2360   0.140E-01    0.507E-01
DAV:   9    -0.107640408860E+04    0.55912E-04   -0.33613E-03  2120   0.276E-01    0.346E-01
DAV:  10    -0.107640621889E+04   -0.21303E-02   -0.38279E-03  2160   0.244E-01    0.230E-01
DAV:  11    -0.107640658073E+04   -0.36184E-03   -0.65766E-04  2128   0.109E-01    0.271E-01
DAV:  12    -0.107640663606E+04   -0.55332E-04   -0.43565E-05  1224   0.316E-02    0.221E-01
DAV:  13    -0.107640698632E+04   -0.35025E-03   -0.54712E-04  1960   0.981E-02    0.865E-02
DAV:  14    -0.107640719119E+04   -0.20487E-03   -0.19979E-04  1784   0.490E-02    0.122E-01
DAV:  15    -0.107640724152E+04   -0.50333E-04   -0.11629E-04  1504   0.637E-02    0.370E-02
DAV:  16    -0.107640746988E+04   -0.22835E-03   -0.64730E-05  1400   0.367E-02    0.215E-02
DAV:  17    -0.107640767943E+04   -0.20955E-03   -0.17475E-04  1752   0.558E-02    0.141E-01
DAV:  18    -0.107640788953E+04   -0.21011E-03   -0.70371E-05  1424   0.524E-02    0.468E-02
DAV:  19    -0.107640805379E+04   -0.16425E-03   -0.12691E-04  1752   0.391E-02    0.308E-02
DAV:  20    -0.107640811915E+04   -0.65366E-04   -0.30986E-05  1296   0.252E-02    0.237E-02
DAV:  21    -0.107640819966E+04   -0.80513E-04   -0.15820E-05  1128   0.208E-02    0.229E-02
DAV:  22    -0.107640825344E+04   -0.53777E-04   -0.14723E-05  1224   0.170E-02    0.106E-02
DAV:  23    -0.107640828473E+04   -0.31293E-04   -0.81978E-06  1200   0.153E-02    0.832E-03
DAV:  24    -0.107640831267E+04   -0.27940E-04   -0.74312E-06  1096   0.145E-02    0.902E-03
DAV:  25    -0.107640833296E+04   -0.20284E-04   -0.63235E-06  1120   0.114E-02
   1 F= -.10764083E+04 E0= -.10764083E+04  d E =-.243518E-66

  FREE ENERGIE OF THE ION-ELECTRON SYSTEM (eV)
  ---------------------------------------------------
  free  energy   TOTEN  =     -1076.40833296 eV

  energy  without entropy=    -1076.40833296  energy(sigma->0) =    -1076.40833296

 POSITION                                       TOTAL-FORCE (eV/Angst)
 -----------------------------------------------------------------------------------
      0.39781      2.75339      7.75826        -0.009949     -0.009682     -0.012971
      2.42019     10.91113      7.88204         0.007890     -0.002763     -0.012844
      3.14947      2.83849      8.56960         0.017002      0.005549      0.005040
      5.28132     10.80470      8.61588        -0.000010     -0.005267      0.011014
      1.43862     13.09542      9.25996        -0.001147      0.000240      0.006959
      1.25576      4.99716      9.29179        -0.009648      0.008801      0.010476
      1.33462      0.83787      9.67988         0.000672     -0.003879      0.016482
      1.51345      8.94989      9.75140        -0.006032     -0.007223      0.015522
      5.43500      3.07332     10.63180        -0.009196     -0.012615      0.010769
      2.92653     11.31354     10.76669         0.005012     -0.001058      0.008318
      3.38771      5.88863     10.84593         0.004643     -0.000191      0.006854
      4.92435     14.04742     10.93267        -0.000806     -0.006785      0.005992
      2.45132      3.20586     11.14018        -0.000728      0.002298      0.018223
      0.21775     11.46600     11.15143         0.001340      0.004427      0.015964
      5.31661      7.92705     11.55757         0.002816      0.000125      0.000435
      3.10811     16.18982     11.65646         0.007985     -0.001084      0.013373
      0.61273      5.46956     11.96301        -0.003440      0.001600      0.001889
      2.26233     13.62724     11.96159         0.004999     -0.007081      0.006505
      2.49033      7.97070     12.13438        -0.125322      0.126454      0.156325
      0.29008     16.18456     12.26655         0.161249      0.042830     -0.005431
      4.08060     10.17480     12.85153         0.067554     -0.198109      0.109597
      4.38903      1.86733     12.91387        -0.030535     -0.188581      0.112368
      4.23272     14.41001     13.55442         0.099113      0.128533      0.051471
      4.12832      6.24990     13.55660        -0.083448      0.144675     -0.003015
      0.22061     12.22483     13.76353         0.069340      0.055578      0.261981
      2.50163      3.89317     13.86920        -0.062119      0.049255      0.310276
      2.93700     12.15915     14.25092        -0.049624      0.024682      0.130397
      0.15773      8.44537     14.35378        -0.054289     -0.020505     -0.211001
      5.44262      3.94438     14.37637         0.054289      0.020505      0.211001
      2.66335      0.23059     14.47924         0.049624     -0.024682     -0.130397
      3.09872      8.49658     14.86095         0.062119     -0.049255     -0.310276
      5.37975      0.16492     14.96662        -0.069340     -0.055578     -0.261981
      1.47203      6.13985     15.17355         0.083448     -0.144675      0.003015
      1.33249     14.45282     15.17573        -0.099113     -0.128533     -0.051471
      1.21133     10.52242     15.81628         0.030535      0.188581     -0.112368
      1.51976      2.21495     15.87862        -0.067554      0.198109     -0.109597
      5.27513     12.67827     16.46360        -0.161249     -0.042830      0.005431
      3.11002      4.41904     16.59577         0.125322     -0.126454     -0.156325
      3.30288     15.23559     16.76856        -0.004999      0.007081     -0.006505
      4.98762      6.92019     16.76715         0.003440     -0.001600     -0.001889
      2.45710     12.67301     17.07369        -0.007985      0.001084     -0.013373
      0.28374      4.46270     17.17258        -0.002816     -0.000125     -0.000435
      5.38260      0.92375     17.57873        -0.001340     -0.004427     -0.015964
      3.14903      9.18389     17.58997         0.000728     -0.002298     -0.018223
      0.64086     14.81542     17.79748         0.000806      0.006785     -0.005992
      2.21264      6.50112     17.88422        -0.004643      0.000191     -0.006854
      2.67383      1.07621     17.96346        -0.005012      0.001058     -0.008318
      0.16536      9.31643     18.09835         0.009196      0.012615     -0.010769
      4.08690      3.43986     18.97875         0.006032      0.007223     -0.015522
      4.26573     11.55188     19.05027        -0.000672      0.003879     -0.016482
      4.34459      7.39259     19.43836         0.009648     -0.008801     -0.010476
      4.12659     15.76741     19.47019         0.001147     -0.000240     -0.006959
      0.31903      1.58505     20.11427         0.000010      0.005267     -0.011014
      2.45089      9.55126     20.16055        -0.017002     -0.005549     -0.005040
      3.18016      1.47862     20.84811        -0.007890      0.002763      0.012844
      5.20254      9.63636     20.97189         0.009949      0.009682      0.012971
      1.32040     15.04709     10.52270        -0.001317      0.003384     -0.004578
      4.25445      4.18805     12.29924        -0.066555     -0.194841     -0.392877
      1.34590      8.20170     16.43091         0.066555      0.194841      0.392877
      4.24481     13.81574     18.20745         0.001317     -0.003384      0.004578
      1.45403      6.81525     10.55796         0.017897     -0.007854      0.008409
      4.13568     12.41140     12.30373        -0.015915     -0.158953     -0.501142
      1.42953     16.45144     16.42642         0.015915      0.158953      0.501142
      4.14632      5.57450     18.17219        -0.017897      0.007854     -0.008409
      1.41300      2.89258      9.35400         0.015490     -0.007612     -0.001564
      1.35552     11.01206      9.44522        -0.015803     -0.013102      0.016955
      4.17914      8.21293     13.19820         0.201812      0.278685      0.352985
      4.22426     16.39220     13.32070        -0.234354      0.229492      0.279158
      1.34095     12.47064     15.40945         0.234354     -0.229492     -0.279158
      1.42121      4.17682     15.53195        -0.201812     -0.278685     -0.352985
      4.24483      1.37769     19.28493         0.015803      0.013102     -0.016955
      4.18735      9.49717     19.37615        -0.015490      0.007612      0.001564
 -----------------------------------------------------------------------------------
    total drift:                               -0.000434     -0.000762      0.000515
```

The whole job in r²SCAN+rVV10, with the crystal's run, took 44 minutes on a machine with 16 CPU cores. For each point the relaxation's driver returned the following. Its force is the largest on a free atom, after the crystal's are taken off.

| Point | Energy (eV) | Work added back (eV) | Largest force (eV/Å) | Surface energy (J/m²) | Expected further fall (J/m²) | Electronic cycles |
| --- | --- | --- | --- | --- | --- | --- |
| 1 | −1076.3239 | −0.0005 | 0.311 | 0.7761 | 0.0075 | 13 |
| 2 | −1076.4083 | 0.0002 | 0.025 | 0.7689 | 0.0003 | 25 |

At the lowest point, γ = (E_slab + W − N e_crystal)/2A = (−1076.4083 + (0.0002) − 72 × (−15.07369))/(2 × 92.70) = 0.04799 eV/Å², or 0.769 J/m². PET-OMat gave 0.693. The largest force on a held atom is 0.53 eV/Å. The relaxation ends here, since the forces on free atoms are under 0.04 eV/Å.

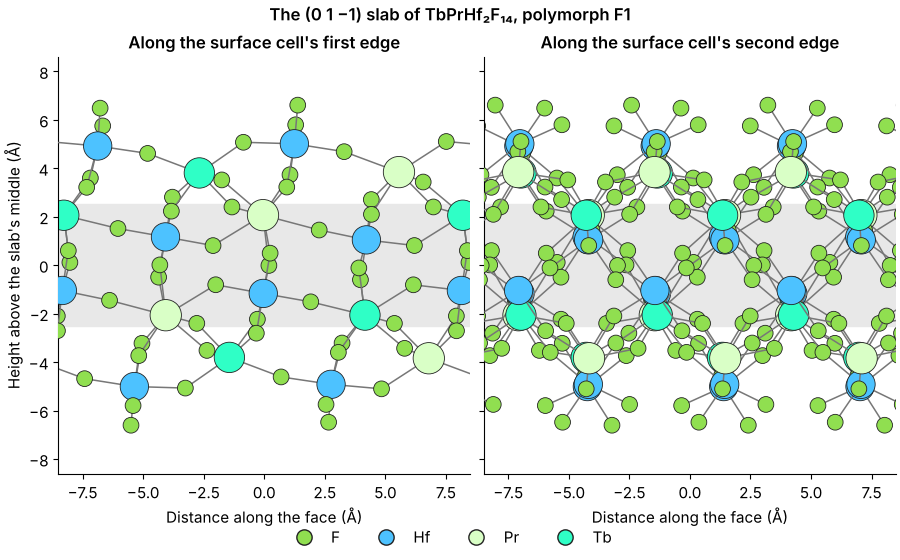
The (0 1 −1) slab at its lowest point in DFT, seen edge on from two directions, with vacuum above and below. The grey band spans the atoms that were held where the crystal has them.

To test the thickness, the same cut is relaxed in PET-OMat with more repeats and a deeper skin of free atoms, in the cut's own symmetry. It returned:

| Atoms | Thickness (Å) | Energy (eV) | Crystal's energy per atom (eV) | γ (J/m²) |
| --- | --- | --- | --- | --- |
| 72 | 13.17 | −503.3163 | −7.101817 | 0.6926 |
| 108 | 19.15 | −759.1846 | −7.101817 | 0.6751 |

Once relaxed it has F outermost. The atom that moved most is F 3, by 0.47 Å. The atoms are numbered in the order of VASP's output. In the table x and y lie in the face and z is the height above the slab's middle, all in Å. The move is from the atom's place in the crystal, and a positive outward move is away from the middle. Neighbours are counted out to the bonds' cutoffs.

| Atom | x | y | z | Move | Outward | Neighbours in the crystal, as cut and relaxed |
| --- | --- | --- | --- | --- | --- | --- |
| F 1 | 0.398 | 2.753 | −6.607 | 0.218 | +0.022 | 2, 1, 1 |
| F 2 | 2.420 | 10.911 | −6.483 | 0.179 | +0.004 | 2, 1, 1 |
| F 3 | 3.149 | 2.838 | −5.795 | 0.467 | −0.302 | 2, 1, 1 |
| F 4 | 5.281 | 10.805 | −5.749 | 0.267 | −0.223 | 2, 1, 1 |
| F 5 | 1.439 | 13.095 | −5.105 | 0.126 | −0.070 | 2, 2, 2 |
| F 6 | 1.256 | 4.997 | −5.073 | 0.216 | −0.100 | 2, 2, 2 |
| F 7 | 1.335 | 0.838 | −4.685 | 0.195 | +0.153 | 2, 2, 2 |
| F 8 | 1.513 | 8.950 | −4.614 | 0.186 | +0.144 | 2, 2, 2 |
| F 9 | 5.435 | 3.073 | −3.733 | 0.206 | −0.152 | 2, 2, 2 |
| F 10 | 2.927 | 11.314 | −3.598 | 0.233 | −0.154 | 2, 2, 2 |
| F 11 | 3.388 | 5.889 | −3.519 | 0.149 | +0.043 | 2, 2, 2 |
| F 12 | 4.924 | 14.047 | −3.432 | 0.163 | +0.019 | 2, 2, 2 |
| F 13 | 2.451 | 3.206 | −3.225 | 0.171 | −0.091 | 2, 2, 2 |
| F 14 | 0.218 | 11.466 | −3.214 | 0.140 | −0.024 | 2, 2, 2 |
| F 15 | 5.317 | 7.927 | −2.808 | 0.075 | +0.061 | 2, 2, 2 |
| F 16 | 3.108 | 16.190 | −2.709 | 0.049 | +0.041 | 2, 2, 2 |
| F 17 | 0.613 | 5.470 | −2.402 | 0.212 | −0.168 | 2, 2, 2 |
| F 18 | 2.262 | 13.627 | −2.403 | 0.179 | −0.104 | 2, 2, 2 |
| F 19 | 2.490 | 7.971 | −2.231 | held |  | 2, 2, 2 |
| F 20 | 0.290 | 16.185 | −2.099 | held |  | 2, 2, 2 |
| F 21 | 4.081 | 10.175 | −1.514 | held |  | 2, 2, 2 |
| F 22 | 4.389 | 1.867 | −1.451 | held |  | 2, 2, 2 |
| F 23 | 4.233 | 14.410 | −0.811 | held |  | 2, 2, 2 |
| F 24 | 4.128 | 6.250 | −0.808 | held |  | 2, 2, 2 |
| F 25 | 0.221 | 12.225 | −0.602 | held |  | 2, 2, 2 |
| F 26 | 2.502 | 3.893 | −0.496 | held |  | 2, 2, 2 |
| F 27 | 2.937 | 12.159 | −0.114 | held |  | 2, 2, 2 |
| F 28 | 0.158 | 8.445 | −0.011 | held |  | 2, 2, 2 |
| F 29 | 5.443 | 3.944 | 0.011 | held |  | 2, 2, 2 |
| F 30 | 2.663 | 0.231 | 0.114 | held |  | 2, 2, 2 |
| F 31 | 3.099 | 8.497 | 0.496 | held |  | 2, 2, 2 |
| F 32 | 5.380 | 0.165 | 0.602 | held |  | 2, 2, 2 |
| F 33 | 1.472 | 6.140 | 0.808 | held |  | 2, 2, 2 |
| F 34 | 1.332 | 14.453 | 0.811 | held |  | 2, 2, 2 |
| F 35 | 1.211 | 10.522 | 1.451 | held |  | 2, 2, 2 |
| F 36 | 1.520 | 2.215 | 1.514 | held |  | 2, 2, 2 |
| F 37 | 5.275 | 12.678 | 2.099 | held |  | 2, 2, 2 |
| F 38 | 3.110 | 4.419 | 2.231 | held |  | 2, 2, 2 |
| F 39 | 3.303 | 15.236 | 2.403 | 0.179 | −0.104 | 2, 2, 2 |
| F 40 | 4.988 | 6.920 | 2.402 | 0.212 | −0.168 | 2, 2, 2 |
| F 41 | 2.457 | 12.673 | 2.709 | 0.049 | +0.041 | 2, 2, 2 |
| F 42 | 0.284 | 4.463 | 2.808 | 0.075 | +0.061 | 2, 2, 2 |
| F 43 | 5.383 | 0.924 | 3.214 | 0.140 | −0.024 | 2, 2, 2 |
| F 44 | 3.149 | 9.184 | 3.225 | 0.171 | −0.091 | 2, 2, 2 |
| F 45 | 0.641 | 14.815 | 3.432 | 0.163 | +0.019 | 2, 2, 2 |
| F 46 | 2.213 | 6.501 | 3.519 | 0.149 | +0.043 | 2, 2, 2 |
| F 47 | 2.674 | 1.076 | 3.598 | 0.233 | −0.154 | 2, 2, 2 |
| F 48 | 0.165 | 9.316 | 3.733 | 0.206 | −0.152 | 2, 2, 2 |
| F 49 | 4.087 | 3.440 | 4.614 | 0.186 | +0.144 | 2, 2, 2 |
| F 50 | 4.266 | 11.552 | 4.685 | 0.195 | +0.153 | 2, 2, 2 |
| F 51 | 4.345 | 7.393 | 5.073 | 0.216 | −0.100 | 2, 2, 2 |
| F 52 | 4.127 | 15.767 | 5.105 | 0.126 | −0.070 | 2, 2, 2 |
| F 53 | 0.319 | 1.585 | 5.749 | 0.267 | −0.223 | 2, 1, 1 |
| F 54 | 2.451 | 9.551 | 5.795 | 0.467 | −0.302 | 2, 1, 1 |
| F 55 | 3.180 | 1.479 | 6.483 | 0.179 | +0.004 | 2, 1, 1 |
| F 56 | 5.203 | 9.636 | 6.607 | 0.218 | +0.022 | 2, 1, 1 |
| Pr 57 | 1.320 | 15.047 | −3.842 | 0.076 | −0.075 | 8, 6, 6 |
| Pr 58 | 4.254 | 4.188 | −2.066 | held |  | 8, 8, 8 |
| Pr 59 | 1.346 | 8.202 | 2.066 | held |  | 8, 8, 8 |
| Pr 60 | 4.245 | 13.816 | 3.842 | 0.076 | −0.075 | 8, 6, 6 |
| Tb 61 | 1.454 | 6.815 | −3.807 | 0.116 | −0.115 | 8, 6, 6 |
| Tb 62 | 4.136 | 12.411 | −2.061 | held |  | 8, 8, 8 |
| Tb 63 | 1.430 | 16.451 | 2.061 | held |  | 8, 8, 8 |
| Tb 64 | 4.146 | 5.574 | 3.807 | 0.116 | −0.115 | 8, 6, 6 |
| Hf 65 | 1.413 | 2.893 | −5.011 | 0.098 | +0.072 | 6, 6, 6 |
| Hf 66 | 1.356 | 11.012 | −4.920 | 0.116 | +0.103 | 6, 6, 6 |
| Hf 67 | 4.179 | 8.213 | −1.167 | held |  | 6, 6, 6 |
| Hf 68 | 4.224 | 16.392 | −1.044 | held |  | 6, 6, 6 |
| Hf 69 | 1.341 | 12.471 | 1.044 | held |  | 6, 6, 6 |
| Hf 70 | 1.421 | 4.177 | 1.167 | held |  | 6, 6, 6 |
| Hf 71 | 4.245 | 1.378 | 4.920 | 0.116 | +0.103 | 6, 6, 6 |
| Hf 72 | 4.187 | 9.497 | 5.011 | 0.098 | +0.072 | 6, 6, 6 |

These are the cut slab's bonds that have an atom within 2 Å of the outermost ones, with the same pairs of atoms after relaxing.

| Bond | Count | Mean and range as cut (Å) | Relaxed (Å) |
| --- | --- | --- | --- |
| Hf–F | 24 | 1.999 (1.99 to 2.01) | 2.025 (1.89 to 2.11) |
| Pr–F | 4 | 2.411 (2.40 to 2.42) | 2.372 (2.33 to 2.42) |
| Tb–F | 4 | 2.332 (2.30 to 2.36) | 2.254 (2.22 to 2.28) |

No surface stress is taken from this slab, since a held atom is under more than 0.5 eV/Å or has lost a neighbour.

By Tersoff and Hamann's rule, an STM's current follows the density of the states between the Fermi level and the bias, at the tip. The tip is set to follow the density that those states have on average 2.5 Å above the outermost atom, or 8 times their largest near 5 Å if that is more. From VASP's partial densities the program returned:

| States | Window on the slab's zero (eV) | Levels in it | Density followed (e/Å³) | Lowest and highest tip (Å) | Corrugation (Å) |
| --- | --- | --- | --- | --- | --- |
| empty | 0.51 to 1.02 | 26 | 1.64e−05 | 0.67 and 3.19 | at least 2.52 |

The tip is kept between −2.0 and 5 Å. An image that rests on few levels depends on the k-mesh. A crystal with a gap would have to be doped, or be a thin film on a conductor, to be imaged.

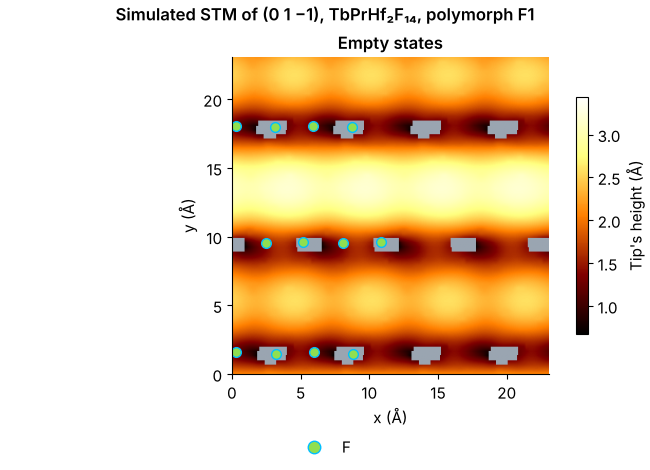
The (0 1 −1) slab's upper side in a simulated constant-current STM, from its empty states within 0.5 eV of the gap. Heights are from the outermost atom, and the atoms within 1.2 Å of that are marked in the left half. In the grey areas the tip came within 1.5 Å of an atom, or within 0.15 Å of its lowest allowed height, before it reached that current, and gaps of under about 1 Å between such areas are grey too.

#### The (1 0 −1) face

The slab has 72 atoms in 2 repeats of the crystal, and as cut is 11.7 Å thick between its outermost atoms, with 15.6 Å of vacuum. Its surface cell is 9.097 by 12.660 Å at 74.8°, with an area of 111.13 Å², and its k-mesh is 2×1×1. The cut breaks 6 Pr–F bonds and 6 Tb–F bonds in each surface cell. For speed the projectors are applied in real space, here and in the crystal's run. A symmetry turns one side into the other, so the slab has no dipole. The 32 atoms nearest the middle are held.

The crystal itself is calculated first, in a cell with the same surface vectors and a 2×1×3 mesh, so that errors of the mesh cancel. VASP printed:

```
  FREE ENERGIE OF THE ION-ELECTRON SYSTEM (eV)
  ---------------------------------------------------
  free  energy   TOTEN  =      -542.65132905 eV

  energy  without entropy=     -542.65132905  energy(sigma->0) =     -542.65132905

 POSITION                                       TOTAL-FORCE (eV/Angst)
 -----------------------------------------------------------------------------------
      1.45636      3.31582      3.97210        -0.001914      0.000378      0.001213
      2.59389      4.11871      1.25848        -0.000745     -0.000435     -0.000518
      3.98182      2.42158      3.04651        -0.001823     -0.000845      0.000487
      4.36483      6.87840      2.04113        -0.000837      0.000212     -0.001127
      8.91603      9.72026      0.24974         0.000007     -0.000160     -0.000834
      4.73482      7.79779      4.75191         0.000941     -0.000896      0.000193
      1.74759      1.61287      1.62485         0.000186     -0.000900     -0.001948
      5.56539      9.28989      2.54604        -0.000272      0.000952      0.001121
      8.44415     12.39429      1.21809         0.001823      0.000845     -0.000487
      6.16627     10.99154      0.47085        -0.000503     -0.000115      0.000658
      6.25970      3.82432      3.79375         0.000503      0.000115     -0.000658
      6.46594     11.98109      3.27089        -0.000109     -0.000312      0.000420
      5.96003      2.83478      0.99371         0.000109      0.000312     -0.000420
      3.88171     12.79990      3.95613        -0.003835      0.000595      0.002644
      8.06114      7.93746      2.22347         0.000837     -0.000212      0.001127
      9.83209     10.69715      3.00612         0.000745      0.000435      0.000518
     10.24222      7.33252      0.63507         0.000452      0.000345     -0.001048
     10.96961     11.50005      0.29250         0.001914     -0.000378     -0.001213
      3.50994      5.09561      4.01486        -0.000007      0.000160      0.000834
     10.67838     13.20300      2.63975        -0.000186      0.000900      0.001948
      7.70007      9.61741      4.50380        -0.000941      0.000896     -0.000193
      8.54426      2.01597      0.30847         0.003835     -0.000595     -0.002644
      2.18375      7.48334      3.62953        -0.000452     -0.000345      0.001048
      9.49465      5.60345      2.79053         0.001820      0.000262     -0.000255
      2.93132      9.21242      1.47407        -0.001820     -0.000262      0.000255
      9.12031      4.63629      0.23219         0.000766      0.000558     -0.000591
      3.30566     10.17957      4.03241        -0.000766     -0.000558      0.000591
      6.86058      5.52598      1.71856         0.000272     -0.000952     -0.001121
      7.71793     10.29372      2.17115        -0.000947      0.000359      0.001717
      4.70804      4.52214      2.09345         0.000947     -0.000359     -0.001717
      1.50112      5.52717      4.75892        -0.000615     -0.001304     -0.000018
     10.93376     11.88802      4.49679         0.000615      0.001304      0.000018
      6.83834      1.05878      0.69890         0.001322      0.001858     -0.000587
      5.58763     13.75708      3.56570        -0.001322     -0.001858      0.000587
      3.83055      8.48627      3.11381        -0.000859     -0.001241      0.001705
      8.59543      6.32959      1.15079         0.000859      0.001241     -0.001705
 -----------------------------------------------------------------------------------
    total drift:                               -0.001819     -0.001225      0.000188
```

Its 36 atoms have −542.6513 eV, or −15.07365 eV each, and its largest force is 0.005 eV/Å. Those leftover forces are taken off the slab's, and the work that they do is added back to its energy, so that only the face moves the atoms.

The slab's point 1:

```
       N       E                     dE             d eps       ncg     rms          rms(c)
DAV:   1    -0.107449603959E+04   -0.10745E+04   -0.22863E+01  1856   0.147E+01    0.112E+02
DAV:   2    -0.107394592731E+04    0.55011E+00   -0.19112E+00  2216   0.591E+00    0.926E+01
DAV:   3    -0.107460754683E+04   -0.66162E+00   -0.10215E+01  2160   0.116E+01    0.944E+00
DAV:   4    -0.107374080139E+04    0.86675E+00   -0.21272E+00  2192   0.608E+00    0.522E+00
DAV:   5    -0.107362423727E+04    0.11656E+00   -0.98108E-01  2144   0.342E+00    0.753E+00
DAV:   6    -0.107362934798E+04   -0.51107E-02   -0.56560E-02  2112   0.887E-01    0.347E+00
DAV:   7    -0.107363085545E+04   -0.15075E-02   -0.74856E-03  2560   0.294E-01    0.254E+00
DAV:   8    -0.107362874596E+04    0.21095E-02   -0.12057E-02  2176   0.489E-01    0.130E+00
DAV:   9    -0.107362891915E+04   -0.17319E-03   -0.13091E-03  2040   0.193E-01    0.317E-01
DAV:  10    -0.107362893732E+04   -0.18165E-04   -0.58260E-04  2024   0.122E-01    0.205E-01
DAV:  11    -0.107362892302E+04    0.14295E-04   -0.12439E-04  1560   0.466E-02
   1 F= -.10736289E+04 E0= -.10736289E+04  d E =-.771060E-18

  FREE ENERGIE OF THE ION-ELECTRON SYSTEM (eV)
  ---------------------------------------------------
  free  energy   TOTEN  =     -1073.62892302 eV

  energy  without entropy=    -1073.62892302  energy(sigma->0) =    -1073.62892302

 POSITION                                       TOTAL-FORCE (eV/Angst)
 -----------------------------------------------------------------------------------
      6.06334      1.06502      7.81995         0.167442      0.053612      0.309678
      2.05621      2.43073      6.97298        -0.176517      0.076432      0.506049
      7.92941      7.17118      8.44482         0.118881     -0.119163      0.312269
      9.13966      4.56827      8.98660        -0.007805     -0.011715      0.099851
     10.87759     11.39000      9.35674        -0.065701      0.155221      0.115833
      8.54484      1.82116      9.08807        -0.040679     -0.015005      0.097922
     10.59322      6.77248      9.50292        -0.117499     -0.057494      0.116591
      5.92976      2.75775     10.00440         0.000631     -0.029502      0.045772
      8.32674     12.18226     10.11890         0.057838      0.097118      0.055983
      2.97949      4.02090      9.75829         0.008733     -0.102092      0.056589
      3.05309      9.07840     10.45194         0.064545     -0.028454      0.214684
      1.81310      1.55635     10.56132         0.005812      0.023647      0.123105
      6.97050      5.47187     10.50454         0.015745     -0.016918      0.058220
      4.55268      6.82475     11.13345        -0.029690      0.037718      0.066499
      8.36007      8.07346     10.95989         0.020462     -0.049892      0.057683
      5.56539      9.28989     11.52339         0.976744      0.474590     -0.109952
      7.35828      0.98646     11.61710        -0.262310     -0.117554     -0.307740
      9.49465      5.60345     11.76788        -0.125663     -0.071841     -0.174332
      9.83209     10.69715     11.98347        -0.250627     -0.139160      0.075313
      3.98182      2.42158     12.02386        -0.189645      0.110624     -0.004857
      6.46594     11.98109     12.24824         0.018893     -0.180083     -0.030640
      2.18375      7.48334     12.60688         0.021356     -0.204918      0.209023
      6.25970      3.82432     12.77111         0.157520     -0.003092      0.290957
      0.56161      0.58336     12.93348         0.334258      0.195316     -0.100672
      1.45636      3.31582     12.94945         0.079278     -0.266649     -0.284378
      3.50994      5.09561     12.99221         0.253329     -0.222958     -0.300256
      3.30566     10.17957     13.00977         0.072788      0.088683      0.182075
      7.70007      9.61741     13.48115        -0.595904      0.322970     -0.886522
      4.73482      7.79779     13.72926         0.595904     -0.322970      0.886522
      9.12922      7.23562     14.20064        -0.072788     -0.088683     -0.182075
      5.60485      0.10305     14.21820        -0.253329      0.222958      0.300256
      7.65843      1.88284     14.26096        -0.079278      0.266649      0.284378
      8.55318      4.61530     14.27693        -0.334258     -0.195316      0.100672
      2.85509      1.37434     14.43930        -0.157520      0.003092     -0.290957
     10.25113      9.93185     14.60353        -0.021356      0.204918     -0.209023
      5.96894      5.43411     14.96217        -0.018893      0.180083      0.030640
      5.13297      2.77708     15.18655         0.189645     -0.110624      0.004857
      2.60280      6.71804     15.22693         0.250627      0.139160     -0.075313
     12.03719     11.81175     15.44252         0.125663      0.071841      0.174332
      1.75651      4.21220     15.59331         0.262310      0.117554      0.307740
      6.86949      8.12531     15.68701        -0.976744     -0.474590      0.109952
      4.07481      9.34173     16.25052        -0.020462      0.049892     -0.057683
      7.88220     10.59044     16.07696         0.029690     -0.037718     -0.066499
      5.46438     11.94333     16.70587        -0.015745      0.016918     -0.058220
      7.30169      3.64231     16.64909        -0.005812     -0.023647     -0.123105
      9.38179      8.33679     16.75847        -0.064545      0.028454     -0.214684
      6.13530      1.17776     17.45211        -0.008733      0.102092     -0.056589
      4.10815      5.23294     17.09151        -0.057838     -0.097118     -0.055983
      3.18503      2.44091     17.20601        -0.000631      0.029502     -0.045772
     10.93862     10.64271     17.70749         0.117499      0.057494     -0.116591
      9.66691      3.37750     18.12234         0.040679      0.015005     -0.097922
     10.65426      6.02520     17.85366         0.065701     -0.155221     -0.115833
      9.07209      0.63039     18.22381         0.007805      0.011715     -0.099851
      4.50547     10.24402     18.76559        -0.118881      0.119163     -0.312269
      7.05858      2.76793     20.23743         0.176517     -0.076432     -0.506049
      3.05145      4.13364     19.39046        -0.167442     -0.053612     -0.309678
      4.83028      4.52741     11.07388         0.037722      0.039822     -0.004918
      7.74690     10.26601     11.28372         0.044679     -0.038018     -0.061645
      4.68798      7.14919     15.92669        -0.044679      0.038018      0.061645
      4.28451      0.67125     16.13653        -0.037722     -0.039822      0.004918
      1.38922      2.87206      8.80325         0.004358      0.016346     -0.423575
     10.93376     11.88802     13.47414         0.269832     -0.131531     -0.029320
     10.59808      5.52717     13.73627        -0.269832      0.131531      0.029320
      7.72557      2.32661     18.40716        -0.004358     -0.016346      0.423575
      6.77995      0.90362      9.58639        -0.045223     -0.004005     -0.335050
      8.78424      6.34713      9.95881        -0.137955      0.059192     -0.352780
      3.83055      8.48627     12.09116        -1.410539      0.248381     -1.980738
      2.26754      1.54055     12.54305        -0.202737      0.137239      0.288328
      6.84725      3.65811     14.66736         0.202737     -0.137239     -0.288328
      8.60434      8.92892     15.11925         1.410539     -0.248381      1.980738
      3.65065     11.06807     17.25160         0.137955     -0.059192      0.352780
      2.33484      4.29504     17.62402         0.045223      0.004005      0.335050
 -----------------------------------------------------------------------------------
    total drift:                               -0.000185     -0.000471      0.000834
```

The slab's point 2:

```
       N       E                     dE             d eps       ncg     rms          rms(c)
DAV:   1    -0.103091945863E+04   -0.10309E+04   -0.92209E+03  2056   0.342E+02    0.472E+01
DAV:   2    -0.107300061197E+04   -0.42081E+02   -0.44006E+02  1992   0.618E+01    0.112E+01
DAV:   3    -0.107432464378E+04   -0.13240E+01   -0.15841E+01  2296   0.134E+01    0.103E+01
DAV:   4    -0.107390751740E+04    0.41713E+00   -0.94202E-01  2200   0.399E+00    0.805E+00
DAV:   5    -0.107371910865E+04    0.18841E+00   -0.83302E-01  2184   0.405E+00    0.371E+00
DAV:   6    -0.107376188774E+04   -0.42779E-01   -0.29989E-01  2088   0.197E+00    0.175E+00
DAV:   7    -0.107376399486E+04   -0.21071E-02   -0.13319E-01  2288   0.199E+00    0.778E-01
DAV:   8    -0.107377097253E+04   -0.69777E-02   -0.29890E-02  2208   0.537E-01    0.772E-01
DAV:   9    -0.107377122210E+04   -0.24957E-03   -0.89620E-03  2296   0.486E-01    0.296E-01
DAV:  10    -0.107377347831E+04   -0.22562E-02   -0.21576E-03  2160   0.184E-01    0.736E-02
DAV:  11    -0.107377413197E+04   -0.65367E-03   -0.57137E-04  2128   0.101E-01    0.906E-02
DAV:  12    -0.107377453850E+04   -0.40652E-03   -0.13870E-04  1728   0.500E-02    0.712E-02
DAV:  13    -0.107377590182E+04   -0.13633E-02   -0.31544E-04  1712   0.108E-01    0.253E-02
DAV:  14    -0.107377749222E+04   -0.15904E-02   -0.67909E-04  2096   0.105E-01    0.593E-02
DAV:  15    -0.107377830501E+04   -0.81279E-03   -0.21591E-04  1968   0.483E-02    0.287E-02
DAV:  16    -0.107377891095E+04   -0.60594E-03   -0.43756E-05  1344   0.286E-02    0.205E-02
DAV:  17    -0.107377995430E+04   -0.10433E-02   -0.21977E-04  1824   0.415E-02    0.150E-02
DAV:  18    -0.107378030041E+04   -0.34611E-03   -0.48063E-05  1392   0.302E-02    0.148E-02
DAV:  19    -0.107378047594E+04   -0.17554E-03   -0.19388E-05  1208   0.214E-02    0.199E-02
DAV:  20    -0.107378072329E+04   -0.24735E-03   -0.30464E-05  1320   0.204E-02    0.180E-02
DAV:  21    -0.107378078397E+04   -0.60680E-04   -0.12627E-05  1208   0.180E-02    0.150E-02
DAV:  22    -0.107378085108E+04   -0.67107E-04   -0.11661E-05  1144   0.137E-02    0.755E-03
DAV:  23    -0.107378085805E+04   -0.69719E-05   -0.10710E-05  1248   0.147E-02
   1 F= -.10737809E+04 E0= -.10737809E+04  d E =-.178559E-30

  FREE ENERGIE OF THE ION-ELECTRON SYSTEM (eV)
  ---------------------------------------------------
  free  energy   TOTEN  =     -1073.78085805 eV

  energy  without entropy=    -1073.78085805  energy(sigma->0) =    -1073.78085805
```

The slab's point 3:

```
       N       E                     dE             d eps       ncg     rms          rms(c)
DAV:   1    -0.104442823753E+04   -0.10444E+04   -0.51948E+03  1952   0.227E+02    0.353E+01
DAV:   2    -0.107337250858E+04   -0.28944E+02   -0.29769E+02  1972   0.477E+01    0.698E+00
DAV:   3    -0.107428332342E+04   -0.91081E+00   -0.11357E+01  2136   0.109E+01    0.801E+00
DAV:   4    -0.107401941854E+04    0.26390E+00   -0.66414E-01  2312   0.330E+00    0.712E+00
DAV:   5    -0.107388207252E+04    0.13735E+00   -0.23423E-01  2256   0.199E+00    0.472E+00
DAV:   6    -0.107381122336E+04    0.70849E-01   -0.51339E-01  2336   0.335E+00    0.105E+00
DAV:   7    -0.107382515571E+04   -0.13932E-01   -0.10528E-01  2240   0.107E+00    0.991E-01
DAV:   8    -0.107382172356E+04    0.34322E-02   -0.18284E-02  2240   0.537E-01    0.487E-01
DAV:   9    -0.107382325909E+04   -0.15355E-02   -0.20543E-03  2096   0.138E-01    0.374E-01
DAV:  10    -0.107382622006E+04   -0.29610E-02   -0.43289E-03  2176   0.301E-01    0.127E-01
DAV:  11    -0.107382672594E+04   -0.50589E-03   -0.67737E-04  2080   0.846E-02    0.126E-01
DAV:  12    -0.107382715783E+04   -0.43189E-03   -0.51674E-05  1320   0.310E-02    0.798E-02
DAV:  13    -0.107382826097E+04   -0.11031E-02   -0.25294E-04  1728   0.516E-02    0.383E-02
DAV:  14    -0.107382894964E+04   -0.68867E-03   -0.79644E-05  1472   0.385E-02    0.335E-02
DAV:  15    -0.107382968135E+04   -0.73171E-03   -0.16252E-04  1720   0.346E-02    0.348E-02
DAV:  16    -0.107382984304E+04   -0.16169E-03   -0.23670E-05  1272   0.262E-02    0.330E-02
DAV:  17    -0.107383026303E+04   -0.42000E-03   -0.53207E-05  1224   0.252E-02    0.872E-03
DAV:  18    -0.107383041723E+04   -0.15419E-03   -0.39023E-05  1344   0.208E-02    0.165E-02
DAV:  19    -0.107383047260E+04   -0.55376E-04   -0.10323E-05  1216   0.166E-02    0.149E-02
DAV:  20    -0.107383057067E+04   -0.98068E-04   -0.13420E-05  1152   0.136E-02    0.417E-03
DAV:  21    -0.107383061555E+04   -0.44881E-04   -0.11164E-05  1232   0.162E-02    0.759E-03
DAV:  22    -0.107383063851E+04   -0.22961E-04   -0.70163E-06  1184   0.132E-02    0.403E-03
DAV:  23    -0.107383065805E+04   -0.19534E-04   -0.58490E-06  1104   0.106E-02
   1 F= -.10738307E+04 E0= -.10738307E+04  d E =-.609138E-24

  FREE ENERGIE OF THE ION-ELECTRON SYSTEM (eV)
  ---------------------------------------------------
  free  energy   TOTEN  =     -1073.83065805 eV

  energy  without entropy=    -1073.83065805  energy(sigma->0) =    -1073.83065805
```

The slab's point 4:

```
       N       E                     dE             d eps       ncg     rms          rms(c)
DAV:   1    -0.104234528371E+04   -0.10423E+04   -0.61505E+03  1952   0.272E+02    0.419E+01
DAV:   2    -0.107345027004E+04   -0.31105E+02   -0.32214E+02  1916   0.574E+01    0.681E+00
DAV:   3    -0.107427251001E+04   -0.82224E+00   -0.10125E+01  2216   0.113E+01    0.862E+00
DAV:   4    -0.107401318371E+04    0.25933E+00   -0.67812E-01  2352   0.350E+00    0.753E+00
DAV:   5    -0.107392078166E+04    0.92402E-01   -0.21183E-01  2208   0.195E+00    0.496E+00
DAV:   6    -0.107388134467E+04    0.39437E-01   -0.21897E-01  2200   0.215E+00    0.150E+00
DAV:   7    -0.107390442993E+04   -0.23085E-01   -0.97602E-02  2112   0.933E-01    0.766E-01
DAV:   8    -0.107390456757E+04   -0.13764E-03   -0.14825E-02  2280   0.599E-01    0.471E-01
DAV:   9    -0.107390657480E+04   -0.20072E-02   -0.18029E-03  2128   0.150E-01    0.435E-01
DAV:  10    -0.107390858733E+04   -0.20125E-02   -0.37764E-03  2328   0.369E-01    0.691E-02
DAV:  11    -0.107390889953E+04   -0.31219E-03   -0.10478E-03  2080   0.103E-01    0.694E-02
DAV:  12    -0.107390915032E+04   -0.25080E-03   -0.47461E-05  1320   0.256E-02    0.549E-02
DAV:  13    -0.107391027102E+04   -0.11207E-02   -0.14176E-04  1528   0.688E-02    0.255E-02
DAV:  14    -0.107391145163E+04   -0.11806E-02   -0.31531E-04  1920   0.679E-02    0.256E-02
DAV:  15    -0.107391185839E+04   -0.40676E-03   -0.10579E-04  1672   0.408E-02    0.165E-02
DAV:  16    -0.107391216957E+04   -0.31119E-03   -0.39734E-05  1312   0.243E-02    0.119E-02
DAV:  17    -0.107391251742E+04   -0.34785E-03   -0.61351E-05  1440   0.298E-02    0.103E-02
DAV:  18    -0.107391284336E+04   -0.32594E-03   -0.77707E-05  1584   0.250E-02    0.853E-03
DAV:  19    -0.107391292514E+04   -0.81778E-04   -0.16512E-05  1264   0.185E-02    0.832E-03
DAV:  20    -0.107391298492E+04   -0.59776E-04   -0.15260E-05  1208   0.177E-02    0.964E-03
DAV:  21    -0.107391302043E+04   -0.35514E-04   -0.11658E-05  1216   0.170E-02    0.749E-03
DAV:  22    -0.107391306022E+04   -0.39793E-04   -0.87936E-06  1112   0.119E-02    0.347E-03
DAV:  23    -0.107391308714E+04   -0.26917E-04   -0.74375E-06  1184   0.122E-02    0.470E-03
DAV:  24    -0.107391308718E+04   -0.43387E-07   -0.45874E-06  1088   0.115E-02
   1 F= -.10739131E+04 E0= -.10739131E+04  d E =-.130313E-19

  FREE ENERGIE OF THE ION-ELECTRON SYSTEM (eV)
  ---------------------------------------------------
  free  energy   TOTEN  =     -1073.91308718 eV

  energy  without entropy=    -1073.91308718  energy(sigma->0) =    -1073.91308718
```

The slab's point 5:

```
       N       E                     dE             d eps       ncg     rms          rms(c)
DAV:   1    -0.104335286556E+04   -0.10434E+04   -0.69732E+03  2016   0.293E+02    0.349E+01
DAV:   2    -0.107359453694E+04   -0.30242E+02   -0.32051E+02  1932   0.537E+01    0.700E+00
DAV:   3    -0.107449552875E+04   -0.90099E+00   -0.10694E+01  2184   0.114E+01    0.806E+00
DAV:   4    -0.107426728874E+04    0.22824E+00   -0.62885E-01  2392   0.303E+00    0.733E+00
DAV:   5    -0.107412429733E+04    0.14299E+00   -0.20682E-01  2248   0.208E+00    0.479E+00
DAV:   6    -0.107404671483E+04    0.77582E-01   -0.36721E-01  2240   0.293E+00    0.164E+00
DAV:   7    -0.107406973404E+04   -0.23019E-01   -0.11891E-01  2152   0.111E+00    0.852E-01
DAV:   8    -0.107407081544E+04   -0.10814E-02   -0.22331E-02  2312   0.649E-01    0.420E-01
DAV:   9    -0.107407174391E+04   -0.92848E-03   -0.24540E-03  2216   0.256E-01    0.375E-01
DAV:  10    -0.107407416438E+04   -0.24205E-02   -0.32049E-03  2392   0.336E-01    0.141E-01
DAV:  11    -0.107407533996E+04   -0.11756E-02   -0.77627E-04  2208   0.994E-02    0.102E-01
DAV:  12    -0.107407644091E+04   -0.11009E-02   -0.38758E-04  1944   0.953E-02    0.460E-02
DAV:  13    -0.107407691345E+04   -0.47255E-03   -0.67176E-05  1472   0.435E-02    0.355E-02
DAV:  14    -0.107407845218E+04   -0.15387E-02   -0.25896E-04  1776   0.594E-02    0.249E-02
DAV:  15    -0.107407927534E+04   -0.82316E-03   -0.17778E-04  1896   0.595E-02    0.403E-02
DAV:  16    -0.107407948264E+04   -0.20730E-03   -0.32957E-05  1280   0.270E-02    0.288E-02
DAV:  17    -0.107408009243E+04   -0.60978E-03   -0.80745E-05  1472   0.378E-02    0.259E-02
DAV:  18    -0.107408026647E+04   -0.17404E-03   -0.24059E-05  1280   0.251E-02    0.285E-02
DAV:  19    -0.107408032236E+04   -0.55890E-04   -0.14985E-05  1232   0.190E-02    0.167E-02
DAV:  20    -0.107408046397E+04   -0.14161E-03   -0.16098E-05  1192   0.176E-02    0.507E-03
DAV:  21    -0.107408054120E+04   -0.77225E-04   -0.13678E-05  1232   0.194E-02    0.331E-03
DAV:  22    -0.107408059851E+04   -0.57319E-04   -0.93047E-06  1168   0.114E-02    0.253E-03
DAV:  23    -0.107408061476E+04   -0.16245E-04   -0.68115E-06  1160   0.142E-02
   1 F= -.10740806E+04 E0= -.10740806E+04  d E =-.132533E-15

  FREE ENERGIE OF THE ION-ELECTRON SYSTEM (eV)
  ---------------------------------------------------
  free  energy   TOTEN  =     -1074.08061476 eV

  energy  without entropy=    -1074.08061476  energy(sigma->0) =    -1074.08061476
```

The slab's point 6:

```
       N       E                     dE             d eps       ncg     rms          rms(c)
DAV:   1    -0.103685012201E+04   -0.10369E+04   -0.83753E+03  2016   0.323E+02    0.385E+01
DAV:   2    -0.107376492117E+04   -0.36915E+02   -0.38619E+02  1992   0.579E+01    0.770E+00
DAV:   3    -0.107482446102E+04   -0.10595E+01   -0.13238E+01  2200   0.127E+01    0.870E+00
DAV:   4    -0.107451855102E+04    0.30591E+00   -0.75839E-01  2416   0.339E+00    0.797E+00
DAV:   5    -0.107438564006E+04    0.13291E+00   -0.19296E-01  2280   0.189E+00    0.559E+00
DAV:   6    -0.107427539001E+04    0.11025E+00   -0.39096E-01  2232   0.316E+00    0.204E+00
DAV:   7    -0.107430512304E+04   -0.29733E-01   -0.17443E-01  2088   0.133E+00    0.125E+00
DAV:   8    -0.107430745117E+04   -0.23281E-02   -0.38086E-02  2392   0.107E+00    0.528E-01
DAV:   9    -0.107430858965E+04   -0.11385E-02   -0.60719E-03  2208   0.402E-01    0.376E-01
DAV:  10    -0.107431001904E+04   -0.14294E-02   -0.18183E-03  2360   0.202E-01    0.336E-01
DAV:  11    -0.107431105388E+04   -0.10348E-02   -0.22724E-03  2224   0.278E-01    0.128E-01
DAV:  12    -0.107431288572E+04   -0.18318E-02   -0.93811E-04  2200   0.113E-01    0.506E-02
DAV:  13    -0.107431312906E+04   -0.24333E-03   -0.17101E-04  1960   0.561E-02    0.628E-02
DAV:  14    -0.107431339719E+04   -0.26813E-03   -0.23210E-05  1104   0.225E-02    0.501E-02
DAV:  15    -0.107431487434E+04   -0.14772E-02   -0.26331E-04  1720   0.615E-02    0.237E-02
DAV:  16    -0.107431544971E+04   -0.57537E-03   -0.13531E-04  1704   0.485E-02    0.269E-02
DAV:  17    -0.107431584812E+04   -0.39841E-03   -0.80912E-05  1592   0.338E-02    0.173E-02
DAV:  18    -0.107431608152E+04   -0.23340E-03   -0.47515E-05  1408   0.355E-02    0.103E-02
DAV:  19    -0.107431618578E+04   -0.10426E-03   -0.35353E-05  1328   0.186E-02    0.134E-02
DAV:  20    -0.107431629049E+04   -0.10471E-03   -0.16725E-05  1224   0.186E-02    0.630E-03
DAV:  21    -0.107431632383E+04   -0.33350E-04   -0.20143E-05  1264   0.156E-02    0.499E-03
DAV:  22    -0.107431635005E+04   -0.26220E-04   -0.92789E-06  1192   0.189E-02    0.370E-03
DAV:  23    -0.107431637986E+04   -0.29809E-04   -0.99739E-06  1152   0.900E-03    0.365E-03
DAV:  24    -0.107431638218E+04   -0.23199E-05   -0.49172E-06  1184   0.125E-02
   1 F= -.10743164E+04 E0= -.10743164E+04  d E =-.107547E-11

  FREE ENERGIE OF THE ION-ELECTRON SYSTEM (eV)
  ---------------------------------------------------
  free  energy   TOTEN  =     -1074.31638218 eV

  energy  without entropy=    -1074.31638218  energy(sigma->0) =    -1074.31638218
```

The slab's point 7, which is its lowest:

```
       N       E                     dE             d eps       ncg     rms          rms(c)
DAV:   1    -0.106205972412E+04   -0.10621E+04   -0.22384E+03  1792   0.174E+02    0.305E+01
DAV:   2    -0.107407451762E+04   -0.12015E+02   -0.12402E+02  1856   0.465E+01    0.525E+00
DAV:   3    -0.107452142206E+04   -0.44690E+00   -0.46765E+00  2224   0.696E+00    0.628E+00
DAV:   4    -0.107445530314E+04    0.66119E-01   -0.20217E-01  2296   0.164E+00    0.569E+00
DAV:   5    -0.107439445676E+04    0.60846E-01   -0.17251E-01  2200   0.215E+00    0.325E+00
DAV:   6    -0.107440346320E+04   -0.90064E-02   -0.13643E-01  2080   0.144E+00    0.115E+00
DAV:   7    -0.107440397138E+04   -0.50818E-03   -0.35597E-02  2328   0.126E+00    0.573E-01
DAV:   8    -0.107440599955E+04   -0.20282E-02   -0.82127E-03  2000   0.269E-01    0.272E-01
DAV:   9    -0.107440685090E+04   -0.85136E-03   -0.12695E-03  2432   0.209E-01    0.110E-01
DAV:  10    -0.107440729295E+04   -0.44204E-03   -0.46371E-04  2256   0.106E-01    0.439E-02
DAV:  11    -0.107440748943E+04   -0.19648E-03   -0.16760E-04  1960   0.608E-02    0.356E-02
DAV:  12    -0.107440751659E+04   -0.27164E-04   -0.16994E-05  1104   0.191E-02    0.327E-02
DAV:  13    -0.107440769928E+04   -0.18269E-03   -0.99666E-06  1080   0.271E-02    0.258E-02
DAV:  14    -0.107440805859E+04   -0.35931E-03   -0.10372E-04  1696   0.379E-02    0.217E-02
DAV:  15    -0.107440812658E+04   -0.67995E-04   -0.20249E-05  1264   0.251E-02    0.124E-02
DAV:  16    -0.107440817844E+04   -0.51855E-04   -0.10068E-05  1168   0.168E-02    0.508E-03
DAV:  17    -0.107440824550E+04   -0.67065E-04   -0.21293E-05  1280   0.133E-02    0.612E-03
DAV:  18    -0.107440830094E+04   -0.55440E-04   -0.63468E-06  1232   0.147E-02    0.423E-03
DAV:  19    -0.107440835007E+04   -0.49134E-04   -0.10939E-05  1192   0.119E-02    0.266E-03
DAV:  20    -0.107440835911E+04   -0.90305E-05   -0.63198E-06  1192   0.130E-02
   1 F= -.10744084E+04 E0= -.10744084E+04  d E =-.700842E-11

  FREE ENERGIE OF THE ION-ELECTRON SYSTEM (eV)
  ---------------------------------------------------
  free  energy   TOTEN  =     -1074.40835911 eV

  energy  without entropy=    -1074.40835911  energy(sigma->0) =    -1074.40835911

 POSITION                                       TOTAL-FORCE (eV/Angst)
 -----------------------------------------------------------------------------------
      6.01322      1.17980      7.86586         0.025886      0.008449     -0.020780
      1.84937      2.88799      7.24116        -0.017465     -0.009122     -0.013389
      7.67698      8.32159      9.55809        -0.001594      0.003355      0.003209
      8.86904      4.95848      9.14958         0.007982      0.005782     -0.005976
     10.94113     11.52331      9.32852         0.000018      0.004223     -0.010327
      8.39975      2.03791      9.21224        -0.001225     -0.002816      0.005406
     10.24436      7.14617      9.37707        -0.016777      0.003519      0.005926
      5.88753      2.82579     10.05113        -0.001682     -0.007827     -0.007967
      8.32209     12.18178     10.17852         0.004586     -0.003440      0.001408
      2.79976      4.23734     10.00159         0.025589      0.016030      0.023813
      3.00611      9.12446     10.49569        -0.001145      0.000146      0.002216
      1.71312      1.72554     10.60463        -0.001548      0.005531      0.002084
      6.85014      5.76365     10.60024        -0.021187      0.004831     -0.006587
      4.44572      6.83754     11.06841        -0.000483      0.000562     -0.002235
      8.69920      8.03606     11.75316         0.000145      0.014099      0.000827
      5.56539      9.28989     11.52339         0.877712      0.325562     -0.092325
      7.35828      0.98646     11.61710        -0.284816     -0.026832     -0.064499
      9.49465      5.60345     11.76788        -0.093000     -0.198651     -0.363659
      9.83209     10.69715     11.98347        -0.232248     -0.009743      0.063837
      3.98182      2.42158     12.02386        -0.175200      0.120353      0.015256
      6.46594     11.98109     12.24824         0.064861     -0.218874     -0.236780
      2.18375      7.48334     12.60688         0.026100     -0.362846      0.205211
      6.25970      3.82432     12.77111         0.217101     -0.012419      0.145400
      0.56161      0.58336     12.93348         0.258199      0.155125      0.002123
      1.45636      3.31582     12.94945         0.018392     -0.070628     -0.168846
      3.50994      5.09561     12.99221         0.171389     -0.189154     -0.124940
      3.30566     10.17957     13.00977         0.000315      0.269551      0.010566
      7.70007      9.61741     13.48115        -0.731323      0.567956     -0.590820
      4.73482      7.79779     13.72926         0.731323     -0.567956      0.590820
      9.12922      7.23562     14.20064        -0.000315     -0.269551     -0.010566
      5.60485      0.10305     14.21820        -0.171389      0.189154      0.124940
      7.65843      1.88284     14.26096        -0.018392      0.070628      0.168846
      8.55318      4.61530     14.27693        -0.258199     -0.155125     -0.002123
      2.85509      1.37434     14.43930        -0.217101      0.012419     -0.145400
     10.25113      9.93185     14.60353        -0.026100      0.362846     -0.205211
      5.96894      5.43411     14.96217        -0.064861      0.218874      0.236780
      5.13297      2.77708     15.18655         0.175200     -0.120353     -0.015256
      2.60280      6.71804     15.22693         0.232248      0.009743     -0.063837
     12.03719     11.81175     15.44252         0.093000      0.198651      0.363659
      1.75651      4.21220     15.59331         0.284816      0.026832      0.064499
      6.86949      8.12531     15.68701        -0.877712     -0.325562      0.092325
      3.73568      9.37913     15.45724        -0.000145     -0.014099     -0.000827
      7.98916     10.57765     16.14200         0.000483     -0.000562      0.002235
      5.58474     11.65155     16.61017         0.021187     -0.004831      0.006587
      7.40166      3.47312     16.60577         0.001548     -0.005531     -0.002084
      9.42877      8.29074     16.71472         0.001145     -0.000146     -0.002216
      6.31503      0.96132     17.20881        -0.025589     -0.016030     -0.023813
      4.11279      5.23341     17.03188        -0.004586      0.003440     -0.001408
      3.22726      2.37287     17.15928         0.001682      0.007827      0.007967
     11.28748     10.26902     17.83334         0.016777     -0.003519     -0.005926
      9.81200      3.16075     17.99817         0.001225      0.002816     -0.005406
     10.59072      5.89189     17.88189        -0.000018     -0.004223      0.010327
      0.24574      0.24018     18.06083        -0.007982     -0.005782      0.005976
      4.75790      9.09361     17.65232         0.001594     -0.003355     -0.003209
      7.26541      2.31067     19.96925         0.017465      0.009122      0.013389
      3.10157      4.01886     19.34455        -0.025886     -0.008449      0.020780
      4.79443      4.55648     11.12717        -0.002249      0.011097      0.008741
      7.76518     10.15513     11.23242        -0.004726     -0.000107      0.014705
      4.66970      7.26006     15.97799         0.004726      0.000107     -0.014705
      4.32036      0.64218     16.08324         0.002249     -0.011097     -0.008741
      1.12424      3.23864      9.04102        -0.005238      0.001381      0.031528
     10.93376     11.88802     13.47414         0.099675     -0.362155     -0.618573
     10.59808      5.52717     13.73627        -0.099675      0.362155      0.618573
      7.99055      1.96003     18.16939         0.005238     -0.001381     -0.031528
      6.71082      0.95132      9.62317         0.004943      0.006999      0.010341
      8.64551      6.68734     10.28812         0.011080      0.007947      0.002159
      3.83055      8.48627     12.09116        -1.407599      0.532922     -1.373651
      2.26754      1.54055     12.54305        -0.043996     -0.250730     -0.010150
      6.84725      3.65811     14.66736         0.043996      0.250730      0.010150
      8.60434      8.92892     15.11925         1.407599     -0.532922      1.373651
      3.78938     10.72786     16.92229        -0.011080     -0.007947     -0.002159
      2.40397      4.24735     17.58724        -0.004943     -0.006999     -0.010341
 -----------------------------------------------------------------------------------
    total drift:                               -0.000656     -0.001644      0.000511
```

The whole job in r²SCAN+rVV10, with the crystal's run, took 187 minutes on a machine with 16 CPU cores. For each point the relaxation's driver returned the following. Its force is the largest on a free atom, after the crystal's are taken off.

| Point | Energy (eV) | Work added back (eV) | Largest force (eV/Å) | Surface energy (J/m²) | Expected further fall (J/m²) | Electronic cycles |
| --- | --- | --- | --- | --- | --- | --- |
| 1 | −1073.6289 | 0.0008 | 0.541 | 0.8415 | 0.0110 | 11 |
| 2 | −1073.7809 | −0.0007 | 0.105 | 0.8305 | 0.0038 | 23 |
| 3 | −1073.8307 | −0.0009 | 0.084 | 0.8269 | 0.0064 | 23 |
| 4 | −1073.9131 | −0.0017 | 0.216 | 0.8209 | 0.0120 | 24 |
| 5 | −1074.0806 | −0.0026 | 0.376 | 0.8087 | 0.0189 | 23 |
| 6 | −1074.3164 | −0.0025 | 0.348 | 0.7918 | 0.0062 | 24 |
| 7 | −1074.4084 | −0.0027 | 0.039 | 0.7851 | 0.0018 | 20 |

At the lowest point, γ = (E_slab + W − N e_crystal)/2A = (−1074.4084 + (−0.0027) − 72 × (−15.07365))/(2 × 111.13) = 0.04900 eV/Å², or 0.785 J/m². PET-OMat gave 0.712. The largest force on a held atom is 2.04 eV/Å. The relaxation ends here, since the forces on free atoms are under 0.04 eV/Å.

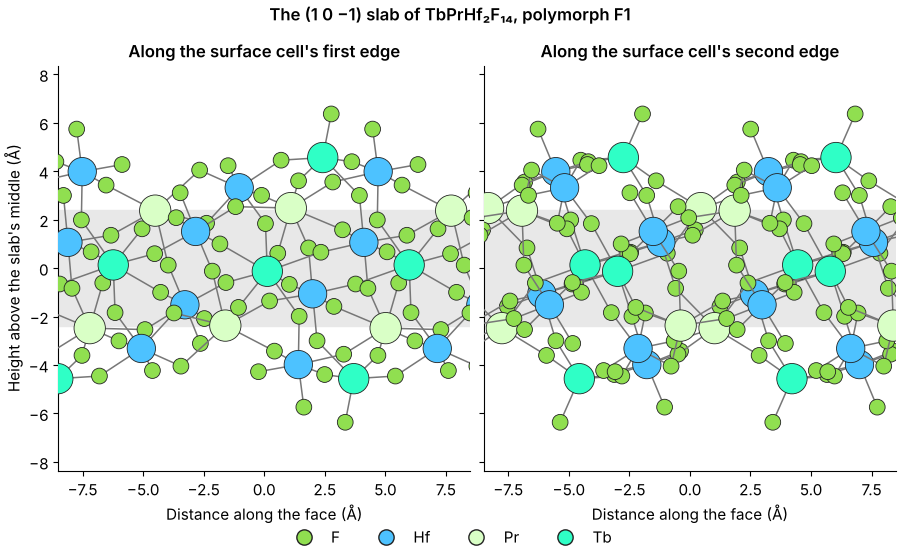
The (1 0 −1) slab at its lowest point in DFT, seen edge on from two directions, with vacuum above and below. The grey band spans the atoms that were held where the crystal has them.

To test the thickness, the same cut is relaxed in PET-OMat with more repeats and a deeper skin of free atoms, in the cut's own symmetry. It returned:

| Atoms | Thickness (Å) | Energy (eV) | Crystal's energy per atom (eV) | γ (J/m²) |
| --- | --- | --- | --- | --- |
| 72 | 11.65 | −501.4708 | −7.101995 | 0.7117 |
| 108 | 16.64 | −757.4486 | −7.101995 | 0.6896 |

Once relaxed it has F outermost. The atom that moved most is F 2, by 1.86 Å. The atoms are numbered in the order of VASP's output. In the table x and y lie in the face and z is the height above the slab's middle, all in Å. The move is from the atom's place in the crystal, and a positive outward move is away from the middle. Neighbours are counted out to the bonds' cutoffs.

| Atom | x | y | z | Move | Outward | Neighbours in the crystal, as cut and relaxed |
| --- | --- | --- | --- | --- | --- | --- |
| F 1 | 6.013 | 1.180 | −5.739 | 0.257 | −0.086 | 2, 1, 1 |
| F 2 | 1.849 | 2.888 | −6.364 | 1.860 | +0.760 | 2, 1, 1 |
| F 3 | 7.677 | 8.322 | −4.047 | 1.685 | −1.068 | 2, 1, 2 |
| F 4 | 8.869 | 4.958 | −4.456 | 0.413 | +0.060 | 2, 2, 2 |
| F 5 | 10.941 | 11.523 | −4.277 | 0.069 | −0.059 | 2, 1, 1 |
| F 6 | 8.400 | 2.038 | −4.393 | 0.164 | +0.074 | 2, 2, 2 |
| F 7 | 10.244 | 7.146 | −4.228 | 0.300 | +0.235 | 2, 1, 1 |
| F 8 | 5.888 | 2.826 | −3.554 | 0.108 | −0.080 | 2, 2, 2 |
| F 9 | 5.002 | −0.035 | −3.427 | 0.246 | +0.017 | 2, 2, 2 |
| F 10 | 2.800 | 4.237 | −3.604 | 0.334 | +0.234 | 2, 2, 2 |
| F 11 | 3.006 | 9.124 | −3.110 | 0.124 | −0.044 | 2, 1, 1 |
| F 12 | 1.713 | 1.726 | −3.001 | 0.118 | −0.002 | 2, 2, 2 |
| F 13 | 6.850 | 5.764 | −3.005 | 0.256 | +0.096 | 2, 2, 2 |
| F 14 | 4.446 | 6.838 | −2.537 | 0.103 | −0.050 | 2, 2, 2 |
| F 15 | 8.699 | 8.036 | −1.852 | 0.850 | −0.552 | 2, 2, 2 |
| F 16 | 5.565 | 9.290 | −2.082 | held |  | 2, 2, 2 |
| F 17 | 7.358 | 0.986 | −1.988 | held |  | 2, 2, 2 |
| F 18 | 9.495 | 5.603 | −1.837 | held |  | 2, 2, 2 |
| F 19 | 9.832 | 10.697 | −1.622 | held |  | 2, 2, 2 |
| F 20 | 3.982 | 2.422 | −1.581 | held |  | 2, 2, 2 |
| F 21 | 6.466 | 11.981 | −1.357 | held |  | 2, 2, 2 |
| F 22 | 2.184 | 7.483 | −0.998 | held |  | 2, 2, 2 |
| F 23 | 6.260 | 3.824 | −0.834 | held |  | 2, 2, 2 |
| F 24 | 0.562 | 0.583 | −0.672 | held |  | 2, 2, 2 |
| F 25 | 1.456 | 3.316 | −0.656 | held |  | 2, 2, 2 |
| F 26 | 3.510 | 5.096 | −0.613 | held |  | 2, 2, 2 |
| F 27 | 3.306 | 10.180 | −0.595 | held |  | 2, 2, 2 |
| F 28 | 7.700 | 9.617 | −0.124 | held |  | 2, 2, 2 |
| F 29 | 4.735 | 7.798 | 0.124 | held |  | 2, 2, 2 |
| F 30 | 9.129 | 7.236 | 0.595 | held |  | 2, 2, 2 |
| F 31 | 5.605 | 0.103 | 0.613 | held |  | 2, 2, 2 |
| F 32 | 7.658 | 1.883 | 0.656 | held |  | 2, 2, 2 |
| F 33 | 8.553 | 4.615 | 0.672 | held |  | 2, 2, 2 |
| F 34 | 2.855 | 1.374 | 0.834 | held |  | 2, 2, 2 |
| F 35 | 10.251 | 9.932 | 0.998 | held |  | 2, 2, 2 |
| F 36 | 5.969 | 5.434 | 1.357 | held |  | 2, 2, 2 |
| F 37 | 5.133 | 2.777 | 1.581 | held |  | 2, 2, 2 |
| F 38 | 2.603 | 6.718 | 1.622 | held |  | 2, 2, 2 |
| F 39 | 12.037 | 11.812 | 1.837 | held |  | 2, 2, 2 |
| F 40 | 1.757 | 4.212 | 1.988 | held |  | 2, 2, 2 |
| F 41 | 6.869 | 8.125 | 2.082 | held |  | 2, 2, 2 |
| F 42 | 3.736 | 9.379 | 1.852 | 0.850 | −0.552 | 2, 2, 2 |
| F 43 | 7.989 | 10.578 | 2.537 | 0.103 | −0.050 | 2, 2, 2 |
| F 44 | 5.585 | 11.652 | 3.005 | 0.256 | +0.096 | 2, 2, 2 |
| F 45 | 7.402 | 3.473 | 3.001 | 0.118 | −0.002 | 2, 2, 2 |
| F 46 | 9.429 | 8.291 | 3.110 | 0.124 | −0.044 | 2, 1, 1 |
| F 47 | 6.315 | 0.961 | 3.604 | 0.334 | +0.234 | 2, 2, 2 |
| F 48 | 4.113 | 5.233 | 3.427 | 0.246 | +0.017 | 2, 2, 2 |
| F 49 | 3.227 | 2.373 | 3.554 | 0.108 | −0.080 | 2, 2, 2 |
| F 50 | 11.287 | 10.269 | 4.228 | 0.300 | +0.235 | 2, 1, 1 |
| F 51 | 9.812 | 3.161 | 4.393 | 0.164 | +0.074 | 2, 2, 2 |
| F 52 | 10.591 | 5.892 | 4.277 | 0.069 | −0.059 | 2, 1, 1 |
| F 53 | 9.343 | 0.240 | 4.456 | 0.413 | +0.060 | 2, 2, 2 |
| F 54 | 4.758 | 9.094 | 4.047 | 1.685 | −1.068 | 2, 1, 2 |
| F 55 | 7.265 | 2.311 | 6.364 | 1.860 | +0.760 | 2, 1, 1 |
| F 56 | 3.102 | 4.019 | 5.739 | 0.257 | −0.086 | 2, 1, 1 |
| Pr 57 | 4.794 | 4.556 | −2.478 | 0.109 | −0.056 | 8, 7, 7 |
| Pr 58 | 7.765 | 10.155 | −2.373 | 0.169 | −0.084 | 8, 6, 7 |
| Pr 59 | 4.670 | 7.260 | 2.373 | 0.169 | −0.084 | 8, 6, 7 |
| Pr 60 | 4.320 | 0.642 | 2.478 | 0.109 | −0.056 | 8, 7, 7 |
| Tb 61 | 1.124 | 3.239 | −4.564 | 0.565 | −0.296 | 8, 5, 5 |
| Tb 62 | 10.934 | 11.888 | −0.131 | held |  | 8, 8, 8 |
| Tb 63 | 10.598 | 5.527 | 0.131 | held |  | 8, 8, 8 |
| Tb 64 | 7.991 | 1.960 | 4.564 | 0.565 | −0.296 | 8, 5, 5 |
| Hf 65 | 6.711 | 0.951 | −3.982 | 0.175 | +0.053 | 6, 6, 6 |
| Hf 66 | 8.646 | 6.687 | −3.317 | 0.395 | −0.160 | 6, 6, 6 |
| Hf 67 | 3.831 | 8.486 | −1.514 | held |  | 6, 6, 6 |
| Hf 68 | 2.268 | 1.541 | −1.062 | held |  | 6, 6, 6 |
| Hf 69 | 6.847 | 3.658 | 1.062 | held |  | 6, 6, 6 |
| Hf 70 | 8.604 | 8.929 | 1.514 | held |  | 6, 6, 6 |
| Hf 71 | 3.789 | 10.728 | 3.317 | 0.395 | −0.160 | 6, 6, 6 |
| Hf 72 | 2.404 | 4.247 | 3.982 | 0.175 | +0.053 | 6, 6, 6 |

These are the cut slab's bonds that have an atom within 2 Å of the outermost ones, with the same pairs of atoms after relaxing.

| Bond | Count | Mean and range as cut (Å) | Relaxed (Å) |
| --- | --- | --- | --- |
| Hf–F | 6 | 1.994 (1.99 to 2.00) | 2.012 (1.90 to 2.08) |
| Tb–F | 10 | 2.256 (2.19 to 2.30) | 2.156 (1.97 to 2.25) |

No surface stress is taken from this slab, since a held atom is under more than 0.5 eV/Å or has lost a neighbour.

By Tersoff and Hamann's rule, an STM's current follows the density of the states between the Fermi level and the bias, at the tip. The tip is set to follow the density that those states have on average 2.5 Å above the outermost atom, or 8 times their largest near 5 Å if that is more. From VASP's partial densities the program returned:

| States | Window on the slab's zero (eV) | Levels in it | Density followed (e/Å³) | Lowest and highest tip (Å) | Corrugation (Å) |
| --- | --- | --- | --- | --- | --- |
| empty | 0.33 to 0.84 | 19 | 2.53e−05 | −0.01 and 2.22 | at least 2.23 |

The tip is kept between −2.0 and 5 Å. An image that rests on few levels depends on the k-mesh. A crystal with a gap would have to be doped, or be a thin film on a conductor, to be imaged.

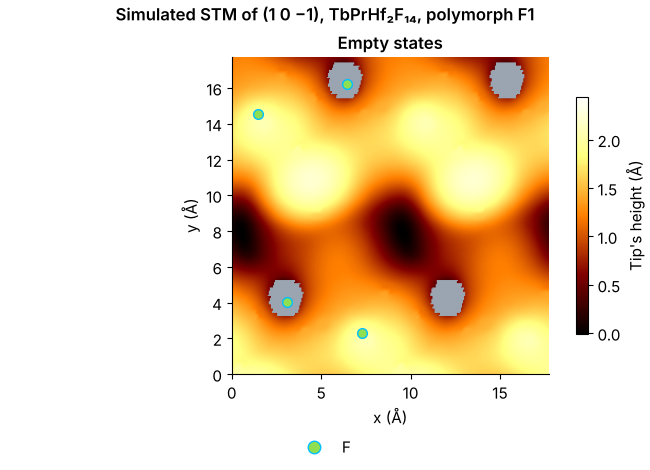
The (1 0 −1) slab's upper side in a simulated constant-current STM, from its empty states within 0.5 eV of the gap. Heights are from the outermost atom, and the atoms within 1.2 Å of that are marked in the left half. In the grey areas the tip came within 1.5 Å of an atom, or within 0.15 Å of its lowest allowed height, before it reached that current, and gaps of under about 1 Å between such areas are grey too.

### What the slabs give

| Face | DFT (J/m²) | PET-OMat (J/m²) | Ratio | 2γ in DFT (meV/Å²) |
| --- | --- | --- | --- | --- |
| (011) | 0.426 | 0.333 | 1.28 | 53.1 |
| (0 1 −1) | 0.769 | 0.693 | 1.11 | 96.0 |
| (1 0 −1) | 0.785 | 0.712 | 1.10 | 98.0 |

The errors of (011) in J/m² are 0.003 for further relaxation, 0.008 for the thickness and 0.000 for the mesh, which combine as √(0.003² + 0.008² + 0.000²) = 0.009. The errors of (0 1 −1) in J/m² are 0.000 for further relaxation, 0.017 for the thickness and 0.000 for the mesh, which combine as √(0.000² + 0.017² + 0.000²) = 0.017. The errors of (1 0 −1) in J/m² are 0.002 for further relaxation, 0.022 for the thickness and 0.000 for the mesh, which combine as √(0.002² + 0.022² + 0.000²) = 0.022. The mesh's was found on (011), and is taken for every face. The error bars cover further relaxation, the thickness and the mesh. They don't cover the functional's own error.

The least work that parts the crystal along (011) is that of making two faces, 2γ = 0.851 J/m². A real crack takes more.

### Other orderings of this polymorph

Each of these is ranked in the same way, and the faces below are calculated in DFT. Its indices refer to its own conventional cell, so they needn't name the same plane.

#### F1-1

It stands for 26% of the weight, and its P2_1 cell has a = 9.096, b = 5.617 and c = 11.347 Å, α = 90.0°, β = 107.0° and γ = 90.0°. In PET-OMat its faces have (1 0 −1) 0.330, (111) 0.531, (012) 0.651, (101) 0.694, (011) 0.715, (1 0 −2) 0.755, (001) 0.770, (100) 0.776, (110) 0.808, (010) 0.815, (2 0 −1) 0.836 and (1 1 −1) 0.942 J/m².

##### The (1 0 −1) face of F1-1

The slab has 72 atoms in 2 repeats of the crystal, and as cut is 16.5 Å thick between its outermost atoms, with 15.6 Å of vacuum. Its surface cell is 5.617 by 12.299 Å at 90.0°, with an area of 69.08 Å², and its k-mesh is 3×1×1. The cut breaks 2 Tb–F bonds and 2 Pr–F bonds in each surface cell. For speed the projectors are applied in real space, here and in the crystal's run. A symmetry turns one side into the other, so the slab has no dipole. The 28 atoms nearest the middle are held.

The crystal itself is calculated first, in a cell with the same surface vectors and a 3×1×2 mesh, so that errors of the mesh cancel. VASP printed:

```
  FREE ENERGIE OF THE ION-ELECTRON SYSTEM (eV)
  ---------------------------------------------------
  free  energy   TOTEN  =      -542.62621139 eV

  energy  without entropy=     -542.62621139  energy(sigma->0) =     -542.62621139

 POSITION                                       TOTAL-FORCE (eV/Angst)
 -----------------------------------------------------------------------------------
      1.51526      1.11154      2.67640        -0.002103     -0.001268      0.002437
      3.57322      2.21383      4.71303         0.001511     -0.001912      0.001935
      2.70978     -0.37700      4.80590        -0.000393      0.000774      0.001063
      1.57043      3.17010      7.15161         0.000303     -0.001730      0.002010
      1.90609      8.47282      4.60396         0.000850     -0.002173      0.004082
      4.32357      2.63034      7.26002        -0.002103      0.001268     -0.002437
      4.37874      0.57177      2.78481         0.000303      0.001730     -0.002010
      0.01404      8.62908      1.07928        -0.000247      0.000558     -0.000476
      5.40120     -1.95471      5.20447        -0.000361     -0.000514      0.002426
      1.05787     10.63527      2.76568         0.000316     -0.001436      0.001189
      1.37152     -0.53385      7.14335         0.000013      0.001919     -0.002101
      3.74492     10.10529      2.89671         0.000816      0.000574     -0.000979
      4.27853     -0.12734      7.04213         0.000108     -0.000574      0.000627
      2.82235     11.69051      0.83026        -0.000247     -0.000558      0.000476
      0.93666      6.60645      2.73911         0.000834     -0.000771     -0.002094
      4.71440      7.56816      5.33246         0.000850      0.002173     -0.004082
      2.59289      5.69659      4.73196        -0.000361      0.000514     -0.002426
      0.96063     -3.39225      7.27780         0.000963      0.003471     -0.000975
      0.76491      1.52804      5.22340         0.001511      0.001912     -0.001935
      3.74497     -2.86457      7.19731         0.000834      0.000771      0.002094
      3.76894      7.13412      2.65862         0.000963     -0.003471      0.000975
      5.33536      2.55079      1.16046         0.000035      0.000823     -0.000208
      5.51808      4.11887      5.13052        -0.000393     -0.000774     -0.001063
      1.47022      3.86922      2.89429         0.000108      0.000574     -0.000627
      0.93661      5.93569      7.03971         0.000816     -0.000574      0.000979
      4.17983      4.27572      2.79307         0.000013     -0.001919      0.002101
      3.86618      5.40570      7.17075         0.000316      0.001436     -0.001189
      2.52706      5.46970      0.74908         0.000035     -0.000823      0.000208
      5.51411      8.64113      3.46304        -0.000107     -0.000609      0.003232
      2.70580      7.39985      6.47339        -0.000107      0.000609     -0.003232
      2.60810      1.27337      6.45042        -0.003383      0.000534      0.000864
      5.41641      2.46850      3.48601        -0.003383     -0.000534     -0.000864
      5.42052     -1.77130      7.19391         0.000663     -0.001428      0.002340
      2.67586     -0.50397      2.81478         0.000180      0.001036      0.001225
      5.48417      4.24584      7.12164         0.000180     -0.001036     -0.001225
      2.61221      5.51317      2.74252         0.000663      0.001428     -0.002340
 -----------------------------------------------------------------------------------
    total drift:                                0.008673      0.000461      0.003703
```

Its 36 atoms have −542.6262 eV, or −15.07295 eV each, and its largest force is 0.005 eV/Å. Those leftover forces are taken off the slab's, and the work that they do is added back to its energy, so that only the face moves the atoms.

The slab's point 1:

```
       N       E                     dE             d eps       ncg     rms          rms(c)
DAV:   1    -0.108174806445E+04   -0.10817E+04   -0.18587E+01  1824   0.159E+01    0.101E+02
DAV:   2    -0.108164776444E+04    0.10030E+00   -0.98119E-01  2448   0.327E+00    0.834E+01
DAV:   3    -0.108178769133E+04   -0.13993E+00   -0.29979E+00  2152   0.595E+00    0.509E+00
DAV:   4    -0.108161084930E+04    0.17684E+00   -0.31514E-01  2160   0.228E+00    0.507E+00
DAV:   5    -0.108151484297E+04    0.96006E-01   -0.57965E-01  2152   0.272E+00    0.777E+00
DAV:   6    -0.108151724022E+04   -0.23973E-02   -0.26659E-02  2160   0.621E-01    0.489E+00
DAV:   7    -0.108151773288E+04   -0.49266E-03   -0.19592E-03  2520   0.145E-01    0.347E+00
DAV:   8    -0.108151566739E+04    0.20655E-02   -0.10646E-02  2144   0.384E-01    0.977E-01
DAV:   9    -0.108151583169E+04   -0.16430E-03   -0.57489E-04  1992   0.130E-01    0.394E-01
DAV:  10    -0.108151586012E+04   -0.28434E-04   -0.18141E-04  1480   0.729E-02    0.170E-01
DAV:  11    -0.108151586221E+04   -0.20861E-05   -0.50564E-05  1248   0.363E-02
   1 F= -.10815159E+04 E0= -.10815159E+04  d E =-.134450E-41

  FREE ENERGIE OF THE ION-ELECTRON SYSTEM (eV)
  ---------------------------------------------------
  free  energy   TOTEN  =     -1081.51586221 eV

  energy  without entropy=    -1081.51586221  energy(sigma->0) =    -1081.51586221

 POSITION                                       TOTAL-FORCE (eV/Angst)
 -----------------------------------------------------------------------------------
      2.61764      5.44746      7.65043         0.005950      0.066074      0.580921
      2.66660     11.90093      7.69395         0.001535     -0.001539      0.510136
      3.99230      7.09189      9.57960        -0.045494     -0.030511      0.085978
      1.26469      1.10123      9.65573         0.005593      0.013432      0.104787
      1.18899      7.01851      9.47740        -0.064534     -0.054014      0.067581
      1.26619     10.49073      9.70349        -0.095479      0.043622      0.021143
      4.12412      1.03928      9.57030         0.147133     -0.018313      0.023408
      4.05784      4.17475      9.72479         0.084494      0.001162      0.058278
      1.27122      4.07610      9.76951         0.007446      0.002885      0.099038
      4.00689     10.40419      9.72965        -0.025909      0.038769      0.093332
      1.87598      8.54836     11.68793         0.021300     -0.004456      0.037319
      3.57569      2.33949     11.82286        -0.011571     -0.000002      0.027765
      2.55672      5.83245     11.60500        -0.011586      0.030005      0.071888
      2.73909     12.09138     11.66498         0.003792      0.028013      0.061977
      5.53032      4.21759     12.15590        -0.009921     -0.008327      0.025970
      5.39877     10.39072     12.22732        -0.001429     -0.001827      0.039214
      0.72730      1.58721     12.29068         0.012594      0.015598      0.036988
      4.71891      7.64447     12.34128        -0.021948     -0.003199      0.041854
      0.93661      5.93569     14.07063         0.028160      0.030389      0.032166
      4.27853     12.17176     14.07305        -0.042728     -0.010037     -0.016518
      1.37152     11.76525     14.17427         0.048432     -0.002670     -0.083125
      1.57043      3.17010     14.18253        -0.031364      0.074236      0.037991
      3.86618      5.40570     14.20167        -0.040134      0.029700     -0.062798
      3.74497      9.43453     14.22823         0.022216      0.019269      0.009040
      4.32357      2.63034     14.29094         0.079796      0.062339      0.100152
      0.96063      8.90686     14.30872        -0.032247      0.024401      0.029535
      2.52706      1.19108     15.80689         0.002520     -0.013945      0.028566
      2.82235      7.41189     15.88806        -0.002297     -0.027992      0.023127
      0.01404      4.35047     16.13709        -0.002297      0.027992     -0.023127
      5.33536     10.57128     16.21826         0.002520      0.013945     -0.028566
      3.76894      2.85551     17.71643        -0.032247     -0.024401     -0.029535
      1.51526      9.13203     17.73420         0.079796     -0.062339     -0.100152
      0.93666      2.32783     17.79692         0.022216     -0.019269     -0.009040
      1.05787      6.35666     17.82348        -0.040134     -0.029700      0.062798
      4.37874      8.59226     17.84262        -0.031364     -0.074236     -0.037991
      4.17983     12.29621     17.85088         0.048432      0.002670      0.083125
      1.47022     11.88970     17.95209        -0.042728      0.010037      0.016518
      3.74492      5.82668     17.95452         0.028160     -0.030389     -0.032166
      1.91060      4.11790     19.68387        -0.021948      0.003199     -0.041854
      3.53561     10.17516     19.73447         0.012594     -0.015598     -0.036988
      2.59046      1.37164     19.79783        -0.001429      0.001827     -0.039214
      2.72201      7.54478     19.86925        -0.009921      0.008327     -0.025970
      5.54740     11.97009     20.36016         0.003792     -0.028013     -0.061977
      5.36503      5.92991     20.42014        -0.011586     -0.030005     -0.071888
      0.76738      9.42287     20.20229        -0.011571      0.000002     -0.027765
      4.68429      3.21400     20.33722         0.021300      0.004456     -0.037319
      1.19858      1.35818     22.29550        -0.025909     -0.038769     -0.093332
      4.07953      7.68626     22.25563         0.007446     -0.002885     -0.099038
      1.24953      7.58762     22.30035         0.084494     -0.001162     -0.058278
      1.31581     10.72308     22.45484         0.147133      0.018313     -0.023408
      4.07450      1.27164     22.32166        -0.095479     -0.043622     -0.021143
      3.99730      4.74385     22.54775        -0.064534      0.054014     -0.067581
      4.07300     10.66113     22.36942         0.005593     -0.013432     -0.104787
      1.18399      4.67048     22.44555        -0.045494      0.030511     -0.085978
      5.47491     12.16054     24.33120         0.001535      0.001539     -0.510136
      5.42595      6.31490     24.37472         0.005950     -0.066074     -0.580921
      5.51713      8.71950     10.50165        -0.029763     -0.006240     -0.077882
      2.70580      7.39985     13.50431        -0.038494     -0.096001     -0.451278
      5.51411      4.36252     18.52084        -0.038494      0.096001      0.451278
      2.70882      3.04286     21.52350        -0.029763      0.006240      0.077882
      5.39936      2.56451     10.59043        -0.010993      0.007335     -0.036235
      2.60810      1.27337     13.48134         0.019584     -0.111157     -0.368135
      5.41641     10.48899     18.54381         0.019584      0.111157      0.368135
      2.59106      9.19786     21.43472        -0.010993     -0.007335      0.036235
      2.62464      5.59010      9.56386         0.006839     -0.022582     -0.602538
      2.66529     11.93048      9.60962         0.001168     -0.064573     -0.585792
      5.48417      4.24584     14.15256         0.019989     -0.073567      0.136608
      5.42052     10.52781     14.22483        -0.002649     -0.025100     -0.006158
      2.61221      1.23456     17.80032        -0.002649      0.025100      0.006158
      2.67586      7.51652     17.87259         0.019989      0.073567     -0.136608
      5.47360     12.13099     22.41553         0.001168      0.064573      0.585792
      5.43295      6.17226     22.46129         0.006839      0.022582      0.602538
 -----------------------------------------------------------------------------------
    total drift:                               -0.003246     -0.000145     -0.000270
```

The slab's point 2:

```
       N       E                     dE             d eps       ncg     rms          rms(c)
DAV:   1    -0.105198899379E+04   -0.10520E+04   -0.78198E+03  2104   0.333E+02    0.268E+01
DAV:   2    -0.108107943301E+04   -0.29090E+02   -0.30742E+02  2040   0.532E+01    0.621E+00
DAV:   3    -0.108196462833E+04   -0.88520E+00   -0.95058E+00  2200   0.105E+01    0.612E+00
DAV:   4    -0.108177349027E+04    0.19114E+00   -0.53533E-01  2296   0.281E+00    0.520E+00
DAV:   5    -0.108162492722E+04    0.14856E+00   -0.29707E-01  2144   0.268E+00    0.282E+00
DAV:   6    -0.108161562569E+04    0.93015E-02   -0.51991E-01  2248   0.338E+00    0.174E+00
DAV:   7    -0.108160792773E+04    0.76980E-02   -0.11586E-01  2200   0.214E+00    0.792E-01
DAV:   8    -0.108160900998E+04   -0.10823E-02   -0.26828E-02  2168   0.508E-01    0.500E-01
DAV:   9    -0.108160891577E+04    0.94208E-04   -0.22890E-03  2584   0.258E-01    0.348E-01
DAV:  10    -0.108160894178E+04   -0.26005E-04   -0.16411E-03  2360   0.281E-01    0.150E-01
DAV:  11    -0.108160915191E+04   -0.21013E-03   -0.74590E-04  2336   0.153E-01    0.123E-01
DAV:  12    -0.108160939937E+04   -0.24746E-03   -0.50778E-04  2048   0.995E-02    0.130E-01
DAV:  13    -0.108160943895E+04   -0.39582E-04   -0.36070E-05  1112   0.463E-02    0.117E-01
DAV:  14    -0.108161003321E+04   -0.59426E-03   -0.46141E-05  1224   0.820E-02    0.334E-02
DAV:  15    -0.108161104176E+04   -0.10085E-02   -0.98716E-04  2336   0.235E-01    0.294E-01
DAV:  16    -0.108161109194E+04   -0.50181E-04   -0.42883E-04  2104   0.805E-02    0.264E-01
DAV:  17    -0.108161109032E+04    0.16200E-05   -0.67763E-06  1160   0.161E-02
   1 F= -.10816111E+04 E0= -.10816111E+04  d E =-.209580E-27

  FREE ENERGIE OF THE ION-ELECTRON SYSTEM (eV)
  ---------------------------------------------------
  free  energy   TOTEN  =     -1081.61109032 eV

  energy  without entropy=    -1081.61109032  energy(sigma->0) =    -1081.61109032
```

The slab's point 3, which is its lowest:

```
       N       E                     dE             d eps       ncg     rms          rms(c)
DAV:   1    -0.106676035372E+04   -0.10668E+04   -0.29977E+03  1832   0.187E+02    0.141E+01
DAV:   2    -0.108128965170E+04   -0.14529E+02   -0.15221E+02  1832   0.465E+01    0.399E+00
DAV:   3    -0.108182157010E+04   -0.53192E+00   -0.56826E+00  2168   0.847E+00    0.439E+00
DAV:   4    -0.108170258400E+04    0.11899E+00   -0.27871E-01  2296   0.196E+00    0.376E+00
DAV:   5    -0.108166647054E+04    0.36113E-01   -0.54078E-02  2240   0.895E-01    0.279E+00
DAV:   6    -0.108161802490E+04    0.48446E-01   -0.22377E-01  2264   0.227E+00    0.801E-01
DAV:   7    -0.108163947261E+04   -0.21448E-01   -0.11111E-01  2216   0.102E+00    0.146E+00
DAV:   8    -0.108162855680E+04    0.10916E-01   -0.43021E-02  2288   0.107E+00    0.438E-01
DAV:   9    -0.108162989102E+04   -0.13342E-02   -0.59768E-03  1968   0.270E-01    0.279E-01
DAV:  10    -0.108163023044E+04   -0.33942E-03   -0.13582E-03  2312   0.171E-01    0.219E-01
DAV:  11    -0.108163026891E+04   -0.38468E-04   -0.26265E-04  1912   0.876E-02    0.186E-01
DAV:  12    -0.108163115343E+04   -0.88452E-03   -0.12547E-03  2008   0.182E-01    0.107E-01
DAV:  13    -0.108163125513E+04   -0.10171E-03   -0.32621E-04  1992   0.654E-02    0.102E-01
DAV:  14    -0.108163127136E+04   -0.16230E-04   -0.18176E-05  1064   0.193E-02
   1 F= -.10816313E+04 E0= -.10816313E+04  d E =-.178357E-24

  FREE ENERGIE OF THE ION-ELECTRON SYSTEM (eV)
  ---------------------------------------------------
  free  energy   TOTEN  =     -1081.63127136 eV

  energy  without entropy=    -1081.63127136  energy(sigma->0) =    -1081.63127136

 POSITION                                       TOTAL-FORCE (eV/Angst)
 -----------------------------------------------------------------------------------
      2.65358      5.46580      7.73658        -0.027846      0.014016      0.006819
      2.77763     11.81967      7.77192        -0.042514      0.028495     -0.012857
      3.91075      7.11663      9.67930        -0.006958     -0.009759     -0.002306
      1.34850      1.14859      9.69218        -0.012144     -0.012101      0.006720
      1.08951      6.89104      9.57102         0.003333     -0.009808      0.003113
      1.08952     10.59136      9.69044         0.061193      0.002626      0.036826
      4.21952      0.87449      9.67969         0.027854      0.003841     -0.007944
      4.09540      4.18147      9.77244         0.033208     -0.011187     -0.023071
      1.31285      4.01445      9.85235         0.002363     -0.002168     -0.006979
      3.83891     10.26745      9.87599        -0.007467      0.004385     -0.012512
      1.88828      8.54936     11.67330         0.001233     -0.002596      0.005639
      3.54409      2.33393     11.80980         0.002507      0.002021     -0.002560
      2.56117      5.80345     11.67574        -0.001353     -0.004920     -0.007176
      2.70438     12.06623     11.71891         0.000106      0.000625     -0.008978
      5.51499      4.20267     12.16028         0.001288     -0.005644     -0.013575
      5.40229     10.38379     12.23103         0.004701     -0.000624     -0.003741
      0.69932      1.57542     12.33121         0.004407     -0.009123     -0.019574
      4.73817      7.63579     12.38028         0.003794      0.004629     -0.005660
      0.93661      5.93569     14.07063         0.012495      0.013737      0.036630
      4.27853     12.17176     14.07305        -0.031435     -0.013378     -0.018205
      1.37152     11.76525     14.17427         0.020077     -0.026437     -0.047355
      1.57043      3.17010     14.18253        -0.026238      0.096467      0.034160
      3.86618      5.40570     14.20167        -0.022381      0.024177     -0.036003
      3.74497      9.43453     14.22823         0.021758      0.036009      0.004752
      4.32357      2.63034     14.29094         0.059946      0.051861      0.066638
      0.96063      8.90686     14.30872        -0.020252      0.024311      0.015778
      2.52706      1.19108     15.80689         0.004782     -0.010208      0.035178
      2.82235      7.41189     15.88806        -0.005486     -0.025278      0.009326
      0.01404      4.35047     16.13709        -0.005486      0.025278     -0.009326
      5.33536     10.57128     16.21826         0.004782      0.010208     -0.035178
      3.76894      2.85551     17.71643        -0.020252     -0.024311     -0.015778
      1.51526      9.13203     17.73420         0.059946     -0.051861     -0.066638
      0.93666      2.32783     17.79692         0.021758     -0.036009     -0.004752
      1.05787      6.35666     17.82348        -0.022381     -0.024177      0.036003
      4.37874      8.59226     17.84262        -0.026238     -0.096467     -0.034160
      4.17983     12.29621     17.85088         0.020077      0.026437      0.047355
      1.47022     11.88970     17.95209        -0.031435      0.013378      0.018205
      3.74492      5.82668     17.95452         0.012495     -0.013737     -0.036630
      1.92986      4.12657     19.64486         0.003794     -0.004629      0.005660
      3.50763     10.18694     19.69394         0.004407      0.009123      0.019574
      2.59398      1.37857     19.79412         0.004701      0.000624      0.003741
      2.70668      7.55969     19.86487         0.001288      0.005644      0.013575
      5.51269     11.99524     20.30624         0.000106     -0.000625      0.008978
      5.36948      5.95892     20.34941        -0.001353      0.004920      0.007176
      0.73579      9.42843     20.21534         0.002507     -0.002021      0.002560
      4.69659      3.21300     20.35185         0.001233      0.002596     -0.005639
      1.03060      1.49491     22.14916        -0.007467     -0.004385      0.012512
      4.12116      7.74791     22.17280         0.002363      0.002168      0.006979
      1.28709      7.58089     22.25271         0.033208      0.011187      0.023071
      1.41122     10.88787     22.34545         0.027854     -0.003841      0.007944
      3.89783      1.17100     22.33471         0.061193     -0.002626     -0.036826
      3.89782      4.87132     22.45413         0.003333      0.009808     -0.003113
      4.15681     10.61377     22.33297        -0.012144      0.012101     -0.006720
      1.10244      4.64573     22.34585        -0.006958      0.009759      0.002306
      5.58594     12.24179     24.25323        -0.042514     -0.028495      0.012857
      5.46189      6.29656     24.28857        -0.027846     -0.014016     -0.006819
      5.50440      8.70038     10.52788         0.015363     -0.010585      0.006665
      2.70580      7.39985     13.50431        -0.069128     -0.066072     -0.265185
      5.51411      4.36252     18.52084        -0.069128      0.066072      0.265185
      2.69609      3.06198     21.49726         0.015363      0.010585     -0.006665
      5.39653      2.52969     10.61884        -0.009719     -0.001629      0.025519
      2.60810      1.27337     13.48134        -0.017308     -0.139632     -0.136520
      5.41641     10.48899     18.54381        -0.017308      0.139632      0.136520
      2.58822      9.23267     21.40631        -0.009719      0.001629     -0.025519
      2.61793      5.55790      9.63378        -0.011331      0.011228     -0.001655
      2.63897     11.88568      9.66470         0.000717     -0.023038      0.007416
      5.48417      4.24584     14.15256         0.022435     -0.025831      0.255945
      5.42052     10.52781     14.22483         0.008002      0.011455      0.114481
      2.61221      1.23456     17.80032         0.008002     -0.011455     -0.114481
      2.67586      7.51652     17.87259         0.022435      0.025831     -0.255945
      5.44728     12.17579     22.36045         0.000717      0.023038     -0.007416
      5.42624      6.20446     22.39137        -0.011331     -0.011228      0.001655
 -----------------------------------------------------------------------------------
    total drift:                               -0.009090      0.000123      0.000518
```

The whole job in r²SCAN+rVV10, with the crystal's run, took 46 minutes on a machine with 16 CPU cores. For each point the relaxation's driver returned the following. Its force is the largest on a free atom, after the crystal's are taken off.

| Point | Energy (eV) | Work added back (eV) | Largest force (eV/Å) | Surface energy (J/m²) | Expected further fall (J/m²) | Electronic cycles |
| --- | --- | --- | --- | --- | --- | --- |
| 1 | −1081.5159 | 0.0056 | 0.601 | 0.4340 | 0.0167 | 11 |
| 2 | −1081.6111 | 0.0036 | 0.180 | 0.4227 | 0.0074 | 17 |
| 3 | −1081.6313 | 0.0034 | 0.071 | 0.4203 | 0.0034 | 14 |

At the lowest point, γ = (E_slab + W − N e_crystal)/2A = (−1081.6313 + (0.0034) − 72 × (−15.07295))/(2 × 69.08) = 0.02623 eV/Å², or 0.420 J/m². PET-OMat gave 0.330. The largest force on a held atom is 0.28 eV/Å. The relaxation ends here, since a further step is expected to gain under 0.004 J/m².

To test the thickness, the same cut is relaxed in PET-OMat with more repeats and a deeper skin of free atoms, in the cut's own symmetry. It returned:

| Atoms | Thickness (Å) | Energy (eV) | Crystal's energy per atom (eV) | γ (J/m²) |
| --- | --- | --- | --- | --- |
| 72 | 16.47 | −508.4559 | −7.101379 | 0.3297 |
| 108 | 24.49 | −764.1733 | −7.101379 | 0.3219 |

Once relaxed it has F outermost. The atom that moved most is F 52, by 0.38 Å. The atoms are numbered in the order of VASP's output. In the table x and y lie in the face and z is the height above the slab's middle, all in Å. The move is from the atom's place in the crystal, and a positive outward move is away from the middle. Neighbours are counted out to the bonds' cutoffs.

| Atom | x | y | z | Move | Outward | Neighbours in the crystal, as cut and relaxed |
| --- | --- | --- | --- | --- | --- | --- |
| F 1 | 2.654 | 5.466 | −8.276 | 0.134 | +0.043 | 2, 1, 1 |
| F 2 | 2.778 | 11.820 | −8.241 | 0.163 | +0.089 | 2, 1, 1 |
| F 3 | 3.911 | 7.117 | −6.333 | 0.143 | +0.010 | 2, 2, 2 |
| F 4 | 1.349 | 1.149 | −6.320 | 0.171 | +0.015 | 2, 2, 2 |
| F 5 | 1.090 | 6.891 | −6.442 | 0.379 | +0.199 | 2, 2, 2 |
| F 6 | 1.090 | 10.591 | −6.322 | 0.119 | +0.106 | 2, 2, 2 |
| F 7 | 4.220 | 0.874 | −6.333 | 0.368 | +0.136 | 2, 2, 2 |
| F 8 | 4.095 | 4.181 | −6.240 | 0.137 | +0.052 | 2, 2, 2 |
| F 9 | 1.313 | 4.014 | −6.160 | 0.226 | +0.073 | 2, 2, 2 |
| F 10 | 3.839 | 10.267 | −6.137 | 0.194 | +0.052 | 2, 2, 2 |
| F 11 | 1.888 | 8.549 | −4.339 | 0.087 | −0.038 | 2, 2, 2 |
| F 12 | 3.544 | 2.334 | −4.203 | 0.140 | −0.066 | 2, 2, 2 |
| F 13 | 2.561 | 5.803 | −4.337 | 0.141 | +0.087 | 2, 2, 2 |
| F 14 | 2.704 | 12.066 | −4.294 | 0.186 | +0.118 | 2, 2, 2 |
| F 15 | 5.515 | 4.203 | −3.852 | 0.084 | +0.001 | 2, 2, 2 |
| F 16 | 5.402 | 10.384 | −3.782 | 0.040 | +0.004 | 2, 2, 2 |
| F 17 | 0.699 | 1.575 | −3.681 | 0.112 | −0.077 | 2, 2, 2 |
| F 18 | 4.738 | 7.636 | −3.632 | 0.074 | −0.017 | 2, 2, 2 |
| F 19 | 0.937 | 5.936 | −1.942 | held |  | 2, 2, 2 |
| F 20 | 4.279 | 12.172 | −1.940 | held |  | 2, 2, 2 |
| F 21 | 1.372 | 11.765 | −1.838 | held |  | 2, 2, 2 |
| F 22 | 1.570 | 3.170 | −1.830 | held |  | 2, 2, 2 |
| F 23 | 3.866 | 5.406 | −1.811 | held |  | 2, 2, 2 |
| F 24 | 3.745 | 9.435 | −1.784 | held |  | 2, 2, 2 |
| F 25 | 4.324 | 2.630 | −1.722 | held |  | 2, 2, 2 |
| F 26 | 0.961 | 8.907 | −1.704 | held |  | 2, 2, 2 |
| F 27 | 2.527 | 1.191 | −0.206 | held |  | 2, 2, 2 |
| F 28 | 2.822 | 7.412 | −0.125 | held |  | 2, 2, 2 |
| F 29 | 0.014 | 4.350 | 0.125 | held |  | 2, 2, 2 |
| F 30 | 5.335 | 10.571 | 0.206 | held |  | 2, 2, 2 |
| F 31 | 3.769 | 2.856 | 1.704 | held |  | 2, 2, 2 |
| F 32 | 1.515 | 9.132 | 1.722 | held |  | 2, 2, 2 |
| F 33 | 0.937 | 2.328 | 1.784 | held |  | 2, 2, 2 |
| F 34 | 1.058 | 6.357 | 1.811 | held |  | 2, 2, 2 |
| F 35 | 4.379 | 8.592 | 1.830 | held |  | 2, 2, 2 |
| F 36 | 4.180 | 12.296 | 1.838 | held |  | 2, 2, 2 |
| F 37 | 1.470 | 11.890 | 1.940 | held |  | 2, 2, 2 |
| F 38 | 3.745 | 5.827 | 1.942 | held |  | 2, 2, 2 |
| F 39 | 1.930 | 4.127 | 3.632 | 0.074 | −0.017 | 2, 2, 2 |
| F 40 | 3.508 | 10.187 | 3.681 | 0.112 | −0.077 | 2, 2, 2 |
| F 41 | 2.594 | 1.379 | 3.782 | 0.040 | +0.004 | 2, 2, 2 |
| F 42 | 2.707 | 7.560 | 3.852 | 0.084 | +0.001 | 2, 2, 2 |
| F 43 | 5.513 | 11.995 | 4.294 | 0.186 | +0.118 | 2, 2, 2 |
| F 44 | 5.369 | 5.959 | 4.337 | 0.141 | +0.087 | 2, 2, 2 |
| F 45 | 0.736 | 9.428 | 4.203 | 0.140 | −0.066 | 2, 2, 2 |
| F 46 | 4.697 | 3.213 | 4.339 | 0.087 | −0.038 | 2, 2, 2 |
| F 47 | 1.031 | 1.495 | 6.137 | 0.194 | +0.052 | 2, 2, 2 |
| F 48 | 4.121 | 7.748 | 6.160 | 0.226 | +0.073 | 2, 2, 2 |
| F 49 | 1.287 | 7.581 | 6.240 | 0.137 | +0.052 | 2, 2, 2 |
| F 50 | 1.411 | 10.888 | 6.333 | 0.368 | +0.136 | 2, 2, 2 |
| F 51 | 3.898 | 1.171 | 6.322 | 0.119 | +0.106 | 2, 2, 2 |
| F 52 | 3.898 | 4.871 | 6.442 | 0.379 | +0.199 | 2, 2, 2 |
| F 53 | 4.157 | 10.614 | 6.320 | 0.171 | +0.015 | 2, 2, 2 |
| F 54 | 1.102 | 4.646 | 6.333 | 0.143 | +0.010 | 2, 2, 2 |
| F 55 | −0.031 | −0.057 | 8.241 | 0.163 | +0.089 | 2, 1, 1 |
| F 56 | 5.462 | 6.297 | 8.276 | 0.134 | +0.043 | 2, 1, 1 |
| Pr 57 | 5.504 | 8.700 | −5.485 | 0.069 | −0.034 | 8, 7, 7 |
| Pr 58 | 2.706 | 7.400 | −2.508 | held |  | 8, 8, 8 |
| Pr 59 | 5.514 | 4.363 | 2.508 | held |  | 8, 8, 8 |
| Pr 60 | 2.696 | 3.062 | 5.485 | 0.069 | −0.034 | 8, 7, 7 |
| Tb 61 | 5.397 | 2.530 | −5.394 | 0.121 | −0.102 | 8, 7, 7 |
| Tb 62 | 2.608 | 1.273 | −2.531 | held |  | 8, 8, 8 |
| Tb 63 | 5.416 | 10.489 | 2.531 | held |  | 8, 8, 8 |
| Tb 64 | 2.588 | 9.233 | 5.394 | 0.121 | −0.102 | 8, 7, 7 |
| Hf 65 | 2.618 | 5.558 | −6.379 | 0.147 | +0.140 | 6, 6, 6 |
| Hf 66 | 2.639 | 11.886 | −6.348 | 0.206 | +0.181 | 6, 6, 6 |
| Hf 67 | 5.484 | 4.246 | −1.860 | held |  | 6, 6, 6 |
| Hf 68 | 5.421 | 10.528 | −1.788 | held |  | 6, 6, 6 |
| Hf 69 | 2.612 | 1.235 | 1.788 | held |  | 6, 6, 6 |
| Hf 70 | 2.676 | 7.517 | 1.860 | held |  | 6, 6, 6 |
| Hf 71 | 5.447 | 12.176 | 6.348 | 0.206 | +0.181 | 6, 6, 6 |
| Hf 72 | 5.426 | 6.204 | 6.379 | 0.147 | +0.140 | 6, 6, 6 |

These are the cut slab's bonds that have an atom within 2 Å of the outermost ones, with the same pairs of atoms after relaxing.

| Bond | Count | Mean and range as cut (Å) | Relaxed (Å) |
| --- | --- | --- | --- |
| Hf–F | 24 | 1.998 (1.99 to 2.01) | 2.012 (1.90 to 2.06) |
| Pr–F | 6 | 2.416 (2.40 to 2.44) | 2.389 (2.37 to 2.40) |
| Tb–F | 4 | 2.303 (2.27 to 2.33) | 2.262 (2.24 to 2.29) |

Over the orderings F1-2 and F1-1, which stand for 94% of the weight at 300 K, the lowest face in DFT averages 0.42 J/m², with a spread of 0.00. The weighted mean is (0.684 × 0.426 + 0.261 × 0.420)/0.945 = 0.424 J/m².

### Result

Of the 3 faces calculated in r²SCAN+rVV10, the lowest is (011) at 0.43 ± 0.01 J/m², with F outermost. Its cut breaks 2 Tb–F bonds and 2 Pr–F bonds in each surface cell. Making two such faces takes 2γ = 0.85 J/m², or 53 meV/Å². Next come (0 1 −1) at 0.77 ± 0.02 and (1 0 −1) at 0.79 ± 0.02 J/m². PET-OMat gives 0.33, 0.69 and 0.71 for these. The error bars cover further relaxation, the thickness and the mesh. They don't cover the functional's own error. In PET-OMat the 12 faces run from 0.33 to 0.89 J/m².

By PET-OMat's energies the equilibrium crystal has the most area on (011) (47% of its area), (1 −1 1) (23%) and (1 0 −1) (15%), with a mean of 0.49 J/m².

### Limits

The faces are clean, in vacuum and at 0 K, and have the crystal's own composition. A rearrangement that one shake missed, a reconstruction in a larger cell, another termination or adsorbed molecules could lower them. The 4f shell of Pr and Tb is frozen in the core, without spin. In PET-OMat an atom moves over 2 Å on (110), which may be a reaction. DFT didn't check that, and the ranking depends on it. On the crystal as DFT relaxed it, the largest force was 0.63 eV/Å in PET-MAD and 0.11 in PET-OMat. Spin–orbit coupling is left out, though it is strong in Hf.

Further known sources of error: the slab's atoms that were held still.

